# Simulated properties of KRbTlV3Cl9, polymorph F1 (part 6 of 7)

The nominal charges in KRbTlV3Cl9 are K +1, Rb +1, Tl +1, V +2 and Cl -1. A structure search gave the polymorphs and their orderings their names. “The learned potential” is the interatomic potential of that search. PET-MAD and PET-OMat are open learned potentials, and are named wherever they're used. Our DFT code, like VASP, is a plane-wave DFT code. These logs supplement a report on the compound, whose other calculations supply the inputs that aren't derived here.

## Core-level photoemission of KRbTlV3Cl9, polymorph F1

A core electron's binding energy is the cost of taking it out, and has two parts. The first is the depth of its level in the ground state, which follows the electrostatic potential at the atom. The second is the energy that the other electrons gain as they screen the hole. The second's change between crystals can outweigh the first's, so both are calculated. What the hole adds to the depth is E(hole) − E(ground) + the level in that supercell + the images' correction, or in a metal less the Fermi level in place of that correction. Softer PAW files move the zero of all levels, so a supercell's level differs from that in the crystal's own cell.

The depths come from the crystal's own cell, in r²SCAN+U at a cutoff of 500 eV, on the structure that r²SCAN+rVV10 relaxed. They are repeated in LAK, a meta-GGA of another design, for an error bar. A level includes exchange and correlation, and feels the potential over its own shell, so its shifts differ from shell to shell, and from those of the electrostatic potential at the core. The holes are made one at a time in supercells, in the same functional at 450 eV with the atoms held, and with softer PAW files for the atoms that only screen. They are made on sites that are picked to differ in depth and in neighbours, and each other site takes the screening of the one that is most like it in both.

Every energy with a hole holds a constant of that atom's PAW file, so the sums below aren't binding energies, and only their differences between crystals or sites have meaning. Each crystal's energies are counted from its own valence top, or from its Fermi level if it has no gap. A spectrometer counts from the Fermi level, whose place in a gap depends on the sample, so a measurement would shift all of one insulator's lines together, and their spacings are the safer test. Spin–orbit partners, multiplets and satellites aren't calculated.

Orderings of polymorph F1: F1-1996, P1, 60 atoms, standing for orderings with 44% of the polymorph's weight at 300 K; F1-975, P1, 60 atoms, standing for orderings with 29% of the polymorph's weight at 300 K.

Spins in F1-1996 are parallel (ferromagnetic), as relaxed, which need not be the lowest order; in F1-975 are parallel (ferromagnetic), as relaxed, which need not be the lowest order; in KVCl3 are parallel (ferromagnetic), as relaxed, which need not be the lowest order; in RbVCl3 are parallel (ferromagnetic), as relaxed, which need not be the lowest order; in TlVCl3 are parallel (ferromagnetic), as relaxed, which need not be the lowest order. U − J is 1 eV on V (set by HSE06's moment in polymorph F2), in r²SCAN and LAK alike. The orbitals' filling isn't controlled, so a shell that can be filled in several ways need not be in the lowest, or in the same one in every run.

For reference, KVCl3, RbVCl3 and TlVCl3 are relaxed in the same way and put through the same calculation. They made up the lowest mixture of competing phases at 0 K in the learned potential of the structure search. DFT may favour another mixture, so a sample that split could hold other phases, with other spectra.

### KRbTlV3Cl9, polymorph F1, ordering F1-1996

Within 0.02 Å its space group is P1, and its cell of 60 atoms has these vectors in Å, which fix x, y and z: a₁ = (9.2599, 0.0593, 0.1047); a₂ = (4.1076, 12.6014, 0.1395); a₃ = (3.0054, 5.0376, 12.9184). Each atom's number in VASP's tables for this cell (a supercell has its own), its site and its fractional coordinates are:

(This output is printed above, under “Field gradients and hyperfine fields at the nuclei of KRbTlV3Cl9, polymorph F1”.)

(This table is printed above, under “Field gradients and hyperfine fields at the nuclei of KRbTlV3Cl9, polymorph F1”.)

The ground state in r²SCAN+U, on a 3×2×2 mesh, where the highest filled level is at 3.4432 and the lowest empty one at 5.4171 eV. Its core levels, by atom, are:

```
       N       E                     dE             d eps       ncg     rms          rms(c)
DAV:  27    -0.823706953865E+03    0.24054E-05   -0.50475E-05 11475   0.541E-02
   1 F= -.82370695E+03 E0= -.82370695E+03  d E =-.197532E-64  mag=    35.9989

the core state eigenenergies are
   1-  1s  -2775.5883  2s   -253.6379  2p   -192.5258
   2-  1s  -2775.6172  2s   -253.6630  2p   -192.5513
   3-  1s  -2775.5713  2s   -253.6208  2p   -192.5087
   4-  1s  -2775.5751  2s   -253.6244  2p   -192.5123
   5-  1s  -2775.5961  2s   -253.6444  2p   -192.5324
   6-  1s  -2775.5947  2s   -253.6412  2p   -192.5294
   7-  1s  -2775.6243  2s   -253.6712  2p   -192.5594
   8-  1s  -2775.6134  2s   -253.6614  2p   -192.5495
   9-  1s  -2775.5977  2s   -253.6470  2p   -192.5350
  10-  1s  -2775.5858  2s   -253.6340  2p   -192.5220
  11-  1s  -2775.6037  2s   -253.6508  2p   -192.5390
  12-  1s  -2775.6344  2s   -253.6792  2p   -192.5676
  13-  1s  -2775.6039  2s   -253.6520  2p   -192.5400
  14-  1s  -2775.5970  2s   -253.6463  2p   -192.5343
  15-  1s  -2775.6330  2s   -253.6779  2p   -192.5663
  16-  1s  -2775.6208  2s   -253.6675  2p   -192.5557
  17-  1s  -2775.5724  2s   -253.6282  2p   -192.5155
  18-  1s  -2775.6060  2s   -253.6571  2p   -192.5449
  19-  1s  -2775.6101  2s   -253.6580  2p   -192.5461
  20-  1s  -2775.5987  2s   -253.6490  2p   -192.5368
  21-  1s  -2775.6220  2s   -253.6675  2p   -192.5558
  22-  1s  -2775.6350  2s   -253.6817  2p   -192.5700
  23-  1s  -2775.6185  2s   -253.6652  2p   -192.5534
  24-  1s  -2775.5892  2s   -253.6393  2p   -192.5271
  25-  1s  -2775.5713  2s   -253.6213  2p   -192.5091
  26-  1s  -2775.5662  2s   -253.6195  2p   -192.5071
  27-  1s  -2775.5805  2s   -253.6311  2p   -192.5189
  28-  1s  -2775.5798  2s   -253.6313  2p   -192.5190
  29-  1s  -2775.5686  2s   -253.6187  2p   -192.5065
  30-  1s  -2775.5698  2s   -253.6257  2p   -192.5130
  31-  1s  -2775.5483  2s   -253.6049  2p   -192.4921
  32-  1s  -2775.5817  2s   -253.6309  2p   -192.5189
  33-  1s  -2775.6074  2s   -253.6550  2p   -192.5431
  34-  1s  -2775.5895  2s   -253.6397  2p   -192.5276
  35-  1s  -2775.6001  2s   -253.6486  2p   -192.5366
  36-  1s  -2775.5659  2s   -253.6163  2p   -192.5041
  37-  1s  -3552.6347  2s   -357.1221  2p   -284.0778
  38-  1s  -3552.6158  2s   -357.1040  2p   -284.0596
  39-  1s  -3552.6241  2s   -357.1120  2p   -284.0677
  40-  1s  -3552.6011  2s   -357.0891  2p   -284.0447
  41-  1s  -5401.9372  2s   -607.0403  2p   -508.2776
  42-  1s  -5401.9355  2s   -607.0388  2p   -508.2761
  43-  1s  -5401.9184  2s   -607.0217  2p   -508.2591
  44-  1s  -5401.9646  2s   -607.0671  2p   -508.3045
  45-  1s  -5401.9502  2s   -607.0539  2p   -508.2911
  46-  1s  -5401.9276  2s   -607.0346  2p   -508.2715
  47-  1s  -5401.9159  2s   -607.0224  2p   -508.2594
  48-  1s  -5401.9303  2s   -607.0353  2p   -508.2725
  49-  1s  -5401.9528  2s   -607.0519  2p   -508.2896
  50-  1s  -5401.9106  2s   -607.0157  2p   -508.2529
  51-  1s  -5401.9152  2s   -607.0200  2p   -508.2572
  52-  1s  -5401.9411  2s   -607.0438  2p   -508.2812
  53-  1s -15106.4448  2s  -2028.5124  2p  -1802.2017  3s   -302.3763  3p   -228.5111
       3d   -105.9318
  54-  1s -15106.4972  2s  -2028.5635  2p  -1802.2529  3s   -302.4246  3p   -228.5594
       3d   -105.9801
  55-  1s -15106.4953  2s  -2028.5623  2p  -1802.2517  3s   -302.4248  3p   -228.5596
       3d   -105.9803
  56-  1s -15106.5249  2s  -2028.5912  2p  -1802.2807  3s   -302.4521  3p   -228.5868
       3d   -106.0075
  57-  1s -85808.3370  2s -15316.6452  2p -13180.5674  3s  -3671.6498  3p  -3055.2313
       3d  -2418.7211  4s   -826.8301  4p   -623.7059  4d   -385.4389  4f   -121.6684
       5p    -75.3034
  58-  1s -85808.3333  2s -15316.6414  2p -13180.5637  3s  -3671.6460  3p  -3055.2274
       3d  -2418.7173  4s   -826.8263  4p   -623.7020  4d   -385.4350  4f   -121.6644
       5p    -75.2992
  59-  1s -85808.4021  2s -15316.7095  2p -13180.6318  3s  -3671.7137  3p  -3055.2951
       3d  -2418.7850  4s   -826.8933  4p   -623.7690  4d   -385.5019  4f   -121.7312
       5p    -75.3650
  60-  1s -85808.3175  2s -15316.6259  2p -13180.5482  3s  -3671.6306  3p  -3055.2120
       3d  -2418.7019  4s   -826.8110  4p   -623.6868  4d   -385.4198  4f   -121.6493
       5p    -75.2845
```

The ground state in LAK+U, on a 3×2×2 mesh, where the highest filled level is at 3.3542 and the lowest empty one at 5.5743 eV. Its core levels, by atom, are:

```
       N       E                     dE             d eps       ncg     rms          rms(c)
DAV:  23     0.170199090147E+03   -0.18159E-05   -0.66843E-05 10905   0.493E-02
   1 F= 0.17019909E+03 E0= 0.17019909E+03  d E =-.108939E-29  mag=    35.9990

the core state eigenenergies are
   1-  1s  -2780.3928  2s   -256.2866  2p   -195.0250
   2-  1s  -2780.4129  2s   -256.3063  2p   -195.0447
   3-  1s  -2780.3891  2s   -256.2813  2p   -195.0198
   4-  1s  -2780.3911  2s   -256.2821  2p   -195.0207
   5-  1s  -2780.3948  2s   -256.2887  2p   -195.0270
   6-  1s  -2780.4048  2s   -256.2950  2p   -195.0337
   7-  1s  -2780.4166  2s   -256.3111  2p   -195.0493
   8-  1s  -2780.4187  2s   -256.3121  2p   -195.0505
   9-  1s  -2780.4037  2s   -256.2978  2p   -195.0361
  10-  1s  -2780.3968  2s   -256.2896  2p   -195.0280
  11-  1s  -2780.4120  2s   -256.3038  2p   -195.0423
  12-  1s  -2780.4310  2s   -256.3231  2p   -195.0616
  13-  1s  -2780.4126  2s   -256.3048  2p   -195.0433
  14-  1s  -2780.4060  2s   -256.2998  2p   -195.0381
  15-  1s  -2780.4261  2s   -256.3189  2p   -195.0573
  16-  1s  -2780.4146  2s   -256.3084  2p   -195.0468
  17-  1s  -2780.3909  2s   -256.2888  2p   -195.0269
  18-  1s  -2780.4103  2s   -256.3065  2p   -195.0446
  19-  1s  -2780.4016  2s   -256.2980  2p   -195.0362
  20-  1s  -2780.4065  2s   -256.3007  2p   -195.0390
  21-  1s  -2780.4175  2s   -256.3114  2p   -195.0497
  22-  1s  -2780.4146  2s   -256.3120  2p   -195.0501
  23-  1s  -2780.4142  2s   -256.3086  2p   -195.0469
  24-  1s  -2780.3898  2s   -256.2851  2p   -195.0233
  25-  1s  -2780.3917  2s   -256.2827  2p   -195.0213
  26-  1s  -2780.3839  2s   -256.2785  2p   -195.0168
  27-  1s  -2780.3851  2s   -256.2798  2p   -195.0181
  28-  1s  -2780.4004  2s   -256.2931  2p   -195.0315
  29-  1s  -2780.3884  2s   -256.2795  2p   -195.0180
  30-  1s  -2780.3838  2s   -256.2816  2p   -195.0197
  31-  1s  -2780.3679  2s   -256.2664  2p   -195.0043
  32-  1s  -2780.3896  2s   -256.2832  2p   -195.0216
  33-  1s  -2780.4147  2s   -256.3070  2p   -195.0455
  34-  1s  -2780.3980  2s   -256.2919  2p   -195.0302
  35-  1s  -2780.4072  2s   -256.3011  2p   -195.0394
  36-  1s  -2780.3826  2s   -256.2750  2p   -195.0135
  37-  1s  -3558.6668  2s   -360.1077  2p   -287.1058
  38-  1s  -3558.6522  2s   -360.0940  2p   -287.0921
  39-  1s  -3558.6573  2s   -360.0987  2p   -287.0968
  40-  1s  -3558.6335  2s   -360.0750  2p   -287.0731
  41-  1s  -5410.5185  2s   -611.0068  2p   -512.6388
  42-  1s  -5410.5216  2s   -611.0097  2p   -512.6418
  43-  1s  -5410.5006  2s   -610.9891  2p   -512.6212
  44-  1s  -5410.5538  2s   -611.0411  2p   -512.6732
  45-  1s  -5410.5354  2s   -611.0239  2p   -512.6560
  46-  1s  -5410.5163  2s   -611.0070  2p   -512.6389
  47-  1s  -5410.4979  2s   -610.9890  2p   -512.6209
  48-  1s  -5410.5133  2s   -611.0029  2p   -512.6349
  49-  1s  -5410.5387  2s   -611.0235  2p   -512.6559
  50-  1s  -5410.4927  2s   -610.9828  2p   -512.6148
  51-  1s  -5410.5004  2s   -610.9901  2p   -512.6222
  52-  1s  -5410.5271  2s   -611.0146  2p   -512.6468
  53-  1s -15122.3483  2s  -2036.7916  2p  -1811.3660  3s   -306.2366  3p   -232.1321
       3d   -108.9932
  54-  1s -15122.4052  2s  -2036.8469  2p  -1811.4215  3s   -306.2886  3p   -232.1840
       3d   -109.0450
  55-  1s -15122.3979  2s  -2036.8401  2p  -1811.4146  3s   -306.2829  3p   -232.1783
       3d   -109.0393
  56-  1s -15122.4356  2s  -2036.8770  2p  -1811.4516  3s   -306.3180  3p   -232.2133
       3d   -109.0744
  57-  1s -85843.1873  2s -15338.8799  2p -13205.1319  3s  -3681.7048  3p  -3065.8952
       3d  -2430.7152  4s   -831.6097  4p   -628.4242  4d   -390.2286  4f   -125.9026
       5p    -76.7253
  58-  1s -85843.1857  2s -15338.8783  2p -13205.1303  3s  -3681.7031  3p  -3065.8936
       3d  -2430.7135  4s   -831.6080  4p   -628.4225  4d   -390.2268  4f   -125.9008
       5p    -76.7231
  59-  1s -85843.2505  2s -15338.9422  2p -13205.1942  3s  -3681.7665  3p  -3065.9569
       3d  -2430.7769  4s   -831.6705  4p   -628.4848  4d   -390.2891  4f   -125.9630
       5p    -76.7836
  60-  1s -85843.1644  2s -15338.8573  2p -13205.1092  3s  -3681.6821  3p  -3065.8726
       3d  -2430.6926  4s   -831.5872  4p   -628.4017  4d   -390.2060  4f   -125.8801
       5p    -76.7029
```

A level's depth is the highest filled level less its own energy:

| Site | Shell | Depth in r²SCAN (eV) | Depth in LAK (eV) |
| --- | --- | --- | --- |
| Cl1 | 2p | 195.969 | 198.379 |
| Cl2 | 2p | 195.994 | 198.399 |
| Cl3 | 2p | 195.952 | 198.374 |
| Cl4 | 2p | 195.956 | 198.375 |
| Cl5 | 2p | 195.976 | 198.381 |
| Cl6 | 2p | 195.973 | 198.388 |
| Cl7 | 2p | 196.003 | 198.403 |
| Cl8 | 2p | 195.993 | 198.405 |
| Cl9 | 2p | 195.978 | 198.390 |
| Cl10 | 2p | 195.965 | 198.382 |
| Cl11 | 2p | 195.982 | 198.397 |
| Cl12 | 2p | 196.011 | 198.416 |
| Cl13 | 2p | 195.983 | 198.397 |
| Cl14 | 2p | 195.977 | 198.392 |
| Cl15 | 2p | 196.010 | 198.411 |
| Cl16 | 2p | 195.999 | 198.401 |
| Cl17 | 2p | 195.959 | 198.381 |
| Cl18 | 2p | 195.988 | 198.399 |
| Cl19 | 2p | 195.989 | 198.390 |
| Cl20 | 2p | 195.980 | 198.393 |
| Cl21 | 2p | 195.999 | 198.404 |
| Cl22 | 2p | 196.013 | 198.404 |
| Cl23 | 2p | 195.997 | 198.401 |
| Cl24 | 2p | 195.970 | 198.377 |
| Cl25 | 2p | 195.952 | 198.375 |
| Cl26 | 2p | 195.950 | 198.371 |
| Cl27 | 2p | 195.962 | 198.372 |
| Cl28 | 2p | 195.962 | 198.386 |
| Cl29 | 2p | 195.950 | 198.372 |
| Cl30 | 2p | 195.956 | 198.374 |
| Cl31 | 2p | 195.935 | 198.358 |
| Cl32 | 2p | 195.962 | 198.376 |
| Cl33 | 2p | 195.986 | 198.400 |
| Cl34 | 2p | 195.971 | 198.384 |
| Cl35 | 2p | 195.980 | 198.394 |
| Cl36 | 2p | 195.947 | 198.368 |
| K1 | 2p | 287.521 | 290.460 |
| K2 | 2p | 287.503 | 290.446 |
| K3 | 2p | 287.511 | 290.451 |
| K4 | 2p | 287.488 | 290.427 |
| V1 | 2p | 511.721 | 515.993 |
| V2 | 2p | 511.719 | 515.996 |
| V3 | 2p | 511.702 | 515.975 |
| V4 | 2p | 511.748 | 516.027 |
| V5 | 2p | 511.734 | 516.010 |
| V6 | 2p | 511.715 | 515.993 |
| V7 | 2p | 511.703 | 515.975 |
| V8 | 2p | 511.716 | 515.989 |
| V9 | 2p | 511.733 | 516.010 |
| V10 | 2p | 511.696 | 515.969 |
| V11 | 2p | 511.700 | 515.976 |
| V12 | 2p | 511.724 | 516.001 |
| Rb1 | 3d | 109.375 | 112.347 |
| Rb2 | 3d | 109.423 | 112.399 |
| Rb3 | 3d | 109.424 | 112.394 |
| Rb4 | 3d | 109.451 | 112.429 |
| Tl1 | 4f | 125.112 | 129.257 |
| Tl2 | 4f | 125.108 | 129.255 |
| Tl3 | 4f | 125.174 | 129.317 |
| Tl4 | 4f | 125.093 | 129.234 |

Its holes are made in a supercell of 60 atoms, in which a hole's images lie at least 9.3 Å away. The electron leaves the cell, whose charge a uniform background cancels.

The charge's images are screened by the electrons' permittivity, which r²SCAN gives, for independent particles and at zero frequency, as:

```
  frequency dependent      REAL DIELECTRIC FUNCTION (independent particle, no local field effects) density-density
     E(ev)        X           Y           Z
  ------------------------------------------------
    0.000000    3.438146    3.400316    3.451821
```

Only the diagonal is shown and used.

With it, Ewald's sum for a point charge in this supercell gives 0.506 eV, which the images have taken off the hole's energy and is added back.

A hole in Cl2's 2p shell, on a 3×2×2 mesh, with a net moment of 36 μB before it. The net moment is held, since making a hole flips no spin. The settings with the hole are below, and then the last cycles without it and with it.

```
ENCUT = 450
LREAL = Auto
NBANDS = 265
ISMEAR = 0
SIGMA = 0.03
ISPIN = 2
LDAU = True
LDAUL = -1 -1 -1 2 -1 -1
LDAUU = 0.0 0.0 0.0 1.0 0.0 0.0
METAGGA = R2SCAN
ICORELEVEL = 2
CLNT = 1
CLN = 2
CLL = 1
CLZ = 1
NELECT = 476.0
NUPDOWN = 36

       N       E                     dE             d eps       ncg     rms          rms(c)
DAV:  25    -0.805129512149E+03   -0.69872E-04   -0.58669E-04  6656   0.939E-02    0.988E-03
DAV:  26    -0.805129544902E+03   -0.32754E-04   -0.30420E-04  6152   0.720E-02
   1 F= -.80512954E+03 E0= -.80512954E+03  d E =-.183305E-30  mag=    35.9997
the core state eigenenergies are
   1-  1s  -2776.1788  2s   -254.2244  2p   -193.1127

       N       E                     dE             d eps       ncg     rms          rms(c)
DAV:  15    -0.892529903034E+03   -0.81215E-04   -0.14274E-03 12584   0.138E-01    0.680E-02
DAV:  16    -0.892529905771E+03   -0.27365E-05   -0.67977E-05  5776   0.750E-02
   1 F= -.89252991E+03 E0= -.89252991E+03  d E =-.411981E-12  mag=    36.0000
```

VASP's list of core levels for the supercell without the hole has it at -193.1127 eV. So the hole adds (-892.530) − (-805.130) + (-193.113) + 0.506 = -280.007 eV to the level's depth.

A hole in Cl4's 2p shell, on a 3×2×2 mesh, with a net moment of 36 μB before it. The net moment is held, since making a hole flips no spin. The settings with the hole are below, and then the last cycles without it and with it.

```
ENCUT = 450
LREAL = Auto
NBANDS = 265
ISMEAR = 0
SIGMA = 0.03
ISPIN = 2
LDAU = True
LDAUL = -1 -1 -1 2 -1 -1
LDAUU = 0.0 0.0 0.0 1.0 0.0 0.0
METAGGA = R2SCAN
ICORELEVEL = 2
CLNT = 1
CLN = 2
CLL = 1
CLZ = 1
NELECT = 476.0
NUPDOWN = 36

       N       E                     dE             d eps       ncg     rms          rms(c)
DAV:  25    -0.805129781655E+03   -0.68526E-04   -0.57329E-04  6600   0.890E-02    0.119E-02
DAV:  26    -0.805129818627E+03   -0.36972E-04   -0.32312E-04  6136   0.715E-02
   1 F= -.80512982E+03 E0= -.80512982E+03  d E =-.106898E-30  mag=    35.9998
the core state eigenenergies are
   1-  1s  -2776.1290  2s   -254.1800  2p   -193.0678

       N       E                     dE             d eps       ncg     rms          rms(c)
DAV:  15    -0.892448972945E+03   -0.17467E-03   -0.20978E-03 13544   0.184E-01    0.154E-01
DAV:  16    -0.892448955989E+03    0.16956E-04   -0.70053E-05  5696   0.794E-02
   1 F= -.89244896E+03 E0= -.89244896E+03  d E =-.496948E-13  mag=    36.0000
```

VASP's list of core levels for the supercell without the hole has it at -193.0678 eV. So the hole adds (-892.449) − (-805.130) + (-193.068) + 0.506 = -279.881 eV to the level's depth.

A hole in Cl5's 2p shell, on a 3×2×2 mesh, with a net moment of 36 μB before it. The net moment is held, since making a hole flips no spin. The settings with the hole are below, and then the last cycles without it and with it.

```
ENCUT = 450
LREAL = Auto
NBANDS = 265
ISMEAR = 0
SIGMA = 0.03
ISPIN = 2
LDAU = True
LDAUL = -1 -1 -1 2 -1 -1
LDAUU = 0.0 0.0 0.0 1.0 0.0 0.0
METAGGA = R2SCAN
ICORELEVEL = 2
CLNT = 1
CLN = 2
CLL = 1
CLZ = 1
NELECT = 476.0
NUPDOWN = 36

       N       E                     dE             d eps       ncg     rms          rms(c)
DAV:  25    -0.805129525437E+03   -0.76439E-04   -0.67999E-04  6720   0.963E-02    0.989E-03
DAV:  26    -0.805129563175E+03   -0.37738E-04   -0.35868E-04  6504   0.751E-02
   1 F= -.80512956E+03 E0= -.80512956E+03  d E =-.611267E-31  mag=    35.9997
the core state eigenenergies are
   1-  1s  -2776.1562  2s   -254.2054  2p   -193.0933

       N       E                     dE             d eps       ncg     rms          rms(c)
DAV:  18    -0.892515051195E+03   -0.35646E-04   -0.42120E-03 13232   0.198E-01    0.701E-02
DAV:  19    -0.892515064123E+03   -0.12928E-04   -0.40216E-04  9192   0.138E-01
   1 F= -.89251506E+03 E0= -.89251506E+03  d E =-.278374E-38  mag=    36.0000
```

VASP's list of core levels for the supercell without the hole has it at -193.0933 eV. So the hole adds (-892.515) − (-805.130) + (-193.093) + 0.506 = -279.973 eV to the level's depth.

A hole in Cl17's 2p shell, on a 3×2×2 mesh, with a net moment of 36 μB before it. The net moment is held, since making a hole flips no spin. The settings with the hole are below, and then the last cycles without it and with it.

```
ENCUT = 450
LREAL = Auto
NBANDS = 265
ISMEAR = 0
SIGMA = 0.03
ISPIN = 2
LDAU = True
LDAUL = -1 -1 -1 2 -1 -1
LDAUU = 0.0 0.0 0.0 1.0 0.0 0.0
METAGGA = R2SCAN
ICORELEVEL = 2
CLNT = 1
CLN = 2
CLL = 1
CLZ = 1
NELECT = 476.0
NUPDOWN = 36

       N       E                     dE             d eps       ncg     rms          rms(c)
DAV:  25    -0.805130164520E+03   -0.69792E-04   -0.60743E-04  6656   0.931E-02    0.897E-03
DAV:  26    -0.805130197550E+03   -0.33029E-04   -0.31611E-04  6416   0.757E-02
   1 F= -.80513020E+03 E0= -.80513020E+03  d E =-.161783E-30  mag=    35.9999
the core state eigenenergies are
   1-  1s  -2776.1266  2s   -254.1838  2p   -193.0710

       N       E                     dE             d eps       ncg     rms          rms(c)
DAV:  14    -0.892461225634E+03   -0.53391E-04   -0.16571E-03 12664   0.159E-01    0.698E-02
DAV:  15    -0.892461222747E+03    0.28870E-05   -0.15319E-04  6920   0.882E-02
   1 F= -.89246122E+03 E0= -.89246122E+03  d E =-.218641E-16  mag=    36.0000
```

VASP's list of core levels for the supercell without the hole has it at -193.0710 eV. So the hole adds (-892.461) − (-805.130) + (-193.071) + 0.506 = -279.896 eV to the level's depth.

A hole in Cl18's 2p shell, on a 3×2×2 mesh, with a net moment of 36 μB before it. The net moment is held, since making a hole flips no spin. The settings with the hole are below, and then the last cycles without it and with it.

```
ENCUT = 450
LREAL = Auto
NBANDS = 265
ISMEAR = 0
SIGMA = 0.03
ISPIN = 2
LDAU = True
LDAUL = -1 -1 -1 2 -1 -1
LDAUU = 0.0 0.0 0.0 1.0 0.0 0.0
METAGGA = R2SCAN
ICORELEVEL = 2
CLNT = 1
CLN = 2
CLL = 1
CLZ = 1
NELECT = 476.0
NUPDOWN = 36

       N       E                     dE             d eps       ncg     rms          rms(c)
DAV:  25    -0.805129917472E+03   -0.74724E-04   -0.69801E-04  6864   0.970E-02    0.106E-02
DAV:  26    -0.805129956162E+03   -0.38690E-04   -0.34046E-04  6536   0.772E-02
   1 F= -.80512996E+03 E0= -.80512996E+03  d E =-.157363E-30  mag=    36.0001
the core state eigenenergies are
   1-  1s  -2776.1644  2s   -254.2175  2p   -193.1051

       N       E                     dE             d eps       ncg     rms          rms(c)
DAV:  15    -0.892483511152E+03   -0.45572E-04   -0.16811E-03 12760   0.191E-01    0.135E-01
DAV:  16    -0.892483482813E+03    0.28339E-04   -0.70441E-05  5792   0.630E-02
   1 F= -.89248348E+03 E0= -.89248348E+03  d E =-.393495E-53  mag=    36.0000
```

VASP's list of core levels for the supercell without the hole has it at -193.1051 eV. So the hole adds (-892.483) − (-805.130) + (-193.105) + 0.506 = -279.953 eV to the level's depth.

A hole in Cl22's 2p shell, on a 3×2×2 mesh, with a net moment of 36 μB before it. The net moment is held, since making a hole flips no spin. The settings with the hole are below, and then the last cycles without it and with it.

```
ENCUT = 450
LREAL = Auto
NBANDS = 265
ISMEAR = 0
SIGMA = 0.03
ISPIN = 2
LDAU = True
LDAUL = -1 -1 -1 2 -1 -1
LDAUU = 0.0 0.0 0.0 1.0 0.0 0.0
METAGGA = R2SCAN
ICORELEVEL = 2
CLNT = 1
CLN = 2
CLL = 1
CLZ = 1
NELECT = 476.0
NUPDOWN = 36

       N       E                     dE             d eps       ncg     rms          rms(c)
DAV:  25    -0.805129171216E+03   -0.74706E-04   -0.66423E-04  6720   0.972E-02    0.955E-03
DAV:  26    -0.805129207944E+03   -0.36727E-04   -0.34705E-04  6536   0.763E-02
   1 F= -.80512921E+03 E0= -.80512921E+03  d E =-.603796E-31  mag=    36.0000
the core state eigenenergies are
   1-  1s  -2776.1985  2s   -254.2446  2p   -193.1329

       N       E                     dE             d eps       ncg     rms          rms(c)
DAV:  17    -0.892584302959E+03    0.12813E-03   -0.11982E-03 10408   0.123E-01    0.118E-01
DAV:  18    -0.892584314181E+03   -0.11222E-04   -0.27906E-04  7224   0.102E-01
   1 F= -.89258431E+03 E0= -.89258431E+03  d E =-.136381E-14  mag=    36.0000
```

VASP's list of core levels for the supercell without the hole has it at -193.1329 eV. So the hole adds (-892.584) − (-805.129) + (-193.133) + 0.506 = -280.082 eV to the level's depth.

A hole in Cl31's 2p shell, on a 3×2×2 mesh, with a net moment of 36 μB before it. The net moment is held, since making a hole flips no spin. The settings with the hole are below, and then the last cycles without it and with it.

```
ENCUT = 450
LREAL = Auto
NBANDS = 265
ISMEAR = 0
SIGMA = 0.03
ISPIN = 2
LDAU = True
LDAUL = -1 -1 -1 2 -1 -1
LDAUU = 0.0 0.0 0.0 1.0 0.0 0.0
METAGGA = R2SCAN
ICORELEVEL = 2
CLNT = 1
CLN = 2
CLL = 1
CLZ = 1
NELECT = 476.0
NUPDOWN = 36

       N       E                     dE             d eps       ncg     rms          rms(c)
DAV:  25    -0.805129633449E+03   -0.72792E-04   -0.64519E-04  6744   0.963E-02    0.933E-03
DAV:  26    -0.805129668360E+03   -0.34910E-04   -0.33042E-04  6456   0.760E-02
   1 F= -.80512967E+03 E0= -.80512967E+03  d E =-.337412E-31  mag=    35.9999
the core state eigenenergies are
   1-  1s  -2776.1002  2s   -254.1577  2p   -193.0449

       N       E                     dE             d eps       ncg     rms          rms(c)
DAV:  15    -0.892475713595E+03   -0.10622E-03   -0.15669E-03 12472   0.173E-01    0.116E-01
DAV:  16    -0.892475697096E+03    0.16500E-04   -0.89921E-05  5904   0.701E-02
   1 F= -.89247570E+03 E0= -.89247570E+03  d E =-.935407E-12  mag=    36.0000
```

VASP's list of core levels for the supercell without the hole has it at -193.0449 eV. So the hole adds (-892.476) − (-805.130) + (-193.045) + 0.506 = -279.885 eV to the level's depth.

A hole in K2's 2p shell, on a 3×2×2 mesh, with a net moment of 36 μB before it. The net moment is held, since making a hole flips no spin. The settings with the hole are below, and then the last cycles without it and with it.

```
ENCUT = 450
LREAL = Auto
NBANDS = 266
ISMEAR = 0
SIGMA = 0.03
ISPIN = 2
LDAU = True
LDAUL = -1 -1 -1 2 -1 -1
LDAUU = 0.0 0.0 0.0 1.0 0.0 0.0
NELECT = 478.0
METAGGA = R2SCAN
ICORELEVEL = 2
CLNT = 2
CLN = 2
CLL = 1
CLZ = 1
NUPDOWN = 36

       N       E                     dE             d eps       ncg     rms          rms(c)
DAV:  30    -0.807622580656E+03   -0.92767E-04   -0.97547E-04  7104   0.935E-02    0.918E-03
DAV:  31    -0.807622635847E+03   -0.55191E-04   -0.51918E-04  6656   0.903E-02
   1 F= -.80762264E+03 E0= -.80762264E+03  d E =-.490522E-30  mag=    36.0003
the core state eigenenergies are
  37-  1s  -3553.0525  2s   -357.5479  2p   -284.5028

       N       E                     dE             d eps       ncg     rms          rms(c)
DAV:  17    -0.946012922750E+03   -0.79306E-04   -0.88295E-04  6344   0.892E-02    0.190E-02
DAV:  18    -0.946012965207E+03   -0.42457E-04   -0.55566E-04  6256   0.781E-02
   1 F= -.94601297E+03 E0= -.94601297E+03  d E =-.246084E-13  mag=    36.0000
```

VASP's list of core levels for the supercell without the hole has it at -284.5028 eV. So the hole adds (-946.013) − (-807.623) + (-284.503) + 0.506 = -422.387 eV to the level's depth.

A hole in K3's 2p shell, on a 3×2×2 mesh, with a net moment of 36 μB before it. The net moment is held, since making a hole flips no spin. The settings with the hole are below, and then the last cycles without it and with it.

```
ENCUT = 450
LREAL = Auto
NBANDS = 266
ISMEAR = 0
SIGMA = 0.03
ISPIN = 2
LDAU = True
LDAUL = -1 -1 -1 2 -1 -1
LDAUU = 0.0 0.0 0.0 1.0 0.0 0.0
NELECT = 478.0
METAGGA = R2SCAN
ICORELEVEL = 2
CLNT = 2
CLN = 2
CLL = 1
CLZ = 1
NUPDOWN = 36

       N       E                     dE             d eps       ncg     rms          rms(c)
DAV:  30    -0.807622167058E+03   -0.77808E-04   -0.74296E-04  6704   0.879E-02    0.998E-03
DAV:  31    -0.807622214373E+03   -0.47315E-04   -0.43897E-04  6552   0.774E-02
   1 F= -.80762221E+03 E0= -.80762221E+03  d E =-.240872E-35  mag=    36.0002
the core state eigenenergies are
  37-  1s  -3553.0602  2s   -357.5552  2p   -284.5102

       N       E                     dE             d eps       ncg     rms          rms(c)
DAV:  15    -0.945999245030E+03    0.41113E-04   -0.96279E-04  9144   0.118E-01    0.426E-02
DAV:  16    -0.945999254974E+03   -0.99445E-05   -0.46530E-04  6728   0.107E-01
   1 F= -.94599925E+03 E0= -.94599925E+03  d E =-.951755E-14  mag=    36.0000
```

VASP's list of core levels for the supercell without the hole has it at -284.5102 eV. So the hole adds (-945.999) − (-807.622) + (-284.510) + 0.506 = -422.381 eV to the level's depth.

A hole in V1's 2p shell, on a 3×2×2 mesh, with a net moment of 36 μB before it. The atom's own moment goes from 2.48 to 3.53 μB. The net moment is held, since making a hole flips no spin. The hole pulls an empty level down to the valence top or below it, and the gap, which is negative if an empty level of one spin lies under a filled one of the other, goes from 1.96 to 0.02 eV. Electrons flow into that level, and the charge may spread. The settings with the hole are below, and then the last cycles without it and with it.

```
ENCUT = 450
LREAL = Auto
NBANDS = 265
ISMEAR = 0
SIGMA = 0.1
ISPIN = 2
LDAU = True
LDAUL = -1 -1 2 2 -1 -1
LDAUU = 0.0 0.0 1.0 1.0 0.0 0.0
METAGGA = R2SCAN
ICORELEVEL = 2
CLNT = 3
CLN = 2
CLL = 1
CLZ = 1
NELECT = 476.0
NUPDOWN = 36

       N       E                     dE             d eps       ncg     rms          rms(c)
DAV:  25    -0.805131588298E+03   -0.68460E-04   -0.60520E-04  6480   0.980E-02    0.907E-03
DAV:  26    -0.805131624650E+03   -0.36352E-04   -0.34864E-04  6584   0.756E-02
   1 F= -.80513162E+03 E0= -.80513162E+03  d E =-.347794E-11  mag=    35.9999
the core state eigenenergies are
  41-  1s  -5402.4298  2s   -607.5582  2p   -508.7922

       N       E                     dE             d eps       ncg     rms          rms(c)
DAV:  39    -0.109633984140E+04   -0.15255E-03   -0.14797E-04  6360   0.111E-01    0.102E-01
DAV:  40    -0.109633979166E+04    0.49745E-04   -0.10448E-04  5936   0.690E-02
   1 F= -.10963398E+04 E0= -.10962867E+04  d E =-.106241E+00  mag=    36.0000
```

VASP's list of core levels for the supercell without the hole has it at -508.7922 eV. So the hole adds (-1096.287) − (-805.132) + (-508.792) + 0.506 = -799.441 eV to the level's depth.

A hole in V3's 2p shell, on a 3×2×2 mesh, with a net moment of 36 μB before it. The atom's own moment goes from 2.48 to 3.53 μB. The net moment is held, since making a hole flips no spin. The hole pulls an empty level down to the valence top or below it, and the gap, which is negative if an empty level of one spin lies under a filled one of the other, goes from 1.96 to 0.04 eV. Electrons flow into that level, and the charge may spread. The settings with the hole are below, and then the last cycles without it and with it.

```
ENCUT = 450
LREAL = Auto
NBANDS = 265
ISMEAR = 0
SIGMA = 0.1
ISPIN = 2
LDAU = True
LDAUL = -1 -1 2 2 -1 -1
LDAUU = 0.0 0.0 1.0 1.0 0.0 0.0
METAGGA = R2SCAN
ICORELEVEL = 2
CLNT = 3
CLN = 2
CLL = 1
CLZ = 1
NELECT = 476.0
NUPDOWN = 36

       N       E                     dE             d eps       ncg     rms          rms(c)
DAV:  25    -0.805131588299E+03   -0.68460E-04   -0.60520E-04  6480   0.980E-02    0.907E-03
DAV:  26    -0.805131624650E+03   -0.36351E-04   -0.34864E-04  6584   0.756E-02
   1 F= -.80513162E+03 E0= -.80513162E+03  d E =-.347794E-11  mag=    35.9999
the core state eigenenergies are
  41-  1s  -5402.4071  2s   -607.5359  2p   -508.7699

       N       E                     dE             d eps       ncg     rms          rms(c)
DAV:  38    -0.109647063764E+04   -0.12321E-03   -0.11123E-03 11624   0.165E-01    0.944E-02
DAV:  39    -0.109647061885E+04    0.18789E-04   -0.18151E-04  6880   0.110E-01
   1 F= -.10964706E+04 E0= -.10964404E+04  d E =-.603917E-01  mag=    36.0000
```

VASP's list of core levels for the supercell without the hole has it at -508.7699 eV. So the hole adds (-1096.440) − (-805.132) + (-508.770) + 0.506 = -799.573 eV to the level's depth.

A hole in V4's 2p shell, on a 3×2×2 mesh, with a net moment of 36 μB before it. The atom's own moment goes from 2.48 to 3.43 μB. The net moment is held, since making a hole flips no spin. The hole pulls an empty level down to the valence top or below it, and the gap, which is negative if an empty level of one spin lies under a filled one of the other, goes from 1.96 to 0.02 eV. Electrons flow into that level, and the charge may spread. The settings with the hole are below, and then the last cycles without it and with it.

```
ENCUT = 450
LREAL = Auto
NBANDS = 265
ISMEAR = 0
SIGMA = 0.1
ISPIN = 2
LDAU = True
LDAUL = -1 -1 2 2 -1 -1
LDAUU = 0.0 0.0 1.0 1.0 0.0 0.0
METAGGA = R2SCAN
ICORELEVEL = 2
CLNT = 3
CLN = 2
CLL = 1
CLZ = 1
NELECT = 476.0
NUPDOWN = 36

       N       E                     dE             d eps       ncg     rms          rms(c)
DAV:  25    -0.805131588298E+03   -0.68460E-04   -0.60520E-04  6480   0.980E-02    0.907E-03
DAV:  26    -0.805131624650E+03   -0.36352E-04   -0.34864E-04  6584   0.756E-02
   1 F= -.80513162E+03 E0= -.80513162E+03  d E =-.347794E-11  mag=    35.9999
the core state eigenenergies are
  41-  1s  -5402.4611  2s   -607.5887  2p   -508.8229

       N       E                     dE             d eps       ncg     rms          rms(c)
DAV:  37    -0.109650920009E+04   -0.20776E-03   -0.54568E-05  6400   0.785E-02    0.158E+00
DAV:  38    -0.109650923756E+04   -0.37462E-04   -0.26173E-05  6000   0.419E-02
   1 F= -.10965092E+04 E0= -.10964814E+04  d E =-.557534E-01  mag=    36.0000
```

VASP's list of core levels for the supercell without the hole has it at -508.8229 eV. So the hole adds (-1096.481) − (-805.132) + (-508.823) + 0.506 = -799.667 eV to the level's depth.

A hole in V8's 2p shell, on a 3×2×2 mesh, with a net moment of 36 μB before it. The atom's own moment goes from 2.48 to 3.52 μB. The net moment is held, since making a hole flips no spin. The hole pulls an empty level down to the valence top or below it, and the gap, which is negative if an empty level of one spin lies under a filled one of the other, goes from 1.96 to 0.00 eV. Electrons flow into that level, and the charge may spread. The settings with the hole are below, and then the last cycles without it and with it.

```
ENCUT = 450
LREAL = Auto
NBANDS = 265
ISMEAR = 0
SIGMA = 0.1
ISPIN = 2
LDAU = True
LDAUL = -1 -1 2 2 -1 -1
LDAUU = 0.0 0.0 1.0 1.0 0.0 0.0
METAGGA = R2SCAN
ICORELEVEL = 2
CLNT = 3
CLN = 2
CLL = 1
CLZ = 1
NELECT = 476.0
NUPDOWN = 36

       N       E                     dE             d eps       ncg     rms          rms(c)
DAV:  25    -0.805131588298E+03   -0.68460E-04   -0.60520E-04  6480   0.980E-02    0.907E-03
DAV:  26    -0.805131624650E+03   -0.36352E-04   -0.34864E-04  6584   0.756E-02
   1 F= -.80513162E+03 E0= -.80513162E+03  d E =-.347794E-11  mag=    35.9999
the core state eigenenergies are
  41-  1s  -5402.4234  2s   -607.5534  2p   -508.7873

       N       E                     dE             d eps       ncg     rms          rms(c)
DAV:  38    -0.109633762570E+04   -0.88163E-04   -0.71563E-05  5720   0.837E-02    0.894E-01
DAV:  39    -0.109633758122E+04    0.44482E-04   -0.45341E-05  5576   0.575E-02
   1 F= -.10963376E+04 E0= -.10962869E+04  d E =-.101393E+00  mag=    36.0000
```

VASP's list of core levels for the supercell without the hole has it at -508.7873 eV. So the hole adds (-1096.287) − (-805.132) + (-508.787) + 0.506 = -799.437 eV to the level's depth.

A hole in V10's 2p shell, on a 3×2×2 mesh, with a net moment of 36 μB before it. The atom's own moment goes from 2.48 to 3.52 μB. The net moment is held, since making a hole flips no spin. The hole pulls an empty level down to the valence top or below it, and the gap, which is negative if an empty level of one spin lies under a filled one of the other, goes from 1.96 to 0.02 eV. Electrons flow into that level, and the charge may spread. The settings with the hole are below, and then the last cycles without it and with it.

```
ENCUT = 450
LREAL = Auto
NBANDS = 265
ISMEAR = 0
SIGMA = 0.1
ISPIN = 2
LDAU = True
LDAUL = -1 -1 2 2 -1 -1
LDAUU = 0.0 0.0 1.0 1.0 0.0 0.0
METAGGA = R2SCAN
ICORELEVEL = 2
CLNT = 3
CLN = 2
CLL = 1
CLZ = 1
NELECT = 476.0
NUPDOWN = 36

       N       E                     dE             d eps       ncg     rms          rms(c)
DAV:  25    -0.805131588298E+03   -0.68460E-04   -0.60520E-04  6480   0.980E-02    0.907E-03
DAV:  26    -0.805131624650E+03   -0.36352E-04   -0.34864E-04  6584   0.756E-02
   1 F= -.80513162E+03 E0= -.80513162E+03  d E =-.347794E-11  mag=    35.9999
the core state eigenenergies are
  41-  1s  -5402.4005  2s   -607.5309  2p   -508.7648

       N       E                     dE             d eps       ncg     rms          rms(c)
DAV:  35    -0.109633553937E+04   -0.24700E-03   -0.62116E-04 10408   0.892E-02    0.117E-01
DAV:  36    -0.109633555642E+04   -0.17052E-04   -0.56780E-05  5720   0.777E-02
   1 F= -.10963356E+04 E0= -.10962826E+04  d E =-.105897E+00  mag=    36.0000
```

VASP's list of core levels for the supercell without the hole has it at -508.7648 eV. So the hole adds (-1096.283) − (-805.132) + (-508.765) + 0.506 = -799.410 eV to the level's depth.

A hole in Rb1's 3d shell, on a 3×2×2 mesh, with a net moment of 36 μB before it. The net moment is held, since making a hole flips no spin. The settings with the hole are below, and then the last cycles without it and with it.

```
ENCUT = 450
LREAL = Auto
NBANDS = 266
ISMEAR = 0
SIGMA = 0.03
ISPIN = 2
LDAU = True
LDAUL = -1 -1 2 -1 -1 -1
LDAUU = 0.0 0.0 1.0 0.0 0.0 0.0
NELECT = 478.0
METAGGA = R2SCAN
ICORELEVEL = 2
CLNT = 4
CLN = 3
CLL = 2
CLZ = 1
NUPDOWN = 36

       N       E                     dE             d eps       ncg     rms          rms(c)
DAV:  26    -0.807416351651E+03   -0.62681E-04   -0.55399E-04  6656   0.957E-02    0.225E-01
DAV:  27    -0.807416365259E+03   -0.13608E-04   -0.45857E-04  6536   0.105E-01
   1 F= -.80741637E+03 E0= -.80741637E+03  d E =-.100547E-36  mag=    35.9993
the core state eigenenergies are
  53-  1s -15106.9069  2s  -2028.9743  2p  -1802.6636  3s   -302.8377  3p   -228.9725
       3d   -106.3931

       N       E                     dE             d eps       ncg     rms          rms(c)
DAV:  20    -0.911281428736E+03   -0.43173E-04   -0.66127E-04 10072   0.138E-01    0.893E-02
DAV:  21    -0.911281431142E+03   -0.24061E-05   -0.68206E-05  5936   0.564E-02
   1 F= -.91128143E+03 E0= -.91128143E+03  d E =-.469131E-11  mag=    36.0000
```

VASP's list of core levels for the supercell without the hole has it at -106.3931 eV. So the hole adds (-911.281) − (-807.416) + (-106.393) + 0.506 = -209.752 eV to the level's depth.

A hole in Rb2's 3d shell, on a 3×2×2 mesh, with a net moment of 36 μB before it. The net moment is held, since making a hole flips no spin. The settings with the hole are below, and then the last cycles without it and with it.

```
ENCUT = 450
LREAL = Auto
NBANDS = 266
ISMEAR = 0
SIGMA = 0.03
ISPIN = 2
LDAU = True
LDAUL = -1 -1 2 -1 -1 -1
LDAUU = 0.0 0.0 1.0 0.0 0.0 0.0
NELECT = 478.0
METAGGA = R2SCAN
ICORELEVEL = 2
CLNT = 4
CLN = 3
CLL = 2
CLZ = 1
NUPDOWN = 36

       N       E                     dE             d eps       ncg     rms          rms(c)
DAV:  26    -0.807413198954E+03   -0.76084E-04   -0.72491E-04  7128   0.833E-02    0.100E-01
DAV:  27    -0.807413232228E+03   -0.33274E-04   -0.31989E-04  6448   0.101E-01
   1 F= -.80741323E+03 E0= -.80741323E+03  d E =-.178921E-24  mag=    35.9969
the core state eigenenergies are
  53-  1s -15106.9578  2s  -2029.0246  2p  -1802.7140  3s   -302.8865  3p   -229.0213
       3d   -106.4419

       N       E                     dE             d eps       ncg     rms          rms(c)
DAV:  17    -0.911212377863E+03   -0.45199E-04   -0.10129E-03  9904   0.124E-01    0.313E-01
DAV:  18    -0.911212363578E+03    0.14284E-04   -0.30716E-04  6472   0.102E-01
   1 F= -.91121236E+03 E0= -.91121236E+03  d E =-.603575E-48  mag=    36.0000
```

VASP's list of core levels for the supercell without the hole has it at -106.4419 eV. So the hole adds (-911.212) − (-807.413) + (-106.442) + 0.506 = -209.735 eV to the level's depth.

A hole in Tl2's 4f shell, on a 3×2×2 mesh, with a net moment of 36 μB before it. The net moment is held, since making a hole flips no spin. The hole pulls an empty level down to the valence top or below it, and the gap, which is negative if an empty level of one spin lies under a filled one of the other, goes from 1.97 to 0.07 eV. Electrons flow into that level, and the charge may spread. The settings with the hole are below, and then the last cycles without it and with it.

```
ENCUT = 450
LREAL = Auto
NBANDS = 271
ISMEAR = 0
SIGMA = 0.03
ISPIN = 2
LDAU = True
LDAUL = -1 -1 2 -1 -1 -1
LDAUU = 0.0 0.0 1.0 0.0 0.0 0.0
NELECT = 488.0
METAGGA = R2SCAN
ICORELEVEL = 2
CLNT = 5
CLN = 4
CLL = 3
CLZ = 1
NUPDOWN = 36

       N       E                     dE             d eps       ncg     rms          rms(c)
DAV:  30    -0.804968923127E+03   -0.67782E-04   -0.79188E-04  7112   0.100E-01    0.170E-02
DAV:  31    -0.804968964600E+03   -0.41472E-04   -0.37207E-04  6656   0.912E-02
   1 F= -.80496896E+03 E0= -.80496896E+03  d E =-.190186E-95  mag=    35.9993
the core state eigenenergies are
  57-  1s -85808.8994  2s -15317.2102  2p -13181.1322  3s  -3672.2187  3p  -3055.8001
       3d  -2419.2895  4s   -827.4048  4p   -624.2812  4d   -386.0147  4f   -122.2446
       5p    -75.8876

       N       E                     dE             d eps       ncg     rms          rms(c)
DAV:  16    -0.105075916203E+04   -0.67303E-04   -0.61758E-04  8560   0.103E-01    0.422E-02
DAV:  17    -0.105075918870E+04   -0.26670E-04   -0.32593E-04  7128   0.101E-01
   1 F= -.10507592E+04 E0= -.10507582E+04  d E =-.190563E-02  mag=    36.0000
```

VASP's list of core levels for the supercell without the hole has it at -122.2446 eV. So the hole adds (-1050.758) − (-804.969) + (-122.245) + 0.506 = -367.528 eV to the level's depth.

| Site | Depth (eV) | Hole taken from | What it adds (eV) | Sum (eV) |
| --- | --- | --- | --- | --- |
| Cl1 | 195.969 | Cl5 | -279.973 | -84.004 |
| Cl2 | 195.994 | Cl2 | -280.007 | -84.013 |
| Cl3 | 195.952 | Cl31 | -279.885 | -83.933 |
| Cl4 | 195.956 | Cl4 | -279.881 | -83.926 |
| Cl5 | 195.976 | Cl5 | -279.973 | -83.997 |
| Cl6 | 195.973 | Cl2 | -280.007 | -84.035 |
| Cl7 | 196.003 | Cl2 | -280.007 | -84.005 |
| Cl8 | 195.993 | Cl5 | -279.973 | -83.980 |
| Cl9 | 195.978 | Cl5 | -279.973 | -83.995 |
| Cl10 | 195.965 | Cl5 | -279.973 | -84.008 |
| Cl11 | 195.982 | Cl2 | -280.007 | -84.025 |
| Cl12 | 196.011 | Cl18 | -279.953 | -83.942 |
| Cl13 | 195.983 | Cl5 | -279.973 | -83.990 |
| Cl14 | 195.977 | Cl5 | -279.973 | -83.995 |
| Cl15 | 196.010 | Cl18 | -279.953 | -83.943 |
| Cl16 | 195.999 | Cl18 | -279.953 | -83.954 |
| Cl17 | 195.959 | Cl17 | -279.896 | -83.937 |
| Cl18 | 195.988 | Cl18 | -279.953 | -83.965 |
| Cl19 | 195.989 | Cl2 | -280.007 | -84.018 |
| Cl20 | 195.980 | Cl5 | -279.973 | -83.993 |
| Cl21 | 195.999 | Cl18 | -279.953 | -83.954 |
| Cl22 | 196.013 | Cl22 | -280.082 | -84.069 |
| Cl23 | 195.997 | Cl18 | -279.953 | -83.956 |
| Cl24 | 195.970 | Cl18 | -279.953 | -83.982 |
| Cl25 | 195.952 | Cl31 | -279.885 | -83.933 |
| Cl26 | 195.950 | Cl31 | -279.885 | -83.935 |
| Cl27 | 195.962 | Cl5 | -279.973 | -84.011 |
| Cl28 | 195.962 | Cl31 | -279.885 | -83.923 |
| Cl29 | 195.950 | Cl31 | -279.885 | -83.935 |
| Cl30 | 195.956 | Cl31 | -279.885 | -83.929 |
| Cl31 | 195.935 | Cl31 | -279.885 | -83.950 |
| Cl32 | 195.962 | Cl5 | -279.973 | -84.011 |
| Cl33 | 195.986 | Cl2 | -280.007 | -84.021 |
| Cl34 | 195.971 | Cl5 | -279.973 | -84.002 |
| Cl35 | 195.980 | Cl5 | -279.973 | -83.993 |
| Cl36 | 195.947 | Cl31 | -279.885 | -83.938 |
| K1 | 287.521 | K2 | -422.387 | -134.866 |
| K2 | 287.503 | K2 | -422.387 | -134.884 |
| K3 | 287.511 | K3 | -422.381 | -134.870 |
| K4 | 287.488 | K2 | -422.387 | -134.899 |
| V1 | 511.721 | V1 | -799.441 | -287.721 |
| V2 | 511.719 | V3 | -799.573 | -287.854 |
| V3 | 511.702 | V3 | -799.573 | -287.871 |
| V4 | 511.748 | V4 | -799.667 | -287.919 |
| V5 | 511.734 | V4 | -799.667 | -287.932 |
| V6 | 511.715 | V4 | -799.667 | -287.952 |
| V7 | 511.703 | V3 | -799.573 | -287.870 |
| V8 | 511.716 | V8 | -799.437 | -287.721 |
| V9 | 511.733 | V10 | -799.410 | -287.677 |
| V10 | 511.696 | V10 | -799.410 | -287.714 |
| V11 | 511.700 | V10 | -799.410 | -287.709 |
| V12 | 511.724 | V1 | -799.441 | -287.717 |
| Rb1 | 109.375 | Rb1 | -209.752 | -100.377 |
| Rb2 | 109.423 | Rb2 | -209.735 | -100.312 |
| Rb3 | 109.424 | Rb1 | -209.752 | -100.329 |
| Rb4 | 109.451 | Rb2 | -209.735 | -100.284 |
| Tl1 | 125.112 | Tl2 | -367.528 | -242.416 |
| Tl2 | 125.108 | Tl2 | -367.528 | -242.420 |
| Tl3 | 125.174 | Tl2 | -367.528 | -242.354 |
| Tl4 | 125.093 | Tl2 | -367.528 | -242.435 |

### KRbTlV3Cl9, polymorph F1, ordering F1-975

Within 0.02 Å its space group is P1, and its cell of 60 atoms has these vectors in Å, which fix x, y and z: a₁ = (9.2632, 0.0821, 0.0957); a₂ = (4.1403, 12.6388, 0.1638); a₃ = (3.0061, 5.0839, 12.8953). Each atom's number in VASP's tables for this cell (a supercell has its own), its site and its fractional coordinates are:

(This output is printed above, under “Field gradients and hyperfine fields at the nuclei of KRbTlV3Cl9, polymorph F1”.)

(This table is printed above, under “Field gradients and hyperfine fields at the nuclei of KRbTlV3Cl9, polymorph F1”.)

The ground state in r²SCAN+U, on a 3×2×2 mesh, where the highest filled level is at 3.4419 and the lowest empty one at 5.4262 eV. Its core levels, by atom, are:

```
       N       E                     dE             d eps       ncg     rms          rms(c)
DAV:  24    -0.823716706992E+03   -0.31450E-05   -0.48647E-05 10905   0.427E-02
   1 F= -.82371671E+03 E0= -.82371671E+03  d E =-.431836E-82  mag=    36.0001

the core state eigenenergies are
   1-  1s  -2775.6363  2s   -253.6813  2p   -192.5697
   2-  1s  -2775.6209  2s   -253.6669  2p   -192.5552
   3-  1s  -2775.5966  2s   -253.6458  2p   -192.5338
   4-  1s  -2775.6344  2s   -253.6777  2p   -192.5662
   5-  1s  -2775.5940  2s   -253.6401  2p   -192.5283
   6-  1s  -2775.6263  2s   -253.6713  2p   -192.5597
   7-  1s  -2775.5912  2s   -253.6387  2p   -192.5268
   8-  1s  -2775.6072  2s   -253.6550  2p   -192.5431
   9-  1s  -2775.5654  2s   -253.6173  2p   -192.5050
  10-  1s  -2775.5551  2s   -253.6066  2p   -192.4943
  11-  1s  -2775.6125  2s   -253.6603  2p   -192.5484
  12-  1s  -2775.5779  2s   -253.6274  2p   -192.5153
  13-  1s  -2775.6156  2s   -253.6638  2p   -192.5519
  14-  1s  -2775.5894  2s   -253.6384  2p   -192.5264
  15-  1s  -2775.5749  2s   -253.6245  2p   -192.5124
  16-  1s  -2775.5944  2s   -253.6425  2p   -192.5306
  17-  1s  -2775.5798  2s   -253.6351  2p   -192.5225
  18-  1s  -2775.5726  2s   -253.6261  2p   -192.5136
  19-  1s  -2775.6034  2s   -253.6514  2p   -192.5394
  20-  1s  -2775.5688  2s   -253.6199  2p   -192.5077
  21-  1s  -2775.5918  2s   -253.6417  2p   -192.5295
  22-  1s  -2775.5837  2s   -253.6341  2p   -192.5219
  23-  1s  -2775.5722  2s   -253.6224  2p   -192.5103
  24-  1s  -2775.5594  2s   -253.6101  2p   -192.4979
  25-  1s  -2775.5908  2s   -253.6373  2p   -192.5255
  26-  1s  -2775.5722  2s   -253.6225  2p   -192.5103
  27-  1s  -2775.5847  2s   -253.6326  2p   -192.5206
  28-  1s  -2775.6107  2s   -253.6597  2p   -192.5477
  29-  1s  -2775.6346  2s   -253.6798  2p   -192.5681
  30-  1s  -2775.5915  2s   -253.6430  2p   -192.5308
  31-  1s  -2775.5766  2s   -253.6327  2p   -192.5200
  32-  1s  -2775.6158  2s   -253.6619  2p   -192.5501
  33-  1s  -2775.6321  2s   -253.6777  2p   -192.5660
  34-  1s  -2775.6062  2s   -253.6564  2p   -192.5443
  35-  1s  -2775.6079  2s   -253.6575  2p   -192.5454
  36-  1s  -2775.6279  2s   -253.6742  2p   -192.5624
  37-  1s  -3552.5659  2s   -357.0550  2p   -284.0105
  38-  1s  -3552.6796  2s   -357.1661  2p   -284.1219
  39-  1s  -3552.5612  2s   -357.0503  2p   -284.0058
  40-  1s  -3552.5882  2s   -357.0767  2p   -284.0323
  41-  1s  -5401.9485  2s   -607.0517  2p   -508.2890
  42-  1s  -5401.9248  2s   -607.0280  2p   -508.2654
  43-  1s  -5401.9486  2s   -607.0523  2p   -508.2896
  44-  1s  -5401.9465  2s   -607.0475  2p   -508.2851
  45-  1s  -5401.9305  2s   -607.0349  2p   -508.2721
  46-  1s  -5401.9203  2s   -607.0236  2p   -508.2609
  47-  1s  -5401.9297  2s   -607.0350  2p   -508.2721
  48-  1s  -5401.9222  2s   -607.0267  2p   -508.2639
  49-  1s  -5401.9595  2s   -607.0609  2p   -508.2984
  50-  1s  -5401.9466  2s   -607.0510  2p   -508.2883
  51-  1s  -5401.9144  2s   -607.0198  2p   -508.2569
  52-  1s  -5401.9302  2s   -607.0342  2p   -508.2714
  53-  1s -15106.4245  2s  -2028.4928  2p  -1802.1820  3s   -302.3578  3p   -228.4927
       3d   -105.9134
  54-  1s -15106.5203  2s  -2028.5866  2p  -1802.2761  3s   -302.4475  3p   -228.5823
       3d   -106.0029
  55-  1s -15106.5223  2s  -2028.5887  2p  -1802.2781  3s   -302.4497  3p   -228.5845
       3d   -106.0052
  56-  1s -15106.5279  2s  -2028.5944  2p  -1802.2838  3s   -302.4557  3p   -228.5905
       3d   -106.0112
  57-  1s -85808.3155  2s -15316.6238  2p -13180.5461  3s  -3671.6286  3p  -3055.2100
       3d  -2418.6999  4s   -826.8091  4p   -623.6849  4d   -385.4179  4f   -121.6474
       5p    -75.2826
  58-  1s -85808.4086  2s -15316.7160  2p -13180.6383  3s  -3671.7202  3p  -3055.3016
       3d  -2418.7915  4s   -826.8999  4p   -623.7756  4d   -385.5085  4f   -121.7378
       5p    -75.3717
  59-  1s -85808.3385  2s -15316.6467  2p -13180.5690  3s  -3671.6514  3p  -3055.2328
       3d  -2418.7227  4s   -826.8318  4p   -623.7075  4d   -385.4405  4f   -121.6700
       5p    -75.3049
  60-  1s -85808.3736  2s -15316.6812  2p -13180.6035  3s  -3671.6856  3p  -3055.2670
       3d  -2418.7568  4s   -826.8654  4p   -623.7411  4d   -385.4740  4f   -121.7034
       5p    -75.3375
```

The ground state in LAK+U, on a 3×2×2 mesh, where the highest filled level is at 3.3528 and the lowest empty one at 5.5870 eV. Its core levels, by atom, are:

```
       N       E                     dE             d eps       ncg     rms          rms(c)
DAV:  22     0.170175700782E+03    0.19464E-05   -0.10426E-04 11355   0.542E-02
   1 F= 0.17017570E+03 E0= 0.17017570E+03  d E =-.691638E-17  mag=    36.0000

the core state eigenenergies are
   1-  1s  -2780.4291  2s   -256.3218  2p   -195.0602
   2-  1s  -2780.4128  2s   -256.3065  2p   -195.0449
   3-  1s  -2780.4054  2s   -256.2995  2p   -195.0378
   4-  1s  -2780.4304  2s   -256.3207  2p   -195.0593
   5-  1s  -2780.4016  2s   -256.2924  2p   -195.0309
   6-  1s  -2780.4195  2s   -256.3119  2p   -195.0504
   7-  1s  -2780.3968  2s   -256.2885  2p   -195.0270
   8-  1s  -2780.4119  2s   -256.3054  2p   -195.0438
   9-  1s  -2780.3789  2s   -256.2733  2p   -195.0116
  10-  1s  -2780.3748  2s   -256.2686  2p   -195.0070
  11-  1s  -2780.4163  2s   -256.3088  2p   -195.0472
  12-  1s  -2780.3971  2s   -256.2888  2p   -195.0273
  13-  1s  -2780.4195  2s   -256.3125  2p   -195.0509
  14-  1s  -2780.3953  2s   -256.2896  2p   -195.0279
  15-  1s  -2780.3939  2s   -256.2860  2p   -195.0244
  16-  1s  -2780.3974  2s   -256.2908  2p   -195.0292
  17-  1s  -2780.3953  2s   -256.2927  2p   -195.0308
  18-  1s  -2780.3901  2s   -256.2861  2p   -195.0243
  19-  1s  -2780.4013  2s   -256.2957  2p   -195.0340
  20-  1s  -2780.3849  2s   -256.2782  2p   -195.0166
  21-  1s  -2780.3991  2s   -256.2939  2p   -195.0321
  22-  1s  -2780.3840  2s   -256.2812  2p   -195.0193
  23-  1s  -2780.3801  2s   -256.2751  2p   -195.0134
  24-  1s  -2780.3781  2s   -256.2717  2p   -195.0101
  25-  1s  -2780.3968  2s   -256.2879  2p   -195.0265
  26-  1s  -2780.3854  2s   -256.2782  2p   -195.0166
  27-  1s  -2780.3907  2s   -256.2837  2p   -195.0221
  28-  1s  -2780.4136  2s   -256.3073  2p   -195.0457
  29-  1s  -2780.4253  2s   -256.3181  2p   -195.0565
  30-  1s  -2780.3969  2s   -256.2937  2p   -195.0318
  31-  1s  -2780.3799  2s   -256.2803  2p   -195.0181
  32-  1s  -2780.4054  2s   -256.2994  2p   -195.0377
  33-  1s  -2780.4273  2s   -256.3201  2p   -195.0585
  34-  1s  -2780.4018  2s   -256.2984  2p   -195.0365
  35-  1s  -2780.4119  2s   -256.3067  2p   -195.0450
  36-  1s  -2780.4224  2s   -256.3163  2p   -195.0546
  37-  1s  -3558.6019  2s   -360.0446  2p   -287.0425
  38-  1s  -3558.7109  2s   -360.1511  2p   -287.1493
  39-  1s  -3558.5992  2s   -360.0419  2p   -287.0399
  40-  1s  -3558.6181  2s   -360.0601  2p   -287.0582
  41-  1s  -5410.5289  2s   -611.0174  2p   -512.6495
  42-  1s  -5410.5072  2s   -610.9957  2p   -512.6278
  43-  1s  -5410.5297  2s   -611.0177  2p   -512.6498
  44-  1s  -5410.5334  2s   -611.0194  2p   -512.6517
  45-  1s  -5410.5126  2s   -611.0021  2p   -512.6341
  46-  1s  -5410.5051  2s   -610.9936  2p   -512.6257
  47-  1s  -5410.5129  2s   -611.0025  2p   -512.6345
  48-  1s  -5410.5059  2s   -610.9950  2p   -512.6271
  49-  1s  -5410.5398  2s   -611.0265  2p   -512.6587
  50-  1s  -5410.5281  2s   -611.0176  2p   -512.6496
  51-  1s  -5410.4969  2s   -610.9866  2p   -512.6187
  52-  1s  -5410.5123  2s   -611.0006  2p   -512.6327
  53-  1s -15122.3266  2s  -2036.7708  2p  -1811.3450  3s   -306.2174  3p   -232.1129
       3d   -108.9740
  54-  1s -15122.4344  2s  -2036.8757  2p  -1811.4503  3s   -306.3166  3p   -232.2120
       3d   -109.0730
  55-  1s -15122.4329  2s  -2036.8743  2p  -1811.4489  3s   -306.3153  3p   -232.2107
       3d   -109.0717
  56-  1s -15122.4355  2s  -2036.8772  2p  -1811.4517  3s   -306.3187  3p   -232.2140
       3d   -109.0751
  57-  1s -85843.1613  2s -15338.8542  2p -13205.1062  3s  -3681.6792  3p  -3065.8697
       3d  -2430.6897  4s   -831.5845  4p   -628.3990  4d   -390.2034  4f   -125.8775
       5p    -76.7008
  58-  1s -85843.2582  2s -15338.9500  2p -13205.2019  3s  -3681.7743  3p  -3065.9647
       3d  -2430.7847  4s   -831.6784  4p   -628.4928  4d   -390.2970  4f   -125.9709
       5p    -76.7918
  59-  1s -85843.1832  2s -15338.8760  2p -13205.1279  3s  -3681.7009  3p  -3065.8913
       3d  -2430.7113  4s   -831.6059  4p   -628.4204  4d   -390.2247  4f   -125.8988
       5p    -76.7216
  60-  1s -85843.2255  2s -15338.9175  2p -13205.1695  3s  -3681.7419  3p  -3065.9323
       3d  -2430.7523  4s   -831.6462  4p   -628.4606  4d   -390.2648  4f   -125.9388
       5p    -76.7599
```

A level's depth is the highest filled level less its own energy:

| Site | Shell | Depth in r²SCAN (eV) | Depth in LAK (eV) |
| --- | --- | --- | --- |
| Cl1 | 2p | 196.012 | 198.413 |
| Cl2 | 2p | 195.997 | 198.398 |
| Cl3 | 2p | 195.976 | 198.391 |
| Cl4 | 2p | 196.008 | 198.412 |
| Cl5 | 2p | 195.970 | 198.384 |
| Cl6 | 2p | 196.002 | 198.403 |
| Cl7 | 2p | 195.969 | 198.380 |
| Cl8 | 2p | 195.985 | 198.397 |
| Cl9 | 2p | 195.947 | 198.364 |
| Cl10 | 2p | 195.936 | 198.360 |
| Cl11 | 2p | 195.990 | 198.400 |
| Cl12 | 2p | 195.957 | 198.380 |
| Cl13 | 2p | 195.994 | 198.404 |
| Cl14 | 2p | 195.968 | 198.381 |
| Cl15 | 2p | 195.954 | 198.377 |
| Cl16 | 2p | 195.972 | 198.382 |
| Cl17 | 2p | 195.964 | 198.384 |
| Cl18 | 2p | 195.956 | 198.377 |
| Cl19 | 2p | 195.981 | 198.387 |
| Cl20 | 2p | 195.950 | 198.369 |
| Cl21 | 2p | 195.971 | 198.385 |
| Cl22 | 2p | 195.964 | 198.372 |
| Cl23 | 2p | 195.952 | 198.366 |
| Cl24 | 2p | 195.940 | 198.363 |
| Cl25 | 2p | 195.967 | 198.379 |
| Cl26 | 2p | 195.952 | 198.369 |
| Cl27 | 2p | 195.963 | 198.375 |
| Cl28 | 2p | 195.990 | 198.399 |
| Cl29 | 2p | 196.010 | 198.409 |
| Cl30 | 2p | 195.973 | 198.385 |
| Cl31 | 2p | 195.962 | 198.371 |
| Cl32 | 2p | 195.992 | 198.391 |
| Cl33 | 2p | 196.008 | 198.411 |
| Cl34 | 2p | 195.986 | 198.389 |
| Cl35 | 2p | 195.987 | 198.398 |
| Cl36 | 2p | 196.004 | 198.407 |
| K1 | 2p | 287.452 | 290.395 |
| K2 | 2p | 287.564 | 290.502 |
| K3 | 2p | 287.448 | 290.393 |
| K4 | 2p | 287.474 | 290.411 |
| V1 | 2p | 511.731 | 516.002 |
| V2 | 2p | 511.707 | 515.981 |
| V3 | 2p | 511.731 | 516.003 |
| V4 | 2p | 511.727 | 516.005 |
| V5 | 2p | 511.714 | 515.987 |
| V6 | 2p | 511.703 | 515.979 |
| V7 | 2p | 511.714 | 515.987 |
| V8 | 2p | 511.706 | 515.980 |
| V9 | 2p | 511.740 | 516.011 |
| V10 | 2p | 511.730 | 516.002 |
| V11 | 2p | 511.699 | 515.971 |
| V12 | 2p | 511.713 | 515.986 |
| Rb1 | 3d | 109.355 | 112.327 |
| Rb2 | 3d | 109.445 | 112.426 |
| Rb3 | 3d | 109.447 | 112.425 |
| Rb4 | 3d | 109.453 | 112.428 |
| Tl1 | 4f | 125.089 | 129.230 |
| Tl2 | 4f | 125.180 | 129.324 |
| Tl3 | 4f | 125.112 | 129.252 |
| Tl4 | 4f | 125.145 | 129.292 |

Its holes are made in a supercell of 60 atoms, in which a hole's images lie at least 9.3 Å away. The electron leaves the cell, whose charge a uniform background cancels.

The charge's images are screened by the electrons' permittivity, which r²SCAN gives, for independent particles and at zero frequency, as:

```
  frequency dependent      REAL DIELECTRIC FUNCTION (independent particle, no local field effects) density-density
     E(ev)        X           Y           Z
  ------------------------------------------------
    0.000000    3.438188    3.405124    3.446910
```

Only the diagonal is shown and used.

With it, Ewald's sum for a point charge in this supercell gives 0.506 eV, which the images have taken off the hole's energy and is added back.

A hole in Cl1's 2p shell, on a 3×2×2 mesh, with a net moment of 36 μB before it. The net moment is held, since making a hole flips no spin. The settings with the hole are below, and then the last cycles without it and with it.

```
ENCUT = 450
LREAL = Auto
NBANDS = 265
ISMEAR = 0
SIGMA = 0.03
ISPIN = 2
LDAU = True
LDAUL = -1 -1 -1 2 -1 -1
LDAUU = 0.0 0.0 0.0 1.0 0.0 0.0
METAGGA = R2SCAN
ICORELEVEL = 2
CLNT = 1
CLN = 2
CLL = 1
CLZ = 1
NELECT = 476.0
NUPDOWN = 36

       N       E                     dE             d eps       ncg     rms          rms(c)
DAV:  25    -0.805135728602E+03   -0.64281E-04   -0.54559E-04  6592   0.924E-02    0.962E-03
DAV:  26    -0.805135759768E+03   -0.31166E-04   -0.28148E-04  6192   0.736E-02
   1 F= -.80513576E+03 E0= -.80513576E+03  d E =-.160226E-29  mag=    35.9994
the core state eigenenergies are
   1-  1s  -2776.1990  2s   -254.2442  2p   -193.1325

       N       E                     dE             d eps       ncg     rms          rms(c)
DAV:  17    -0.892539615077E+03    0.21464E-04   -0.21682E-03 12976   0.179E-01    0.639E-02
DAV:  18    -0.892539629422E+03   -0.14345E-04   -0.17342E-04  7160   0.105E-01
   1 F= -.89253963E+03 E0= -.89253963E+03  d E =-.490551E-14  mag=    36.0000
```

VASP's list of core levels for the supercell without the hole has it at -193.1325 eV. So the hole adds (-892.540) − (-805.136) + (-193.132) + 0.506 = -280.030 eV to the level's depth.

A hole in Cl10's 2p shell, on a 3×2×2 mesh, with a net moment of 36 μB before it. The net moment is held, since making a hole flips no spin. The settings with the hole are below, and then the last cycles without it and with it.

```
ENCUT = 450
LREAL = Auto
NBANDS = 265
ISMEAR = 0
SIGMA = 0.03
ISPIN = 2
LDAU = True
LDAUL = -1 -1 -1 2 -1 -1
LDAUU = 0.0 0.0 0.0 1.0 0.0 0.0
METAGGA = R2SCAN
ICORELEVEL = 2
CLNT = 1
CLN = 2
CLL = 1
CLZ = 1
NELECT = 476.0
NUPDOWN = 36

       N       E                     dE             d eps       ncg     rms          rms(c)
DAV:  25    -0.805136236084E+03   -0.63796E-04   -0.54847E-04  6568   0.934E-02    0.891E-03
DAV:  26    -0.805136268507E+03   -0.32423E-04   -0.29474E-04  6456   0.749E-02
   1 F= -.80513627E+03 E0= -.80513627E+03  d E =-.179385E-31  mag=    36.0006
the core state eigenenergies are
   1-  1s  -2776.1093  2s   -254.1623  2p   -193.0499

       N       E                     dE             d eps       ncg     rms          rms(c)
DAV:  17    -0.892479597962E+03   -0.17002E-04   -0.11561E-03 10968   0.130E-01    0.400E-02
DAV:  18    -0.892479613885E+03   -0.15924E-04   -0.93298E-05  5912   0.944E-02
   1 F= -.89247961E+03 E0= -.89247961E+03  d E =-.258147E-47  mag=    36.0000
```

VASP's list of core levels for the supercell without the hole has it at -193.0499 eV. So the hole adds (-892.480) − (-805.136) + (-193.050) + 0.506 = -279.887 eV to the level's depth.

A hole in Cl11's 2p shell, on a 3×2×2 mesh, with a net moment of 36 μB before it. The net moment is held, since making a hole flips no spin. The settings with the hole are below, and then the last cycles without it and with it.

```
ENCUT = 450
LREAL = Auto
NBANDS = 265
ISMEAR = 0
SIGMA = 0.03
ISPIN = 2
LDAU = True
LDAUL = -1 -1 -1 2 -1 -1
LDAUU = 0.0 0.0 0.0 1.0 0.0 0.0
METAGGA = R2SCAN
ICORELEVEL = 2
CLNT = 1
CLN = 2
CLL = 1
CLZ = 1
NELECT = 476.0
NUPDOWN = 36

       N       E                     dE             d eps       ncg     rms          rms(c)
DAV:  25    -0.805135953958E+03   -0.69332E-04   -0.63470E-04  6720   0.988E-02    0.847E-03
DAV:  26    -0.805135987991E+03   -0.34033E-04   -0.31288E-04  6512   0.790E-02
   1 F= -.80513599E+03 E0= -.80513599E+03  d E =-.618262E-31  mag=    35.9999
the core state eigenenergies are
   1-  1s  -2776.1722  2s   -254.2208  2p   -193.1088

       N       E                     dE             d eps       ncg     rms          rms(c)
DAV:  15    -0.892481899743E+03   -0.11833E-03   -0.18371E-03 13960   0.157E-01    0.130E-01
DAV:  16    -0.892481845776E+03    0.53967E-04   -0.13423E-04  6296   0.896E-02
   1 F= -.89248185E+03 E0= -.89248185E+03  d E =-.336419E-15  mag=    36.0000
```

VASP's list of core levels for the supercell without the hole has it at -193.1088 eV. So the hole adds (-892.482) − (-805.136) + (-193.109) + 0.506 = -279.949 eV to the level's depth.

A hole in Cl17's 2p shell, on a 3×2×2 mesh, with a net moment of 36 μB before it. The net moment is held, since making a hole flips no spin. The settings with the hole are below, and then the last cycles without it and with it.

```
ENCUT = 450
LREAL = Auto
NBANDS = 265
ISMEAR = 0
SIGMA = 0.03
ISPIN = 2
LDAU = True
LDAUL = -1 -1 -1 2 -1 -1
LDAUU = 0.0 0.0 0.0 1.0 0.0 0.0
METAGGA = R2SCAN
ICORELEVEL = 2
CLNT = 1
CLN = 2
CLL = 1
CLZ = 1
NELECT = 476.0
NUPDOWN = 36

       N       E                     dE             d eps       ncg     rms          rms(c)
DAV:  25    -0.805136592940E+03   -0.73419E-04   -0.71001E-04  7088   0.975E-02    0.101E-02
DAV:  26    -0.805136631857E+03   -0.38917E-04   -0.33686E-04  6568   0.774E-02
   1 F= -.80513663E+03 E0= -.80513663E+03  d E =-.712333E-31  mag=    35.9991
the core state eigenenergies are
   1-  1s  -2776.1343  2s   -254.1913  2p   -193.0785

       N       E                     dE             d eps       ncg     rms          rms(c)
DAV:  15    -0.892449157821E+03   -0.78576E-04   -0.12807E-03 12120   0.154E-01    0.106E-01
DAV:  16    -0.892449142544E+03    0.15276E-04   -0.75908E-05  5736   0.836E-02
   1 F= -.89244914E+03 E0= -.89244914E+03  d E =-.154255E-16  mag=    36.0000
```

VASP's list of core levels for the supercell without the hole has it at -193.0785 eV. So the hole adds (-892.449) − (-805.137) + (-193.078) + 0.506 = -279.885 eV to the level's depth.

A hole in Cl21's 2p shell, on a 3×2×2 mesh, with a net moment of 36 μB before it. The net moment is held, since making a hole flips no spin. The settings with the hole are below, and then the last cycles without it and with it.

```
ENCUT = 450
LREAL = Auto
NBANDS = 265
ISMEAR = 0
SIGMA = 0.03
ISPIN = 2
LDAU = True
LDAUL = -1 -1 -1 2 -1 -1
LDAUU = 0.0 0.0 0.0 1.0 0.0 0.0
METAGGA = R2SCAN
ICORELEVEL = 2
CLNT = 1
CLN = 2
CLL = 1
CLZ = 1
NELECT = 476.0
NUPDOWN = 36

       N       E                     dE             d eps       ncg     rms          rms(c)
DAV:  25    -0.805136256721E+03   -0.64621E-04   -0.52964E-04  6584   0.941E-02    0.978E-03
DAV:  26    -0.805136286907E+03   -0.30185E-04   -0.26766E-04  6152   0.693E-02
   1 F= -.80513629E+03 E0= -.80513629E+03  d E =-.191512E-31  mag=    36.0002
the core state eigenenergies are
   1-  1s  -2776.1456  2s   -254.1963  2p   -193.0841

       N       E                     dE             d eps       ncg     rms          rms(c)
DAV:  16    -0.892495066006E+03    0.67802E-04   -0.44813E-04  8912   0.132E-01    0.901E-02
DAV:  17    -0.892495067518E+03   -0.15127E-05   -0.57225E-04  8440   0.107E-01
   1 F= -.89249507E+03 E0= -.89249507E+03  d E =-.306389E-47  mag=    36.0000
```

VASP's list of core levels for the supercell without the hole has it at -193.0841 eV. So the hole adds (-892.495) − (-805.136) + (-193.084) + 0.506 = -279.937 eV to the level's depth.

A hole in K2's 2p shell, on a 3×2×2 mesh, with a net moment of 36 μB before it. The net moment is held, since making a hole flips no spin. The settings with the hole are below, and then the last cycles without it and with it.

```
ENCUT = 450
LREAL = Auto
NBANDS = 266
ISMEAR = 0
SIGMA = 0.03
ISPIN = 2
LDAU = True
LDAUL = -1 -1 -1 2 -1 -1
LDAUU = 0.0 0.0 0.0 1.0 0.0 0.0
NELECT = 478.0
METAGGA = R2SCAN
ICORELEVEL = 2
CLNT = 2
CLN = 2
CLL = 1
CLZ = 1
NUPDOWN = 36

       N       E                     dE             d eps       ncg     rms          rms(c)
DAV:  29    -0.807626353507E+03   -0.99617E-04   -0.10367E-03  6896   0.922E-02    0.827E-03
DAV:  30    -0.807626413323E+03   -0.59816E-04   -0.59369E-04  6652   0.918E-02
   1 F= -.80762641E+03 E0= -.80762641E+03  d E =-.987482E-27  mag=    36.0000
the core state eigenenergies are
  37-  1s  -3553.1171  2s   -357.6108  2p   -284.5659

       N       E                     dE             d eps       ncg     rms          rms(c)
DAV:  14    -0.945928247479E+03   -0.64512E-04   -0.60601E-04  8032   0.903E-02    0.756E-02
DAV:  15    -0.945928261548E+03   -0.14069E-04   -0.27655E-04  6496   0.106E-01
   1 F= -.94592826E+03 E0= -.94592826E+03  d E =-.164190E-14  mag=    36.0000
```

VASP's list of core levels for the supercell without the hole has it at -284.5659 eV. So the hole adds (-945.928) − (-807.626) + (-284.566) + 0.506 = -422.362 eV to the level's depth.

A hole in K4's 2p shell, on a 3×2×2 mesh, with a net moment of 36 μB before it. The net moment is held, since making a hole flips no spin. The settings with the hole are below, and then the last cycles without it and with it.

```
ENCUT = 450
LREAL = Auto
NBANDS = 266
ISMEAR = 0
SIGMA = 0.03
ISPIN = 2
LDAU = True
LDAUL = -1 -1 -1 2 -1 -1
LDAUU = 0.0 0.0 0.0 1.0 0.0 0.0
NELECT = 478.0
METAGGA = R2SCAN
ICORELEVEL = 2
CLNT = 2
CLN = 2
CLL = 1
CLZ = 1
NUPDOWN = 36

       N       E                     dE             d eps       ncg     rms          rms(c)
DAV:  29    -0.807629846143E+03   -0.95856E-04   -0.10875E-03  6896   0.960E-02    0.706E-03
DAV:  30    -0.807629891072E+03   -0.44929E-04   -0.53126E-04  6640   0.905E-02
   1 F= -.80762989E+03 E0= -.80762989E+03  d E =-.388327E-34  mag=    35.9999
the core state eigenenergies are
  37-  1s  -3553.0301  2s   -357.5261  2p   -284.4809

       N       E                     dE             d eps       ncg     rms          rms(c)
DAV:  16    -0.946049637923E+03    0.37778E-05   -0.75714E-04  7352   0.106E-01    0.484E-02
DAV:  17    -0.946049675007E+03   -0.37084E-04   -0.41449E-04  6760   0.106E-01
   1 F= -.94604968E+03 E0= -.94604968E+03  d E =-.325304E-13  mag=    36.0000
```

VASP's list of core levels for the supercell without the hole has it at -284.4809 eV. So the hole adds (-946.050) − (-807.630) + (-284.481) + 0.506 = -422.395 eV to the level's depth.

A hole in V3's 2p shell, on a 3×2×2 mesh, with a net moment of 36 μB before it. The atom's own moment goes from 2.48 to 3.53 μB. The net moment is held, since making a hole flips no spin. The hole pulls an empty level down to the valence top or below it, and the gap, which is negative if an empty level of one spin lies under a filled one of the other, goes from 1.98 to 0.01 eV. Electrons flow into that level, and the charge may spread. The settings with the hole are below, and then the last cycles without it and with it.

```
ENCUT = 450
LREAL = Auto
NBANDS = 265
ISMEAR = 0
SIGMA = 0.1
ISPIN = 2
LDAU = True
LDAUL = -1 -1 2 2 -1 -1
LDAUU = 0.0 0.0 1.0 1.0 0.0 0.0
METAGGA = R2SCAN
ICORELEVEL = 2
CLNT = 3
CLN = 2
CLL = 1
CLZ = 1
NELECT = 476.0
NUPDOWN = 36

       N       E                     dE             d eps       ncg     rms          rms(c)
DAV:  25    -0.805138004186E+03   -0.72146E-04   -0.68216E-04  7040   0.933E-02    0.117E-02
DAV:  26    -0.805138044194E+03   -0.40008E-04   -0.34688E-04  6560   0.720E-02
   1 F= -.80513804E+03 E0= -.80513804E+03  d E =-.425681E-11  mag=    36.0001
the core state eigenenergies are
  41-  1s  -5402.4441  2s   -607.5725  2p   -508.8066

       N       E                     dE             d eps       ncg     rms          rms(c)
DAV:  38    -0.109633859068E+04   -0.32316E-03   -0.22117E-04  6792   0.969E-02    0.785E-02
DAV:  39    -0.109633858467E+04    0.60181E-05   -0.19330E-04  6104   0.842E-02
   1 F= -.10963386E+04 E0= -.10962848E+04  d E =-.107528E+00  mag=    36.0000
```

VASP's list of core levels for the supercell without the hole has it at -508.8066 eV. So the hole adds (-1096.285) − (-805.138) + (-508.807) + 0.506 = -799.447 eV to the level's depth.

A hole in V5's 2p shell, on a 3×2×2 mesh, with a net moment of 36 μB before it. The atom's own moment goes from 2.48 to 3.52 μB. The net moment is held, since making a hole flips no spin. The hole pulls an empty level down to the valence top or below it, and the gap, which is negative if an empty level of one spin lies under a filled one of the other, goes from 1.98 to 0.01 eV. Electrons flow into that level, and the charge may spread. The settings with the hole are below, and then the last cycles without it and with it.

```
ENCUT = 450
LREAL = Auto
NBANDS = 265
ISMEAR = 0
SIGMA = 0.1
ISPIN = 2
LDAU = True
LDAUL = -1 -1 2 2 -1 -1
LDAUU = 0.0 0.0 1.0 1.0 0.0 0.0
METAGGA = R2SCAN
ICORELEVEL = 2
CLNT = 3
CLN = 2
CLL = 1
CLZ = 1
NELECT = 476.0
NUPDOWN = 36

       N       E                     dE             d eps       ncg     rms          rms(c)
DAV:  25    -0.805138004186E+03   -0.72145E-04   -0.68216E-04  7040   0.933E-02    0.117E-02
DAV:  26    -0.805138044194E+03   -0.40008E-04   -0.34688E-04  6560   0.720E-02
   1 F= -.80513804E+03 E0= -.80513804E+03  d E =-.425681E-11  mag=    36.0001
the core state eigenenergies are
  41-  1s  -5402.4230  2s   -607.5523  2p   -508.7863

       N       E                     dE             d eps       ncg     rms          rms(c)
DAV:  37    -0.109650736233E+04   -0.33456E-04   -0.60982E-04  9246   0.115E-01    0.278E-01
DAV:  38    -0.109650739710E+04   -0.34771E-04   -0.84771E-05  6440   0.779E-02
   1 F= -.10965074E+04 E0= -.10964790E+04  d E =-.568229E-01  mag=    36.0000
```

VASP's list of core levels for the supercell without the hole has it at -508.7863 eV. So the hole adds (-1096.479) − (-805.138) + (-508.786) + 0.506 = -799.621 eV to the level's depth.

A hole in V9's 2p shell, on a 3×2×2 mesh, with a net moment of 36 μB before it. The atom's own moment goes from 2.48 to 3.53 μB. The net moment is held, since making a hole flips no spin. The hole pulls an empty level down to the valence top or below it, and the gap, which is negative if an empty level of one spin lies under a filled one of the other, goes from 1.98 to 0.01 eV. Electrons flow into that level, and the charge may spread. The settings with the hole are below, and then the last cycles without it and with it.

```
ENCUT = 450
LREAL = Auto
NBANDS = 265
ISMEAR = 0
SIGMA = 0.1
ISPIN = 2
LDAU = True
LDAUL = -1 -1 2 2 -1 -1
LDAUU = 0.0 0.0 1.0 1.0 0.0 0.0
METAGGA = R2SCAN
ICORELEVEL = 2
CLNT = 3
CLN = 2
CLL = 1
CLZ = 1
NELECT = 476.0
NUPDOWN = 36

       N       E                     dE             d eps       ncg     rms          rms(c)
DAV:  25    -0.805138004197E+03   -0.72145E-04   -0.68217E-04  7040   0.933E-02    0.117E-02
DAV:  26    -0.805138044205E+03   -0.40008E-04   -0.34688E-04  6560   0.720E-02
   1 F= -.80513804E+03 E0= -.80513804E+03  d E =-.425681E-11  mag=    36.0001
the core state eigenenergies are
  41-  1s  -5402.4555  2s   -607.5817  2p   -508.8159

       N       E                     dE             d eps       ncg     rms          rms(c)
DAV:  29    -0.109635105973E+04    0.25993E-03   -0.62692E-04  8192   0.124E-01    0.255E-01
DAV:  30    -0.109635111425E+04   -0.54528E-04   -0.26119E-04  7384   0.110E-01
   1 F= -.10963511E+04 E0= -.10962976E+04  d E =-.107023E+00  mag=    36.0000
```

VASP's list of core levels for the supercell without the hole has it at -508.8159 eV. So the hole adds (-1096.298) − (-805.138) + (-508.816) + 0.506 = -799.469 eV to the level's depth.

A hole in V11's 2p shell, on a 3×2×2 mesh, with a net moment of 36 μB before it. The atom's own moment goes from 2.48 to 3.52 μB. The net moment is held, since making a hole flips no spin. The hole pulls an empty level down to the valence top or below it, and the gap, which is negative if an empty level of one spin lies under a filled one of the other, goes from 1.98 to 0.02 eV. Electrons flow into that level, and the charge may spread. The settings with the hole are below, and then the last cycles without it and with it.

```
ENCUT = 450
LREAL = Auto
NBANDS = 265
ISMEAR = 0
SIGMA = 0.1
ISPIN = 2
LDAU = True
LDAUL = -1 -1 2 2 -1 -1
LDAUU = 0.0 0.0 1.0 1.0 0.0 0.0
METAGGA = R2SCAN
ICORELEVEL = 2
CLNT = 3
CLN = 2
CLL = 1
CLZ = 1
NELECT = 476.0
NUPDOWN = 36

       N       E                     dE             d eps       ncg     rms          rms(c)
DAV:  25    -0.805138004186E+03   -0.72145E-04   -0.68216E-04  7040   0.933E-02    0.117E-02
DAV:  26    -0.805138044194E+03   -0.40008E-04   -0.34688E-04  6560   0.720E-02
   1 F= -.80513804E+03 E0= -.80513804E+03  d E =-.425681E-11  mag=    36.0001
the core state eigenenergies are
  41-  1s  -5402.4075  2s   -607.5379  2p   -508.7718

       N       E                     dE             d eps       ncg     rms          rms(c)
DAV:  39    -0.109633451661E+04   -0.67793E-04   -0.14723E-04  6360   0.944E-02    0.847E-02
DAV:  40    -0.109633449023E+04    0.26380E-04   -0.95268E-05  5912   0.718E-02
   1 F= -.10963345E+04 E0= -.10962813E+04  d E =-.106388E+00  mag=    36.0000
```

VASP's list of core levels for the supercell without the hole has it at -508.7718 eV. So the hole adds (-1096.281) − (-805.138) + (-508.772) + 0.506 = -799.409 eV to the level's depth.

A hole in Rb1's 3d shell, on a 3×2×2 mesh, with a net moment of 36 μB before it. The net moment is held, since making a hole flips no spin. The settings with the hole are below, and then the last cycles without it and with it.

```
ENCUT = 450
LREAL = Auto
NBANDS = 266
ISMEAR = 0
SIGMA = 0.03
ISPIN = 2
LDAU = True
LDAUL = -1 -1 2 -1 -1 -1
LDAUU = 0.0 0.0 1.0 0.0 0.0 0.0
NELECT = 478.0
METAGGA = R2SCAN
ICORELEVEL = 2
CLNT = 4
CLN = 3
CLL = 2
CLZ = 1
NUPDOWN = 36

       N       E                     dE             d eps       ncg     rms          rms(c)
DAV:  26    -0.807424164038E+03   -0.62876E-04   -0.59831E-04  6656   0.992E-02    0.457E-02
DAV:  27    -0.807424198222E+03   -0.34184E-04   -0.31639E-04  6536   0.844E-02
   1 F= -.80742420E+03 E0= -.80742420E+03  d E =-.791338E-23  mag=    35.9992
the core state eigenenergies are
  53-  1s -15106.8850  2s  -2028.9532  2p  -1802.6424  3s   -302.8179  3p   -228.9527
       3d   -106.3734

       N       E                     dE             d eps       ncg     rms          rms(c)
DAV:  18    -0.911312176413E+03    0.55845E-04   -0.91446E-04 10832   0.121E-01    0.156E-01
DAV:  19    -0.911312183606E+03   -0.71923E-05   -0.17539E-04  6616   0.103E-01
   1 F= -.91131218E+03 E0= -.91131218E+03  d E =-.860205E-12  mag=    36.0000
```

VASP's list of core levels for the supercell without the hole has it at -106.3734 eV. So the hole adds (-911.312) − (-807.424) + (-106.373) + 0.506 = -209.755 eV to the level's depth.

A hole in Rb3's 3d shell, on a 3×2×2 mesh, with a net moment of 36 μB before it. The net moment is held, since making a hole flips no spin. The settings with the hole are below, and then the last cycles without it and with it.

```
ENCUT = 450
LREAL = Auto
NBANDS = 266
ISMEAR = 0
SIGMA = 0.03
ISPIN = 2
LDAU = True
LDAUL = -1 -1 2 -1 -1 -1
LDAUU = 0.0 0.0 1.0 0.0 0.0 0.0
NELECT = 478.0
METAGGA = R2SCAN
ICORELEVEL = 2
CLNT = 4
CLN = 3
CLL = 2
CLZ = 1
NUPDOWN = 36

       N       E                     dE             d eps       ncg     rms          rms(c)
DAV:  25    -0.807418655652E+03   -0.13296E-03   -0.12637E-03  7536   0.106E-01    0.486E-02
DAV:  26    -0.807418714575E+03   -0.58923E-04   -0.51587E-04  6536   0.935E-02
   1 F= -.80741871E+03 E0= -.80741871E+03  d E =-.450030E-23  mag=    36.0015
the core state eigenenergies are
  53-  1s -15106.9840  2s  -2029.0502  2p  -1802.7397  3s   -302.9110  3p   -229.0457
       3d   -106.4663

       N       E                     dE             d eps       ncg     rms          rms(c)
DAV:  18    -0.911185707484E+03   -0.78708E-04   -0.13545E-03 11720   0.133E-01    0.330E-01
DAV:  19    -0.911185691663E+03    0.15821E-04   -0.20234E-04  6224   0.867E-02
   1 F= -.91118569E+03 E0= -.91118569E+03  d E =-.850454E-46  mag=    36.0000
```

VASP's list of core levels for the supercell without the hole has it at -106.4663 eV. So the hole adds (-911.186) − (-807.419) + (-106.466) + 0.506 = -209.727 eV to the level's depth.

A hole in Tl3's 4f shell, on a 3×2×2 mesh, with a net moment of 36 μB before it. The net moment is held, since making a hole flips no spin. The hole pulls an empty level down to the valence top or below it, and the gap, which is negative if an empty level of one spin lies under a filled one of the other, goes from 1.98 to 0.07 eV. Electrons flow into that level, and the charge may spread. The settings with the hole are below, and then the last cycles without it and with it.

```
ENCUT = 450
LREAL = Auto
NBANDS = 271
ISMEAR = 0
SIGMA = 0.03
ISPIN = 2
LDAU = True
LDAUL = -1 -1 2 -1 -1 -1
LDAUU = 0.0 0.0 1.0 0.0 0.0 0.0
NELECT = 488.0
METAGGA = R2SCAN
ICORELEVEL = 2
CLNT = 5
CLN = 4
CLL = 3
CLZ = 1
NUPDOWN = 36

       N       E                     dE             d eps       ncg     rms          rms(c)
DAV:  29    -0.804974868217E+03   -0.68458E-04   -0.58471E-04  6608   0.749E-02    0.138E-02
DAV:  30    -0.804974903906E+03   -0.35690E-04   -0.34478E-04  6472   0.693E-02
   1 F= -.80497490E+03 E0= -.80497490E+03  d E =-.255318-103  mag=    35.9995
the core state eigenenergies are
  57-  1s -85808.9045  2s -15317.2154  2p -13181.1375  3s  -3672.2240  3p  -3055.8054
       3d  -2419.2948  4s   -827.4102  4p   -624.2866  4d   -386.0201  4f   -122.2501
       5p    -75.8932

       N       E                     dE             d eps       ncg     rms          rms(c)
DAV:  16    -0.105076305663E+04   -0.61815E-04   -0.48477E-04  7592   0.104E-01    0.448E-02
DAV:  17    -0.105076308490E+04   -0.28267E-04   -0.43575E-04  7784   0.108E-01
   1 F= -.10507631E+04 E0= -.10507621E+04  d E =-.191470E-02  mag=    36.0000
```

VASP's list of core levels for the supercell without the hole has it at -122.2501 eV. So the hole adds (-1050.762) − (-804.975) + (-122.250) + 0.506 = -367.531 eV to the level's depth.

| Site | Depth (eV) | Hole taken from | What it adds (eV) | Sum (eV) |
| --- | --- | --- | --- | --- |
| Cl1 | 196.012 | Cl1 | -280.030 | -84.019 |
| Cl2 | 195.997 | Cl11 | -279.949 | -83.952 |
| Cl3 | 195.976 | Cl1 | -280.030 | -84.055 |
| Cl4 | 196.008 | Cl11 | -279.949 | -83.941 |
| Cl5 | 195.970 | Cl21 | -279.937 | -83.967 |
| Cl6 | 196.002 | Cl11 | -279.949 | -83.947 |
| Cl7 | 195.969 | Cl11 | -279.949 | -83.980 |
| Cl8 | 195.985 | Cl21 | -279.937 | -83.952 |
| Cl9 | 195.947 | Cl10 | -279.887 | -83.940 |
| Cl10 | 195.936 | Cl10 | -279.887 | -83.951 |
| Cl11 | 195.990 | Cl11 | -279.949 | -83.958 |
| Cl12 | 195.957 | Cl10 | -279.887 | -83.930 |
| Cl13 | 195.994 | Cl21 | -279.937 | -83.943 |
| Cl14 | 195.968 | Cl21 | -279.937 | -83.969 |
| Cl15 | 195.954 | Cl10 | -279.887 | -83.933 |
| Cl16 | 195.972 | Cl21 | -279.937 | -83.964 |
| Cl17 | 195.964 | Cl17 | -279.885 | -83.921 |
| Cl18 | 195.956 | Cl10 | -279.887 | -83.932 |
| Cl19 | 195.981 | Cl11 | -279.949 | -83.967 |
| Cl20 | 195.950 | Cl10 | -279.887 | -83.938 |
| Cl21 | 195.971 | Cl21 | -279.937 | -83.965 |
| Cl22 | 195.964 | Cl11 | -279.949 | -83.985 |
| Cl23 | 195.952 | Cl21 | -279.937 | -83.985 |
| Cl24 | 195.940 | Cl10 | -279.887 | -83.947 |
| Cl25 | 195.967 | Cl21 | -279.937 | -83.969 |
| Cl26 | 195.952 | Cl10 | -279.887 | -83.935 |
| Cl27 | 195.963 | Cl21 | -279.937 | -83.974 |
| Cl28 | 195.990 | Cl1 | -280.030 | -84.041 |
| Cl29 | 196.010 | Cl1 | -280.030 | -84.020 |
| Cl30 | 195.973 | Cl1 | -280.030 | -84.058 |
| Cl31 | 195.962 | Cl21 | -279.937 | -83.975 |
| Cl32 | 195.992 | Cl1 | -280.030 | -84.038 |
| Cl33 | 196.008 | Cl11 | -279.949 | -83.941 |
| Cl34 | 195.986 | Cl21 | -279.937 | -83.951 |
| Cl35 | 195.987 | Cl21 | -279.937 | -83.950 |
| Cl36 | 196.004 | Cl1 | -280.030 | -84.026 |
| K1 | 287.452 | K2 | -422.362 | -134.909 |
| K2 | 287.564 | K2 | -422.362 | -134.798 |
| K3 | 287.448 | K2 | -422.362 | -134.914 |
| K4 | 287.474 | K4 | -422.395 | -134.920 |
| V1 | 511.731 | V11 | -799.409 | -287.678 |
| V2 | 511.707 | V3 | -799.447 | -287.740 |
| V3 | 511.731 | V3 | -799.447 | -287.716 |
| V4 | 511.727 | V5 | -799.621 | -287.894 |
| V5 | 511.714 | V5 | -799.621 | -287.907 |
| V6 | 511.703 | V11 | -799.409 | -287.706 |
| V7 | 511.714 | V3 | -799.447 | -287.733 |
| V8 | 511.706 | V5 | -799.621 | -287.915 |
| V9 | 511.740 | V9 | -799.469 | -287.729 |
| V10 | 511.730 | V9 | -799.469 | -287.739 |
| V11 | 511.699 | V11 | -799.409 | -287.710 |
| V12 | 511.713 | V11 | -799.409 | -287.696 |
| Rb1 | 109.355 | Rb1 | -209.755 | -100.400 |
| Rb2 | 109.445 | Rb3 | -209.727 | -100.282 |
| Rb3 | 109.447 | Rb3 | -209.727 | -100.280 |
| Rb4 | 109.453 | Rb3 | -209.727 | -100.274 |
| Tl1 | 125.089 | Tl3 | -367.531 | -242.442 |
| Tl2 | 125.180 | Tl3 | -367.531 | -242.352 |
| Tl3 | 125.112 | Tl3 | -367.531 | -242.419 |
| Tl4 | 125.145 | Tl3 | -367.531 | -242.386 |

### KVCl3, a competing phase

Within 0.02 Å its space group is Pnma, and its cell of 20 atoms has these vectors in Å, which fix x, y and z: a₁ = (0.0000, -3.7746, 0.0000); a₂ = (-8.5941, 0.0000, 0.0000); a₃ = (0.0000, 0.0000, -14.1764). Each atom's number in VASP's tables for this cell (a supercell has its own), its site and its fractional coordinates are:

(This output is printed above, under “Field gradients and hyperfine fields at the nuclei of KRbTlV3Cl9, polymorph F1”.)

(This table is printed above, under “Field gradients and hyperfine fields at the nuclei of KRbTlV3Cl9, polymorph F1”.)

The ground state in r²SCAN+U, on a 6×3×2 mesh, where the highest filled level is at 3.3978 and the lowest empty one at 6.3706 eV. Its core levels, by atom, are:

```
       N       E                     dE             d eps       ncg     rms          rms(c)
DAV:  20    -0.207754283650E+03   -0.28824E-05   -0.14828E-05  6544   0.318E-02
   1 F= -.20775428E+03 E0= -.20775428E+03  d E =-.269052E-14  mag=    11.9997

the core state eigenenergies are
   1-  1s  -2775.4756  2s   -253.5258  2p   -192.4136
   2-  1s  -2775.0255  2s   -253.0802  2p   -191.9676
   3-  1s  -2775.4756  2s   -253.5258  2p   -192.4136
   4-  1s  -2774.4127  2s   -252.4717  2p   -191.3587
   5-  1s  -2774.4127  2s   -252.4717  2p   -191.3587
   6-  1s  -2775.4756  2s   -253.5258  2p   -192.4136
   7-  1s  -2775.4756  2s   -253.5258  2p   -192.4136
   8-  1s  -2774.4127  2s   -252.4717  2p   -191.3587
   9-  1s  -2775.0255  2s   -253.0802  2p   -191.9676
  10-  1s  -2774.4127  2s   -252.4717  2p   -191.3587
  11-  1s  -2775.0255  2s   -253.0802  2p   -191.9676
  12-  1s  -2775.0255  2s   -253.0802  2p   -191.9676
  13-  1s  -3551.4791  2s   -355.9848  2p   -282.9386
  14-  1s  -3551.4791  2s   -355.9848  2p   -282.9386
  15-  1s  -3551.4791  2s   -355.9848  2p   -282.9386
  16-  1s  -3551.4791  2s   -355.9848  2p   -282.9386
  17-  1s  -5401.4970  2s   -606.5883  2p   -507.8268
  18-  1s  -5401.4970  2s   -606.5883  2p   -507.8268
  19-  1s  -5401.4970  2s   -606.5883  2p   -507.8268
  20-  1s  -5401.4970  2s   -606.5883  2p   -507.8268
```

The ground state in LAK+U, on a 6×3×2 mesh, where the highest filled level is at 3.3272 and the lowest empty one at 6.5452 eV. Its core levels, by atom, are:

```
       N       E                     dE             d eps       ncg     rms          rms(c)
DAV:  21    -0.443914038427E+02   -0.26970E-05   -0.93144E-06  6312   0.283E-02
   1 F= -.44391404E+02 E0= -.44391404E+02  d E =-.351273E-27  mag=    11.9997

the core state eigenenergies are
   1-  1s  -2780.2636  2s   -256.1648  2p   -194.9025
   2-  1s  -2779.8346  2s   -255.7324  2p   -194.4704
   3-  1s  -2780.2636  2s   -256.1648  2p   -194.9025
   4-  1s  -2779.2513  2s   -255.1450  2p   -193.8834
   5-  1s  -2779.2513  2s   -255.1450  2p   -193.8834
   6-  1s  -2780.2636  2s   -256.1648  2p   -194.9025
   7-  1s  -2780.2636  2s   -256.1648  2p   -194.9025
   8-  1s  -2779.2513  2s   -255.1450  2p   -193.8834
   9-  1s  -2779.8346  2s   -255.7324  2p   -194.4704
  10-  1s  -2779.2513  2s   -255.1450  2p   -193.8834
  11-  1s  -2779.8346  2s   -255.7324  2p   -194.4704
  12-  1s  -2779.8346  2s   -255.7324  2p   -194.4704
  13-  1s  -3557.4943  2s   -358.9539  2p   -285.9502
  14-  1s  -3557.4943  2s   -358.9539  2p   -285.9502
  15-  1s  -3557.4943  2s   -358.9539  2p   -285.9502
  16-  1s  -3557.4943  2s   -358.9539  2p   -285.9502
  17-  1s  -5410.0800  2s   -610.5577  2p   -512.1906
  18-  1s  -5410.0800  2s   -610.5577  2p   -512.1906
  19-  1s  -5410.0800  2s   -610.5577  2p   -512.1906
  20-  1s  -5410.0800  2s   -610.5577  2p   -512.1906
```

A level's depth is the highest filled level less its own energy:

| Site | Shell | Depth in r²SCAN (eV) | Depth in LAK (eV) |
| --- | --- | --- | --- |
| Cl1 | 2p | 195.811 | 198.230 |
| Cl2 | 2p | 195.365 | 197.798 |
| Cl3 | 2p | 194.756 | 197.211 |
| K1 | 2p | 286.336 | 289.277 |
| V1 | 2p | 511.225 | 515.518 |

Its holes are made in a supercell of 60 atoms, in which a hole's images lie at least 9.4 Å away. The electron leaves the cell, whose charge a uniform background cancels.

The charge's images are screened by the electrons' permittivity, which r²SCAN gives, for independent particles and at zero frequency, as:

```
  frequency dependent      REAL DIELECTRIC FUNCTION (independent particle, no local field effects) density-density
     E(ev)        X           Y           Z          XY          YZ          ZX
  --------------------------------------------------------------------------------------------------------------
    0.000000    3.269183    3.363558    3.279244   -0.000000    0.000000    0.000000
```

With it, Ewald's sum for a point charge in this supercell gives 0.529 eV, which the images have taken off the hole's energy and is added back.

A hole in Cl1's 2p shell, on a 2×2×2 mesh, with a net moment of 36 μB before it. The net moment is held, since making a hole flips no spin. The settings with the hole are below, and then the last cycles without it and with it.

```
ENCUT = 450
LREAL = Auto
NBANDS = 273
ISMEAR = 0
SIGMA = 0.03
ISPIN = 2
LDAU = True
LDAUL = -1 -1 -1 2
LDAUU = 0.0 0.0 0.0 1.0
METAGGA = R2SCAN
ICORELEVEL = 2
CLNT = 1
CLN = 2
CLL = 1
CLZ = 1
NELECT = 492.0
NUPDOWN = 36

       N       E                     dE             d eps       ncg     rms          rms(c)
DAV:  22    -0.592894293093E+03   -0.11319E-03   -0.51406E-04  6928   0.126E-01    0.232E-02
DAV:  23    -0.592894317443E+03   -0.24350E-04   -0.13908E-04  6312   0.641E-02
   1 F= -.59289432E+03 E0= -.59289432E+03  d E =-.589738E-37  mag=    36.0005
the core state eigenenergies are
   1-  1s  -2776.6909  2s   -254.7417  2p   -193.6294

       N       E                     dE             d eps       ncg     rms          rms(c)
DAV:  16    -0.679716299846E+03   -0.98794E-04   -0.23219E-03 13304   0.166E-01    0.793E-02
DAV:  17    -0.679716251356E+03    0.48489E-04   -0.10983E-04  6344   0.841E-02
   1 F= -.67971625E+03 E0= -.67971625E+03  d E =-.115158E-14  mag=    36.0000
```

VASP's list of core levels for the supercell without the hole has it at -193.6294 eV. So the hole adds (-679.716) − (-592.894) + (-193.629) + 0.529 = -279.922 eV to the level's depth.

A hole in Cl2's 2p shell, on a 2×2×2 mesh, with a net moment of 36 μB before it. The net moment is held, since making a hole flips no spin. The settings with the hole are below, and then the last cycles without it and with it.

```
ENCUT = 450
LREAL = Auto
NBANDS = 273
ISMEAR = 0
SIGMA = 0.03
ISPIN = 2
LDAU = True
LDAUL = -1 -1 -1 2
LDAUU = 0.0 0.0 0.0 1.0
METAGGA = R2SCAN
ICORELEVEL = 2
CLNT = 1
CLN = 2
CLL = 1
CLZ = 1
NELECT = 492.0
NUPDOWN = 36

       N       E                     dE             d eps       ncg     rms          rms(c)
DAV:  22    -0.592895083036E+03   -0.10544E-03   -0.47245E-04  6912   0.114E-01    0.215E-02
DAV:  23    -0.592895106657E+03   -0.23621E-04   -0.14247E-04  6368   0.597E-02
   1 F= -.59289511E+03 E0= -.59289511E+03  d E =-.188790E-33  mag=    36.0004
the core state eigenenergies are
   1-  1s  -2776.2374  2s   -254.2938  2p   -193.1811

       N       E                     dE             d eps       ncg     rms          rms(c)
DAV:  16    -0.680071008656E+03   -0.14650E-03   -0.43593E-03 12992   0.202E-01    0.703E-02
DAV:  17    -0.680070963051E+03    0.45605E-04   -0.50777E-04 10464   0.112E-01
   1 F= -.68007096E+03 E0= -.68007096E+03  d E =-.215828E-11  mag=    36.0000
```

VASP's list of core levels for the supercell without the hole has it at -193.1811 eV. So the hole adds (-680.071) − (-592.895) + (-193.181) + 0.529 = -279.828 eV to the level's depth.

A hole in K1's 2p shell, on a 2×2×2 mesh, with a net moment of 36 μB before it. The net moment is held, since making a hole flips no spin. The settings with the hole are below, and then the last cycles without it and with it.

```
ENCUT = 450
LREAL = Auto
NBANDS = 274
ISMEAR = 0
SIGMA = 0.03
ISPIN = 2
LDAU = True
LDAUL = -1 -1 -1 2
LDAUU = 0.0 0.0 0.0 1.0
NELECT = 494.0
METAGGA = R2SCAN
ICORELEVEL = 2
CLNT = 2
CLN = 2
CLL = 1
CLZ = 1
NUPDOWN = 36

       N       E                     dE             d eps       ncg     rms          rms(c)
DAV:  26    -0.595413112572E+03   -0.65790E-04   -0.63906E-04  6992   0.966E-02    0.791E-03
DAV:  27    -0.595413149229E+03   -0.36657E-04   -0.35263E-04  6912   0.959E-02
   1 F= -.59541315E+03 E0= -.59541315E+03  d E =-.555071E-31  mag=    36.0004
the core state eigenenergies are
  37-  1s  -3552.5631  2s   -357.0760  2p   -284.0290

       N       E                     dE             d eps       ncg     rms          rms(c)
DAV:  15    -0.734479899588E+03    0.48570E-04   -0.19287E-03 13632   0.137E-01    0.223E-01
DAV:  16    -0.734479906877E+03   -0.72882E-05   -0.50046E-04  7752   0.859E-02
   1 F= -.73447991E+03 E0= -.73447991E+03  d E =-.509808E-43  mag=    36.0000
```

VASP's list of core levels for the supercell without the hole has it at -284.0290 eV. So the hole adds (-734.480) − (-595.413) + (-284.029) + 0.529 = -422.567 eV to the level's depth.

A hole in V1's 2p shell, on a 2×2×2 mesh, with a net moment of 36 μB before it. The atom's own moment goes from 2.47 to 3.49 μB. The net moment is held, since making a hole flips no spin. The hole pulls an empty level down to the valence top or below it, and the gap, which is negative if an empty level of one spin lies under a filled one of the other, goes from 2.99 to 0.90 eV. Electrons flow into that level, and the charge may spread. The settings with the hole are below, and then the last cycles without it and with it.

```
ENCUT = 450
LREAL = Auto
NBANDS = 273
ISMEAR = 0
SIGMA = 0.1
ISPIN = 2
LDAU = True
LDAUL = -1 -1 2 2
LDAUU = 0.0 0.0 1.0 1.0
METAGGA = R2SCAN
ICORELEVEL = 2
CLNT = 3
CLN = 2
CLL = 1
CLZ = 1
NELECT = 492.0
NUPDOWN = 36

       N       E                     dE             d eps       ncg     rms          rms(c)
DAV:  22    -0.592896127351E+03   -0.12299E-03   -0.54490E-04  6952   0.131E-01    0.235E-02
DAV:  23    -0.592896154278E+03   -0.26927E-04   -0.15639E-04  6336   0.651E-02
   1 F= -.59289615E+03 E0= -.59289615E+03  d E =-.132416E-12  mag=    36.0006
the core state eigenenergies are
  49-  1s  -5402.6449  2s   -607.7619  2p   -508.9971

       N       E                     dE             d eps       ncg     rms          rms(c)
DAV:  29    -0.883725671599E+03    0.76913E-04   -0.53166E-04  9072   0.148E-01    0.121E-01
DAV:  30    -0.883725667089E+03    0.45102E-05   -0.49813E-04  8824   0.131E-01
   1 F= -.88372567E+03 E0= -.88367323E+03  d E =-.104883E+00  mag=    36.0000
```

VASP's list of core levels for the supercell without the hole has it at -508.9971 eV. So the hole adds (-883.673) − (-592.896) + (-508.997) + 0.529 = -799.245 eV to the level's depth.

| Site | Depth (eV) | Hole taken from | What it adds (eV) | Sum (eV) |
| --- | --- | --- | --- | --- |
| Cl1 | 195.811 | Cl1 | -279.922 | -84.111 |
| Cl2 | 195.365 | Cl2 | -279.828 | -84.463 |
| Cl3 | 194.756 | Cl2 | -279.828 | -85.071 |
| K1 | 286.336 | K1 | -422.567 | -136.230 |
| V1 | 511.225 | V1 | -799.245 | -288.021 |

### RbVCl3, a competing phase

Within 0.02 Å its space group is C2/m, and its cell of 10 atoms has these vectors in Å, which fix x, y and z: a₁ = (0.3559, 0.0000, -6.1072); a₂ = (0.0000, -6.9443, 0.0000); a₃ = (-6.0162, 3.4721, 0.0318). Each atom's number in VASP's tables for this cell (a supercell has its own), its site and its fractional coordinates are:

(This output is printed above, under “Field gradients and hyperfine fields at the nuclei of KRbTlV3Cl9, polymorph F1”.)

(This table is printed above, under “Field gradients and hyperfine fields at the nuclei of KRbTlV3Cl9, polymorph F1”.)

The ground state in r²SCAN+U, on a 4×4×4 mesh, where the highest filled level is at 3.4569 and the lowest empty one at 5.3702 eV. Its core levels, by atom, are:

```
       N       E                     dE             d eps       ncg     rms          rms(c)
DAV:  20    -0.119410998185E+03   -0.29874E-06   -0.92803E-07  3738   0.181E-02
   1 F= -.11941100E+03 E0= -.11941100E+03  d E =-.214906E-41  mag=     6.0007

the core state eigenenergies are
   1-  1s  -2775.6410  2s   -253.6907  2p   -192.5786
   2-  1s  -2775.6410  2s   -253.6907  2p   -192.5786
   3-  1s  -2775.6447  2s   -253.6956  2p   -192.5834
   4-  1s  -2775.6410  2s   -253.6907  2p   -192.5786
   5-  1s  -2775.6410  2s   -253.6907  2p   -192.5786
   6-  1s  -2775.6447  2s   -253.6956  2p   -192.5834
   7-  1s  -5401.9939  2s   -607.0969  2p   -508.3342
   8-  1s  -5401.9922  2s   -607.0956  2p   -508.3329
   9-  1s -15106.7172  2s  -2028.7811  2p  -1802.4710  3s   -302.6370  3p   -228.7716
       3d   -106.1922
  10-  1s -15106.7172  2s  -2028.7811  2p  -1802.4710  3s   -302.6370  3p   -228.7716
       3d   -106.1922
```

The ground state in LAK+U, on a 4×4×4 mesh, where the highest filled level is at 3.3467 and the lowest empty one at 5.5390 eV. Its core levels, by atom, are:

```
       N       E                     dE             d eps       ncg     rms          rms(c)
DAV:  21     0.131971797198E+02    0.95734E-06   -0.67717E-06  5022   0.272E-02
   1 F= 0.13197180E+02 E0= 0.13197180E+02  d E =-.158568E-52  mag=     5.9998

the core state eigenenergies are
   1-  1s  -2780.4746  2s   -256.3661  2p   -195.1046
   2-  1s  -2780.4746  2s   -256.3661  2p   -195.1046
   3-  1s  -2780.4780  2s   -256.3707  2p   -195.1091
   4-  1s  -2780.4746  2s   -256.3661  2p   -195.1046
   5-  1s  -2780.4746  2s   -256.3661  2p   -195.1046
   6-  1s  -2780.4780  2s   -256.3707  2p   -195.1091
   7-  1s  -5410.5975  2s   -611.0858  2p   -512.7178
   8-  1s  -5410.5931  2s   -611.0817  2p   -512.7137
   9-  1s -15122.6496  2s  -2037.0874  2p  -1811.6625  3s   -306.5212  3p   -232.4164
       3d   -109.2772
  10-  1s -15122.6496  2s  -2037.0874  2p  -1811.6625  3s   -306.5212  3p   -232.4164
       3d   -109.2772
```

A level's depth is the highest filled level less its own energy:

| Site | Shell | Depth in r²SCAN (eV) | Depth in LAK (eV) |
| --- | --- | --- | --- |
| Cl1 | 2p | 196.035 | 198.451 |
| Cl2 | 2p | 196.040 | 198.456 |
| V1 | 2p | 511.791 | 516.065 |
| V2 | 2p | 511.790 | 516.060 |
| Rb1 | 3d | 109.649 | 112.624 |

Its holes are made in a supercell of 50 atoms, in which a hole's images lie at least 9.5 Å away. The electron leaves the cell, whose charge a uniform background cancels.

The charge's images are screened by the electrons' permittivity, which r²SCAN gives, for independent particles and at zero frequency, as:

```
  frequency dependent      REAL DIELECTRIC FUNCTION (independent particle, no local field effects) density-density
     E(ev)        X           Y           Z          XY          YZ          ZX
  --------------------------------------------------------------------------------------------------------------
    0.000000    3.159516    3.158074    3.287820   -0.000000   -0.000000   -0.005642
```

With it, Ewald's sum for a point charge in this supercell gives 0.586 eV, which the images have taken off the hole's energy and is added back.

A hole in Cl1's 2p shell, on a 3×2×2 mesh, with a net moment of 30 μB before it. The net moment is held, since making a hole flips no spin. The settings with the hole are below, and then the last cycles without it and with it.

```
ENCUT = 450
LREAL = Auto
NBANDS = 228
ISMEAR = 0
SIGMA = 0.03
ISPIN = 2
LDAU = True
LDAUL = -1 -1 2 -1
LDAUU = 0.0 0.0 1.0 0.0
METAGGA = R2SCAN
ICORELEVEL = 2
CLNT = 1
CLN = 2
CLL = 1
CLZ = 1
NELECT = 410.0
NUPDOWN = 30

       N       E                     dE             d eps       ncg     rms          rms(c)
DAV:  25    -0.574216641201E+03   -0.50333E-04   -0.49734E-04  6848   0.733E-02    0.101E-02
DAV:  26    -0.574216662887E+03   -0.21687E-04   -0.16424E-04  5240   0.625E-02
   1 F= -.57421666E+03 E0= -.57421666E+03  d E =-.776126E-12  mag=    29.9997
the core state eigenenergies are
   1-  1s  -2776.6485  2s   -254.6995  2p   -193.5872

       N       E                     dE             d eps       ncg     rms          rms(c)
DAV:  14    -0.661061065318E+03   -0.69944E-04   -0.35797E-04  7736   0.116E-01    0.551E-02
DAV:  15    -0.661061087736E+03   -0.22417E-04   -0.15764E-04  5800   0.112E-01
   1 F= -.66106109E+03 E0= -.66106109E+03  d E =-.753040E-26  mag=    30.0000
```

VASP's list of core levels for the supercell without the hole has it at -193.5872 eV. So the hole adds (-661.061) − (-574.217) + (-193.587) + 0.586 = -279.846 eV to the level's depth.

A hole in V1's 2p shell, on a 3×2×2 mesh, with a net moment of 30 μB before it. The atom's own moment goes from 2.49 to 3.54 μB. The net moment is held, since making a hole flips no spin. The hole pulls an empty level down to the valence top or below it, and the gap, which is negative if an empty level of one spin lies under a filled one of the other, goes from 1.92 to 0.06 eV. Electrons flow into that level, and the charge may spread. The settings with the hole are below, and then the last cycles without it and with it.

```
ENCUT = 450
LREAL = Auto
NBANDS = 228
ISMEAR = 0
SIGMA = 0.1
ISPIN = 2
LDAU = True
LDAUL = -1 2 2 -1
LDAUU = 0.0 1.0 1.0 0.0
METAGGA = R2SCAN
ICORELEVEL = 2
CLNT = 2
CLN = 2
CLL = 1
CLZ = 1
NELECT = 410.0
NUPDOWN = 30

       N       E                     dE             d eps       ncg     rms          rms(c)
DAV:  24    -0.574218065830E+03   -0.54721E-04   -0.45528E-04  5152   0.730E-02    0.771E-03
DAV:  25    -0.574218088812E+03   -0.22982E-04   -0.20254E-04  5096   0.662E-02
   1 F= -.57421809E+03 E0= -.57421809E+03  d E =-.504131E-16  mag=    30.0000
the core state eigenenergies are
  31-  1s  -5402.9338  2s   -608.0626  2p   -509.2965

       N       E                     dE             d eps       ncg     rms          rms(c)
DAV:  28    -0.865100864956E+03    0.40992E-04   -0.18891E-03 10688   0.233E-01    0.949E-02
DAV:  29    -0.865100889679E+03   -0.24723E-04   -0.47644E-04  7536   0.128E-01
   1 F= -.86510089E+03 E0= -.86507766E+03  d E =-.464669E-01  mag=    30.0000
```

VASP's list of core levels for the supercell without the hole has it at -509.2965 eV. So the hole adds (-865.078) − (-574.218) + (-509.296) + 0.586 = -799.570 eV to the level's depth.

A hole in V2's 2p shell, on a 3×2×2 mesh, with a net moment of 30 μB before it. The atom's own moment goes from 2.49 to 3.53 μB. The net moment is held, since making a hole flips no spin. The hole pulls an empty level down to the valence top or below it, and the gap, which is negative if an empty level of one spin lies under a filled one of the other, goes from 1.92 to 0.06 eV. Electrons flow into that level, and the charge may spread. The settings with the hole are below, and then the last cycles without it and with it.

```
ENCUT = 450
LREAL = Auto
NBANDS = 228
ISMEAR = 0
SIGMA = 0.1
ISPIN = 2
LDAU = True
LDAUL = -1 2 2 -1
LDAUU = 0.0 1.0 1.0 0.0
METAGGA = R2SCAN
ICORELEVEL = 2
CLNT = 2
CLN = 2
CLL = 1
CLZ = 1
NELECT = 410.0
NUPDOWN = 30

       N       E                     dE             d eps       ncg     rms          rms(c)
DAV:  24    -0.574218757962E+03   -0.73230E-04   -0.64810E-04  5592   0.784E-02    0.107E-02
DAV:  25    -0.574218805040E+03   -0.47078E-04   -0.45115E-04  6800   0.642E-02
   1 F= -.57421881E+03 E0= -.57421881E+03  d E =-.387754E-16  mag=    30.0007
the core state eigenenergies are
  31-  1s  -5402.9321  2s   -608.0610  2p   -509.2949

       N       E                     dE             d eps       ncg     rms          rms(c)
DAV:  60    -0.865058008723E+03   -0.38577E-03   -0.22147E-04  4968   0.697E-02    0.667E-01
DAV:  61    -0.865058038435E+03   -0.29713E-04   -0.61018E-05  5064   0.417E-02
   1 F= -.86505804E+03 E0= -.86503388E+03  d E =-.483095E-01  mag=    30.0000
```

VASP's list of core levels for the supercell without the hole has it at -509.2949 eV. So the hole adds (-865.034) − (-574.219) + (-509.295) + 0.586 = -799.524 eV to the level's depth.

A hole in Rb1's 3d shell, on a 3×2×2 mesh, with a net moment of 30 μB before it. The net moment is held, since making a hole flips no spin. The settings with the hole are below, and then the last cycles without it and with it.

```
ENCUT = 450
LREAL = Auto
NBANDS = 229
ISMEAR = 0
SIGMA = 0.03
ISPIN = 2
LDAU = True
LDAUL = -1 2 -1 -1
LDAUU = 0.0 1.0 0.0 0.0
NELECT = 412.0
METAGGA = R2SCAN
ICORELEVEL = 2
CLNT = 3
CLN = 3
CLL = 2
CLZ = 1
NUPDOWN = 30

       N       E                     dE             d eps       ncg     rms          rms(c)
DAV:   4    -0.576492661114E+03   -0.12680E-05   -0.13208E-05  4880   0.353E-02    0.133E-02
DAV:   5    -0.576492662039E+03   -0.92490E-06   -0.98631E-06  4880   0.345E-02
   1 F= -.57649266E+03 E0= -.57649266E+03  d E =-.159592E-59  mag=    30.0000
the core state eigenenergies are
  41-  1s -15107.6144  2s  -2029.6779  2p  -1803.3678  3s   -303.5330  3p   -229.6676
       3d   -107.0881

       N       E                     dE             d eps       ncg     rms          rms(c)
DAV:  26    -0.679641903633E+03   -0.22591E-03   -0.15665E-03  9520   0.130E-01    0.418E-01
DAV:  27    -0.679641879595E+03    0.24038E-04   -0.43095E-04  5750   0.114E-01
   1 F= -.67964188E+03 E0= -.67964188E+03  d E =-.111017E-15  mag=    30.0000
```

VASP's list of core levels for the supercell without the hole has it at -107.0881 eV. So the hole adds (-679.642) − (-576.493) + (-107.088) + 0.586 = -209.651 eV to the level's depth.

| Site | Depth (eV) | Hole taken from | What it adds (eV) | Sum (eV) |
| --- | --- | --- | --- | --- |
| Cl1 | 196.035 | Cl1 | -279.846 | -83.810 |
| Cl2 | 196.040 | Cl1 | -279.846 | -83.805 |
| V1 | 511.791 | V1 | -799.570 | -287.779 |
| V2 | 511.790 | V2 | -799.524 | -287.734 |
| Rb1 | 109.649 | Rb1 | -209.651 | -100.002 |

### TlVCl3, a competing phase

Within 0.02 Å its space group is Pnma, and its cell of 20 atoms has these vectors in Å, which fix x, y and z: a₁ = (0.0000, -3.7383, 0.0000); a₂ = (-8.7298, 0.0000, 0.0000); a₃ = (0.0000, 0.0000, -14.6116). Each atom's number in VASP's tables for this cell (a supercell has its own), its site and its fractional coordinates are:

(This output is printed above, under “Field gradients and hyperfine fields at the nuclei of KRbTlV3Cl9, polymorph F1”.)

(This table is printed above, under “Field gradients and hyperfine fields at the nuclei of KRbTlV3Cl9, polymorph F1”.)

The ground state in r²SCAN+U, on a 6×3×2 mesh, where the highest filled level is at 3.0995 and the lowest empty one at 4.6839 eV. Its core levels, by atom, are:

```
       N       E                     dE             d eps       ncg     rms          rms(c)
DAV:  20    -0.377778168423E+03   -0.28536E-05   -0.23461E-05  6998   0.330E-02
   1 F= -.37777817E+03 E0= -.37777817E+03  d E =-.273352E-20  mag=    11.9999

the core state eigenenergies are
   1-  1s  -2775.1459  2s   -253.1877  2p   -192.0764
   2-  1s  -2775.5156  2s   -253.5628  2p   -192.4509
   3-  1s  -2775.9456  2s   -253.9880  2p   -192.8765
   4-  1s  -2775.9456  2s   -253.9880  2p   -192.8765
   5-  1s  -2775.5156  2s   -253.5628  2p   -192.4509
   6-  1s  -2775.9456  2s   -253.9880  2p   -192.8765
   7-  1s  -2775.1459  2s   -253.1877  2p   -192.0764
   8-  1s  -2775.9456  2s   -253.9880  2p   -192.8765
   9-  1s  -2775.5156  2s   -253.5628  2p   -192.4509
  10-  1s  -2775.1459  2s   -253.1877  2p   -192.0764
  11-  1s  -2775.5156  2s   -253.5628  2p   -192.4509
  12-  1s  -2775.1459  2s   -253.1877  2p   -192.0764
  13-  1s  -5401.9510  2s   -607.0450  2p   -508.2833
  14-  1s  -5401.9510  2s   -607.0450  2p   -508.2833
  15-  1s  -5401.9510  2s   -607.0450  2p   -508.2833
  16-  1s  -5401.9510  2s   -607.0450  2p   -508.2833
  17-  1s -85807.8568  2s -15316.1697  2p -13180.0918  3s  -3671.1769  3p  -3054.7584
       3d  -2418.2482  4s   -826.3606  4p   -623.2368  4d   -384.9703  4f   -121.2002
       5p    -74.8392
  18-  1s -85807.8568  2s -15316.1697  2p -13180.0918  3s  -3671.1769  3p  -3054.7584
       3d  -2418.2482  4s   -826.3606  4p   -623.2368  4d   -384.9703  4f   -121.2002
       5p    -74.8392
  19-  1s -85807.8568  2s -15316.1697  2p -13180.0918  3s  -3671.1769  3p  -3054.7584
       3d  -2418.2482  4s   -826.3606  4p   -623.2368  4d   -384.9703  4f   -121.2002
       5p    -74.8392
  20-  1s -85807.8568  2s -15316.1697  2p -13180.0918  3s  -3671.1769  3p  -3054.7584
       3d  -2418.2482  4s   -826.3606  4p   -623.2368  4d   -384.9703  4f   -121.2002
       5p    -74.8392
```

The ground state in LAK+U, on a 6×3×2 mesh, where the highest filled level is at 3.0783 and the lowest empty one at 4.9604 eV. Its core levels, by atom, are:

```
       N       E                     dE             d eps       ncg     rms          rms(c)
DAV:  21     0.187244413925E+03    0.95319E-06   -0.78247E-06  6848   0.289E-02
   1 F= 0.18724441E+03 E0= 0.18724441E+03  d E =-.104142E-44  mag=    11.9999

the core state eigenenergies are
   1-  1s  -2779.8352  2s   -255.7320  2p   -194.4701
   2-  1s  -2780.2272  2s   -256.1290  2p   -194.8667
   3-  1s  -2780.6822  2s   -256.5789  2p   -195.3170
   4-  1s  -2780.6822  2s   -256.5789  2p   -195.3170
   5-  1s  -2780.2272  2s   -256.1290  2p   -194.8667
   6-  1s  -2780.6822  2s   -256.5789  2p   -195.3170
   7-  1s  -2779.8352  2s   -255.7320  2p   -194.4701
   8-  1s  -2780.6822  2s   -256.5789  2p   -195.3170
   9-  1s  -2780.2272  2s   -256.1290  2p   -194.8667
  10-  1s  -2779.8352  2s   -255.7320  2p   -194.4701
  11-  1s  -2780.2272  2s   -256.1290  2p   -194.8667
  12-  1s  -2779.8352  2s   -255.7320  2p   -194.4701
  13-  1s  -5410.4795  2s   -610.9592  2p   -512.5920
  14-  1s  -5410.4795  2s   -610.9592  2p   -512.5920
  15-  1s  -5410.4795  2s   -610.9592  2p   -512.5920
  16-  1s  -5410.4795  2s   -610.9592  2p   -512.5920
  17-  1s -85842.6375  2s -15338.3365  2p -13204.5881  3s  -3681.1648  3p  -3065.3552
       3d  -2430.1750  4s   -831.0748  4p   -627.8901  4d   -389.6951  4f   -125.3698
       5p    -76.2037
  18-  1s -85842.6375  2s -15338.3365  2p -13204.5881  3s  -3681.1648  3p  -3065.3552
       3d  -2430.1750  4s   -831.0748  4p   -627.8901  4d   -389.6951  4f   -125.3698
       5p    -76.2037
  19-  1s -85842.6375  2s -15338.3365  2p -13204.5881  3s  -3681.1648  3p  -3065.3552
       3d  -2430.1750  4s   -831.0748  4p   -627.8901  4d   -389.6951  4f   -125.3698
       5p    -76.2037
  20-  1s -85842.6375  2s -15338.3365  2p -13204.5881  3s  -3681.1648  3p  -3065.3552
       3d  -2430.1750  4s   -831.0748  4p   -627.8901  4d   -389.6951  4f   -125.3698
       5p    -76.2037
```

A level's depth is the highest filled level less its own energy:

| Site | Shell | Depth in r²SCAN (eV) | Depth in LAK (eV) |
| --- | --- | --- | --- |
| Cl1 | 2p | 195.176 | 197.548 |
| Cl2 | 2p | 195.550 | 197.945 |
| Cl3 | 2p | 195.976 | 198.395 |
| V1 | 2p | 511.383 | 515.670 |
| Tl1 | 4f | 124.300 | 128.448 |

Its holes are made in a supercell of 60 atoms, in which a hole's images lie at least 9.5 Å away. The electron leaves the cell, whose charge a uniform background cancels.

The charge's images are screened by the electrons' permittivity, which r²SCAN gives, for independent particles and at zero frequency, as:

```
  frequency dependent      REAL DIELECTRIC FUNCTION (independent particle, no local field effects) density-density
     E(ev)        X           Y           Z          XY          YZ          ZX
  --------------------------------------------------------------------------------------------------------------
    0.000000    4.181198    4.263617    4.097859    0.000000    0.000000    0.000000
```

With it, Ewald's sum for a point charge in this supercell gives 0.409 eV, which the images have taken off the hole's energy and is added back.

A hole in Cl2's 2p shell, on a 3×2×2 mesh, with a net moment of 36 μB before it. The net moment is held, since making a hole flips no spin. The settings with the hole are below, and then the last cycles without it and with it.

```
ENCUT = 450
LREAL = Auto
NBANDS = 249
ISMEAR = 0
SIGMA = 0.03
ISPIN = 2
LDAU = True
LDAUL = -1 -1 2 -1
LDAUU = 0.0 0.0 1.0 0.0
METAGGA = R2SCAN
ICORELEVEL = 2
CLNT = 1
CLN = 2
CLL = 1
CLZ = 1
NELECT = 444.0
NUPDOWN = 36

       N       E                     dE             d eps       ncg     rms          rms(c)
DAV:  24    -0.113543949902E+04   -0.87198E-04   -0.93491E-04  6592   0.974E-02    0.175E-02
DAV:  25    -0.113543955370E+04   -0.54673E-04   -0.57509E-04  7176   0.932E-02
   1 F= -.11354396E+04 E0= -.11354396E+04  d E =-.219667E-13  mag=    36.0012
the core state eigenenergies are
   1-  1s  -2775.0231  2s   -253.0695  2p   -191.9577

       N       E                     dE             d eps       ncg     rms          rms(c)
DAV:  16    -0.122409435066E+04    0.20770E-03   -0.34670E-03 13136   0.258E-01    0.165E-01
DAV:  17    -0.122409429735E+04    0.53307E-04   -0.34341E-04  7320   0.930E-02
   1 F= -.12240943E+04 E0= -.12240943E+04  d E =-.186068E-13  mag=    36.0000
```

VASP's list of core levels for the supercell without the hole has it at -191.9577 eV. So the hole adds (-1224.094) − (-1135.440) + (-191.958) + 0.409 = -280.204 eV to the level's depth.

A hole in Cl3's 2p shell, on a 3×2×2 mesh, with a net moment of 36 μB before it. The net moment is held, since making a hole flips no spin. The settings with the hole are below, and then the last cycles without it and with it.

```
ENCUT = 450
LREAL = Auto
NBANDS = 249
ISMEAR = 0
SIGMA = 0.03
ISPIN = 2
LDAU = True
LDAUL = -1 -1 2 -1
LDAUU = 0.0 0.0 1.0 0.0
METAGGA = R2SCAN
ICORELEVEL = 2
CLNT = 1
CLN = 2
CLL = 1
CLZ = 1
NELECT = 444.0
NUPDOWN = 36

       N       E                     dE             d eps       ncg     rms          rms(c)
DAV:  24    -0.113543931246E+04   -0.77873E-04   -0.81864E-04  6752   0.929E-02    0.164E-02
DAV:  25    -0.113543935655E+04   -0.44094E-04   -0.37911E-04  6544   0.867E-02
   1 F= -.11354394E+04 E0= -.11354394E+04  d E =-.271924E-13  mag=    36.0011
the core state eigenenergies are
   1-  1s  -2775.4510  2s   -253.4929  2p   -192.3815

       N       E                     dE             d eps       ncg     rms          rms(c)
DAV:  18    -0.122359582346E+04   -0.57910E-04   -0.14491E-03 11864   0.153E-01    0.556E-02
DAV:  19    -0.122359581983E+04    0.36350E-05   -0.94378E-05  5568   0.107E-01
   1 F= -.12235958E+04 E0= -.12235958E+04  d E =-.890679E-12  mag=    36.0000
```

VASP's list of core levels for the supercell without the hole has it at -192.3815 eV. So the hole adds (-1223.596) − (-1135.439) + (-192.381) + 0.409 = -280.129 eV to the level's depth.

A hole in V1's 2p shell, on a 3×2×2 mesh, with a net moment of 36 μB before it. The atom's own moment goes from 2.47 to 3.44 μB. The net moment is held, since making a hole flips no spin. The hole pulls an empty level down to the valence top or below it, and the gap, which is negative if an empty level of one spin lies under a filled one of the other, goes from 1.64 to 0.01 eV. Electrons flow into that level, and the charge may spread. The settings with the hole are below, and then the last cycles without it and with it.

```
ENCUT = 450
LREAL = Auto
NBANDS = 249
ISMEAR = 0
SIGMA = 0.1
ISPIN = 2
LDAU = True
LDAUL = -1 2 2 -1
LDAUU = 0.0 1.0 1.0 0.0
METAGGA = R2SCAN
ICORELEVEL = 2
CLNT = 2
CLN = 2
CLL = 1
CLZ = 1
NELECT = 444.0
NUPDOWN = 36

       N       E                     dE             d eps       ncg     rms          rms(c)
DAV:  24    -0.113544120727E+04   -0.87394E-04   -0.10067E-03  6544   0.981E-02    0.167E-02
DAV:  25    -0.113544125957E+04   -0.52293E-04   -0.54077E-04  7152   0.941E-02
   1 F= -.11354413E+04 E0= -.11354413E+04  d E =-.560016E-20  mag=    36.0012
the core state eigenenergies are
  37-  1s  -5401.3891  2s   -606.5085  2p   -507.7435

       N       E                     dE             d eps       ncg     rms          rms(c)
DAV:  56    -0.142745553893E+04   -0.24408E-03   -0.10343E-03  9976   0.133E-01    0.655E-02
DAV:  57    -0.142745559069E+04   -0.51763E-04   -0.13404E-04  6504   0.866E-02
   1 F= -.14274556E+04 E0= -.14274169E+04  d E =-.774797E-01  mag=    36.0000
```

VASP's list of core levels for the supercell without the hole has it at -507.7435 eV. So the hole adds (-1427.417) − (-1135.441) + (-507.743) + 0.409 = -799.310 eV to the level's depth.

A hole in Tl1's 4f shell, on a 3×2×2 mesh, with a net moment of 36 μB before it. The net moment is held, since making a hole flips no spin. The settings with the hole are below, and then the last cycles without it and with it.

```
ENCUT = 450
LREAL = Auto
NBANDS = 255
ISMEAR = 0
SIGMA = 0.03
ISPIN = 2
LDAU = True
LDAUL = -1 2 -1 -1
LDAUU = 0.0 1.0 0.0 0.0
NELECT = 456.0
METAGGA = R2SCAN
ICORELEVEL = 2
CLNT = 3
CLN = 4
CLL = 3
CLZ = 1
NUPDOWN = 36

       N       E                     dE             d eps       ncg     rms          rms(c)
DAV:  29    -0.113525537172E+04   -0.54734E-04   -0.60780E-04  6744   0.993E-02    0.782E-03
DAV:  30    -0.113525540421E+04   -0.32491E-04   -0.30206E-04  6400   0.844E-02
   1 F= -.11352554E+04 E0= -.11352554E+04  d E =-.105264E-73  mag=    35.9999
the core state eigenenergies are
  49-  1s -85807.3718  2s -15315.6874  2p -13179.6093  3s  -3670.6984  3p  -3054.2799
       3d  -2417.7693  4s   -825.8879  4p   -622.7647  4d   -384.4987  4f   -120.7291
       5p    -74.3762

       N       E                     dE             d eps       ncg     rms          rms(c)
DAV:  15    -0.138270620644E+04   -0.57265E-05   -0.95202E-04 10368   0.138E-01    0.380E-02
DAV:  16    -0.138270624178E+04   -0.35342E-04   -0.36450E-04  7024   0.116E-01
   1 F= -.13827062E+04 E0= -.13827062E+04  d E =-.705918E-16  mag=    36.0000
```

VASP's list of core levels for the supercell without the hole has it at -120.7291 eV. So the hole adds (-1382.706) − (-1135.255) + (-120.729) + 0.409 = -367.771 eV to the level's depth.

| Site | Depth (eV) | Hole taken from | What it adds (eV) | Sum (eV) |
| --- | --- | --- | --- | --- |
| Cl1 | 195.176 | Cl2 | -280.204 | -85.028 |
| Cl2 | 195.550 | Cl2 | -280.204 | -84.653 |
| Cl3 | 195.976 | Cl3 | -280.129 | -84.153 |
| V1 | 511.383 | V1 | -799.310 | -287.928 |
| Tl1 | 124.300 | Tl1 | -367.771 | -243.472 |

### Shifts

The mean of Cl's sums in KVCl3, weighted by atoms, is -84.548 eV. So Cl1's line lies at -84.004 − (-84.548) = +0.54 eV from it. The column without the hole is the same difference of the depths alone, and the error bar is how much that changes in LAK.

| Element | Reference | Mean of its sums (eV) |
| --- | --- | --- |
| Cl | KVCl3 | -84.548 |
| K | KVCl3 | -136.230 |
| V | KVCl3 | -288.021 |
| Rb | RbVCl3 | -100.002 |
| Tl | TlVCl3 | -243.472 |

| Line | Phase | Site | Atoms | Reference | Shift (eV) | That shell's level, without the hole (eV) | Own hole |
| --- | --- | --- | --- | --- | --- | --- | --- |
| Cl 2p | F1-1996 | Cl1 | 1 | KVCl3 | +0.54 ± 0.02 | +0.66 | no |
| Cl 2p | F1-1996 | Cl2 | 1 | KVCl3 | +0.54 ± 0.03 | +0.68 | yes |
| Cl 2p | F1-1996 | Cl3 | 1 | KVCl3 | +0.62 ± 0.01 | +0.64 | no |
| Cl 2p | F1-1996 | Cl4 | 1 | KVCl3 | +0.62 ± 0.02 | +0.64 | yes |
| Cl 2p | F1-1996 | Cl5 | 1 | KVCl3 | +0.55 ± 0.03 | +0.66 | yes |
| Cl 2p | F1-1996 | Cl6 | 1 | KVCl3 | +0.51 ± 0.02 | +0.66 | no |
| Cl 2p | F1-1996 | Cl7 | 1 | KVCl3 | +0.54 ± 0.03 | +0.69 | no |
| Cl 2p | F1-1996 | Cl8 | 1 | KVCl3 | +0.57 ± 0.02 | +0.68 | no |
| Cl 2p | F1-1996 | Cl9 | 1 | KVCl3 | +0.55 ± 0.02 | +0.67 | no |
| Cl 2p | F1-1996 | Cl10 | 1 | KVCl3 | +0.54 ± 0.02 | +0.65 | no |
| Cl 2p | F1-1996 | Cl11 | 1 | KVCl3 | +0.52 ± 0.02 | +0.67 | no |
| Cl 2p | F1-1996 | Cl12 | 1 | KVCl3 | +0.61 ± 0.03 | +0.70 | no |
| Cl 2p | F1-1996 | Cl13 | 1 | KVCl3 | +0.56 ± 0.02 | +0.67 | no |
| Cl 2p | F1-1996 | Cl14 | 1 | KVCl3 | +0.55 ± 0.02 | +0.67 | no |
| Cl 2p | F1-1996 | Cl15 | 1 | KVCl3 | +0.61 ± 0.03 | +0.70 | no |
| Cl 2p | F1-1996 | Cl16 | 1 | KVCl3 | +0.59 ± 0.03 | +0.69 | no |
| Cl 2p | F1-1996 | Cl17 | 1 | KVCl3 | +0.61 ± 0.01 | +0.65 | yes |
| Cl 2p | F1-1996 | Cl18 | 1 | KVCl3 | +0.58 ± 0.02 | +0.68 | yes |
| Cl 2p | F1-1996 | Cl19 | 1 | KVCl3 | +0.53 ± 0.03 | +0.68 | no |
| Cl 2p | F1-1996 | Cl20 | 1 | KVCl3 | +0.56 ± 0.02 | +0.67 | no |
| Cl 2p | F1-1996 | Cl21 | 1 | KVCl3 | +0.59 ± 0.03 | +0.69 | no |
| Cl 2p | F1-1996 | Cl22 | 1 | KVCl3 | +0.48 ± 0.04 | +0.70 | yes |
| Cl 2p | F1-1996 | Cl23 | 1 | KVCl3 | +0.59 ± 0.03 | +0.69 | no |
| Cl 2p | F1-1996 | Cl24 | 1 | KVCl3 | +0.57 ± 0.03 | +0.66 | no |
| Cl 2p | F1-1996 | Cl25 | 1 | KVCl3 | +0.62 ± 0.01 | +0.64 | no |
| Cl 2p | F1-1996 | Cl26 | 1 | KVCl3 | +0.61 ± 0.01 | +0.64 | no |
| Cl 2p | F1-1996 | Cl27 | 1 | KVCl3 | +0.54 ± 0.02 | +0.65 | no |
| Cl 2p | F1-1996 | Cl28 | 1 | KVCl3 | +0.63 ± 0.01 | +0.65 | no |
| Cl 2p | F1-1996 | Cl29 | 1 | KVCl3 | +0.61 ± 0.01 | +0.64 | no |
| Cl 2p | F1-1996 | Cl30 | 1 | KVCl3 | +0.62 ± 0.02 | +0.65 | no |
| Cl 2p | F1-1996 | Cl31 | 1 | KVCl3 | +0.60 ± 0.01 | +0.62 | yes |
| Cl 2p | F1-1996 | Cl32 | 1 | KVCl3 | +0.54 ± 0.02 | +0.65 | no |
| Cl 2p | F1-1996 | Cl33 | 1 | KVCl3 | +0.53 ± 0.02 | +0.68 | no |
| Cl 2p | F1-1996 | Cl34 | 1 | KVCl3 | +0.55 ± 0.02 | +0.66 | no |
| Cl 2p | F1-1996 | Cl35 | 1 | KVCl3 | +0.56 ± 0.02 | +0.67 | no |
| Cl 2p | F1-1996 | Cl36 | 1 | KVCl3 | +0.61 ± 0.01 | +0.64 | no |
| Cl 2p | F1-975 | Cl1 | 1 | KVCl3 | +0.53 ± 0.03 | +0.70 | yes |
| Cl 2p | F1-975 | Cl2 | 1 | KVCl3 | +0.60 ± 0.03 | +0.69 | no |
| Cl 2p | F1-975 | Cl3 | 1 | KVCl3 | +0.49 ± 0.02 | +0.66 | no |
| Cl 2p | F1-975 | Cl4 | 1 | KVCl3 | +0.61 ± 0.03 | +0.70 | no |
| Cl 2p | F1-975 | Cl5 | 1 | KVCl3 | +0.58 ± 0.02 | +0.66 | no |
| Cl 2p | F1-975 | Cl6 | 1 | KVCl3 | +0.60 ± 0.03 | +0.69 | no |
| Cl 2p | F1-975 | Cl7 | 1 | KVCl3 | +0.57 ± 0.02 | +0.66 | no |
| Cl 2p | F1-975 | Cl8 | 1 | KVCl3 | +0.60 ± 0.02 | +0.67 | no |
| Cl 2p | F1-975 | Cl9 | 1 | KVCl3 | +0.61 ± 0.02 | +0.64 | no |
| Cl 2p | F1-975 | Cl10 | 1 | KVCl3 | +0.60 ± 0.01 | +0.63 | yes |
| Cl 2p | F1-975 | Cl11 | 1 | KVCl3 | +0.59 ± 0.03 | +0.68 | yes |
| Cl 2p | F1-975 | Cl12 | 1 | KVCl3 | +0.62 ± 0.01 | +0.65 | no |
| Cl 2p | F1-975 | Cl13 | 1 | KVCl3 | +0.61 ± 0.02 | +0.68 | no |
| Cl 2p | F1-975 | Cl14 | 1 | KVCl3 | +0.58 ± 0.02 | +0.66 | no |
| Cl 2p | F1-975 | Cl15 | 1 | KVCl3 | +0.62 ± 0.01 | +0.64 | no |
| Cl 2p | F1-975 | Cl16 | 1 | KVCl3 | +0.58 ± 0.03 | +0.66 | no |
| Cl 2p | F1-975 | Cl17 | 1 | KVCl3 | +0.63 ± 0.02 | +0.65 | yes |
| Cl 2p | F1-975 | Cl18 | 1 | KVCl3 | +0.62 ± 0.01 | +0.64 | no |
| Cl 2p | F1-975 | Cl19 | 1 | KVCl3 | +0.58 ± 0.03 | +0.67 | no |
| Cl 2p | F1-975 | Cl20 | 1 | KVCl3 | +0.61 ± 0.02 | +0.64 | no |
| Cl 2p | F1-975 | Cl21 | 1 | KVCl3 | +0.58 ± 0.02 | +0.66 | yes |
| Cl 2p | F1-975 | Cl22 | 1 | KVCl3 | +0.56 ± 0.03 | +0.65 | no |
| Cl 2p | F1-975 | Cl23 | 1 | KVCl3 | +0.56 ± 0.02 | +0.64 | no |
| Cl 2p | F1-975 | Cl24 | 1 | KVCl3 | +0.60 ± 0.01 | +0.63 | no |
| Cl 2p | F1-975 | Cl25 | 1 | KVCl3 | +0.58 ± 0.02 | +0.66 | no |
| Cl 2p | F1-975 | Cl26 | 1 | KVCl3 | +0.61 ± 0.02 | +0.64 | no |
| Cl 2p | F1-975 | Cl27 | 1 | KVCl3 | +0.57 ± 0.02 | +0.65 | no |
| Cl 2p | F1-975 | Cl28 | 1 | KVCl3 | +0.51 ± 0.03 | +0.68 | no |
| Cl 2p | F1-975 | Cl29 | 1 | KVCl3 | +0.53 ± 0.04 | +0.70 | no |
| Cl 2p | F1-975 | Cl30 | 1 | KVCl3 | +0.49 ± 0.02 | +0.66 | no |
| Cl 2p | F1-975 | Cl31 | 1 | KVCl3 | +0.57 ± 0.03 | +0.65 | no |
| Cl 2p | F1-975 | Cl32 | 1 | KVCl3 | +0.51 ± 0.04 | +0.68 | no |
| Cl 2p | F1-975 | Cl33 | 1 | KVCl3 | +0.61 ± 0.03 | +0.70 | no |
| Cl 2p | F1-975 | Cl34 | 1 | KVCl3 | +0.60 ± 0.03 | +0.68 | no |
| Cl 2p | F1-975 | Cl35 | 1 | KVCl3 | +0.60 ± 0.02 | +0.68 | no |
| Cl 2p | F1-975 | Cl36 | 1 | KVCl3 | +0.52 ± 0.03 | +0.69 | no |
| Cl 2p | KVCl3 | Cl1 | 4 | KVCl3 | +0.44 ± 0.02 | +0.50 | yes |
| Cl 2p | KVCl3 | Cl2 | 4 | KVCl3 | +0.09 ± <0.01 | +0.05 | yes |
| Cl 2p | KVCl3 | Cl3 | 4 | KVCl3 | -0.52 ± 0.02 | -0.55 | no |
| Cl 2p | RbVCl3 | Cl1 | 4 | KVCl3 | +0.74 ± 0.02 | +0.72 | yes |
| Cl 2p | RbVCl3 | Cl2 | 2 | KVCl3 | +0.74 ± 0.02 | +0.73 | no |
| Cl 2p | TlVCl3 | Cl1 | 4 | KVCl3 | -0.48 ± 0.06 | -0.14 | no |
| Cl 2p | TlVCl3 | Cl2 | 4 | KVCl3 | -0.11 ± 0.04 | +0.24 | yes |
| Cl 2p | TlVCl3 | Cl3 | 4 | KVCl3 | +0.39 ± 0.02 | +0.66 | yes |
| K 2p | F1-1996 | K1 | 1 | KVCl3 | +1.36 ± <0.01 | +1.18 | no |
| K 2p | F1-1996 | K2 | 1 | KVCl3 | +1.35 ± <0.01 | +1.17 | yes |
| K 2p | F1-1996 | K3 | 1 | KVCl3 | +1.36 ± <0.01 | +1.17 | yes |
| K 2p | F1-1996 | K4 | 1 | KVCl3 | +1.33 ± <0.01 | +1.15 | no |
| K 2p | F1-975 | K1 | 1 | KVCl3 | +1.32 ± <0.01 | +1.12 | no |
| K 2p | F1-975 | K2 | 1 | KVCl3 | +1.43 ± <0.01 | +1.23 | yes |
| K 2p | F1-975 | K3 | 1 | KVCl3 | +1.32 ± <0.01 | +1.11 | no |
| K 2p | F1-975 | K4 | 1 | KVCl3 | +1.31 ± <0.01 | +1.14 | yes |
| V 2p | F1-1996 | V1 | 1 | KVCl3 | +0.30 ± 0.04 | +0.50 | yes |
| V 2p | F1-1996 | V2 | 1 | KVCl3 | +0.17 ± 0.04 | +0.49 | no |
| V 2p | F1-1996 | V3 | 1 | KVCl3 | +0.15 ± 0.04 | +0.48 | yes |
| V 2p | F1-1996 | V4 | 1 | KVCl3 | +0.10 ± 0.04 | +0.52 | yes |
| V 2p | F1-1996 | V5 | 1 | KVCl3 | +0.09 ± 0.04 | +0.51 | no |
| V 2p | F1-1996 | V6 | 1 | KVCl3 | +0.07 ± 0.04 | +0.49 | no |
| V 2p | F1-1996 | V7 | 1 | KVCl3 | +0.15 ± 0.04 | +0.48 | no |
| V 2p | F1-1996 | V8 | 1 | KVCl3 | +0.30 ± 0.04 | +0.49 | yes |
| V 2p | F1-1996 | V9 | 1 | KVCl3 | +0.34 ± 0.04 | +0.51 | no |
| V 2p | F1-1996 | V10 | 1 | KVCl3 | +0.31 ± 0.04 | +0.47 | yes |
| V 2p | F1-1996 | V11 | 1 | KVCl3 | +0.31 ± 0.04 | +0.48 | no |
| V 2p | F1-1996 | V12 | 1 | KVCl3 | +0.30 ± 0.04 | +0.50 | no |
| V 2p | F1-975 | V1 | 1 | KVCl3 | +0.34 ± 0.04 | +0.51 | no |
| V 2p | F1-975 | V2 | 1 | KVCl3 | +0.28 ± 0.04 | +0.48 | no |
| V 2p | F1-975 | V3 | 1 | KVCl3 | +0.30 ± 0.05 | +0.51 | yes |
| V 2p | F1-975 | V4 | 1 | KVCl3 | +0.13 ± 0.04 | +0.50 | no |
| V 2p | F1-975 | V5 | 1 | KVCl3 | +0.11 ± 0.04 | +0.49 | yes |
| V 2p | F1-975 | V6 | 1 | KVCl3 | +0.31 ± 0.04 | +0.48 | no |
| V 2p | F1-975 | V7 | 1 | KVCl3 | +0.29 ± 0.04 | +0.49 | no |
| V 2p | F1-975 | V8 | 1 | KVCl3 | +0.11 ± 0.04 | +0.48 | no |
| V 2p | F1-975 | V9 | 1 | KVCl3 | +0.29 ± 0.04 | +0.52 | yes |
| V 2p | F1-975 | V10 | 1 | KVCl3 | +0.28 ± 0.04 | +0.51 | no |
| V 2p | F1-975 | V11 | 1 | KVCl3 | +0.31 ± 0.04 | +0.47 | yes |
| V 2p | F1-975 | V12 | 1 | KVCl3 | +0.32 ± 0.04 | +0.49 | no |
| V 2p | RbVCl3 | V1 | 1 | KVCl3 | +0.24 ± 0.08 | +0.57 | yes |
| V 2p | RbVCl3 | V2 | 1 | KVCl3 | +0.29 ± 0.08 | +0.57 | yes |
| V 2p | TlVCl3 | V1 | 4 | KVCl3 | +0.09 ± 0.13 | +0.16 | yes |
| Rb 3d | F1-1996 | Rb1 | 1 | RbVCl3 | -0.38 ± <0.01 | -0.27 | yes |
| Rb 3d | F1-1996 | Rb2 | 1 | RbVCl3 | -0.31 ± <0.01 | -0.23 | yes |
| Rb 3d | F1-1996 | Rb3 | 1 | RbVCl3 | -0.33 ± <0.01 | -0.23 | no |
| Rb 3d | F1-1996 | Rb4 | 1 | RbVCl3 | -0.28 ± <0.01 | -0.20 | no |
| Rb 3d | F1-975 | Rb1 | 1 | RbVCl3 | -0.40 ± <0.01 | -0.29 | yes |
| Rb 3d | F1-975 | Rb2 | 1 | RbVCl3 | -0.28 ± 0.01 | -0.20 | no |
| Rb 3d | F1-975 | Rb3 | 1 | RbVCl3 | -0.28 ± <0.01 | -0.20 | yes |
| Rb 3d | F1-975 | Rb4 | 1 | RbVCl3 | -0.27 ± <0.01 | -0.20 | no |
| Tl 4f | F1-1996 | Tl1 | 1 | TlVCl3 | +1.06 ± 0.51 | +0.81 | no |
| Tl 4f | F1-1996 | Tl2 | 1 | TlVCl3 | +1.05 ± 0.51 | +0.81 | yes |
| Tl 4f | F1-1996 | Tl3 | 1 | TlVCl3 | +1.12 ± 0.51 | +0.87 | no |
| Tl 4f | F1-1996 | Tl4 | 1 | TlVCl3 | +1.04 ± 0.51 | +0.79 | no |
| Tl 4f | F1-975 | Tl1 | 1 | TlVCl3 | +1.03 ± 0.51 | +0.79 | no |
| Tl 4f | F1-975 | Tl2 | 1 | TlVCl3 | +1.12 ± 0.51 | +0.88 | no |
| Tl 4f | F1-975 | Tl3 | 1 | TlVCl3 | +1.05 ± 0.51 | +0.81 | yes |
| Tl 4f | F1-975 | Tl4 | 1 | TlVCl3 | +1.09 ± 0.51 | +0.85 | no |

Where a site's hole closes the gap, its crystal's correction for images is in doubt for that site and those that borrow from it, and for the element's mean by their share of its atoms. The difference between the doubts of the two that are compared is added to the ± of a shift, and for each of its two elements to that of a spacing.

The spacing of two elements' lines needs no valence top, and no correction for images while both holes stay compact, so its change from a competing phase is the surer mark. Its error bar is how much the same change, taken from the depths alone, differs in LAK.

| Lines | Phase | Competing phase | Difference of the mean sums (eV) | The same in the competing phase (eV) | Change (eV) |
| --- | --- | --- | --- | --- | --- |
| K 2p − Cl 2p | F1-1996 | KVCl3 | -50.902 | -51.682 | +0.78 ± 0.02 |
| K 2p − Cl 2p | F1-975 | KVCl3 | -50.916 | -51.682 | +0.77 ± 0.02 |
| V 2p − Cl 2p | F1-1996 | KVCl3 | -203.827 | -203.472 | -0.35 ± 0.03 |
| V 2p − Cl 2p | F1-1996 | RbVCl3 | -203.827 | -203.948 | +0.12 ± 0.09 |
| V 2p − Cl 2p | F1-1996 | TlVCl3 | -203.827 | -203.316 | -0.51 ± 0.13 |
| V 2p − Cl 2p | F1-975 | KVCl3 | -203.794 | -203.472 | -0.32 ± 0.03 |
| V 2p − Cl 2p | F1-975 | RbVCl3 | -203.794 | -203.948 | +0.15 ± 0.09 |
| V 2p − Cl 2p | F1-975 | TlVCl3 | -203.794 | -203.316 | -0.48 ± 0.13 |
| Rb 3d − Cl 2p | F1-1996 | RbVCl3 | -16.348 | -16.194 | -0.15 ± <0.01 |
| Rb 3d − Cl 2p | F1-975 | RbVCl3 | -16.339 | -16.194 | -0.15 ± 0.01 |
| Tl 4f − Cl 2p | F1-1996 | TlVCl3 | -158.429 | -158.860 | +0.43 ± 0.53 |
| Tl 4f − Cl 2p | F1-975 | TlVCl3 | -158.430 | -158.860 | +0.43 ± 0.53 |
| V 2p − K 2p | F1-1996 | KVCl3 | -152.925 | -151.790 | -1.13 ± 0.04 |
| V 2p − K 2p | F1-975 | KVCl3 | -152.878 | -151.790 | -1.09 ± 0.04 |
| Rb 3d − V 2p | F1-1996 | RbVCl3 | 187.479 | 187.754 | -0.28 ± 0.08 |
| Rb 3d − V 2p | F1-975 | RbVCl3 | 187.455 | 187.754 | -0.30 ± 0.08 |
| Tl 4f − V 2p | F1-1996 | TlVCl3 | 45.398 | 44.456 | +0.94 ± 0.61 |
| Tl 4f − V 2p | F1-975 | TlVCl3 | 45.364 | 44.456 | +0.91 ± 0.61 |

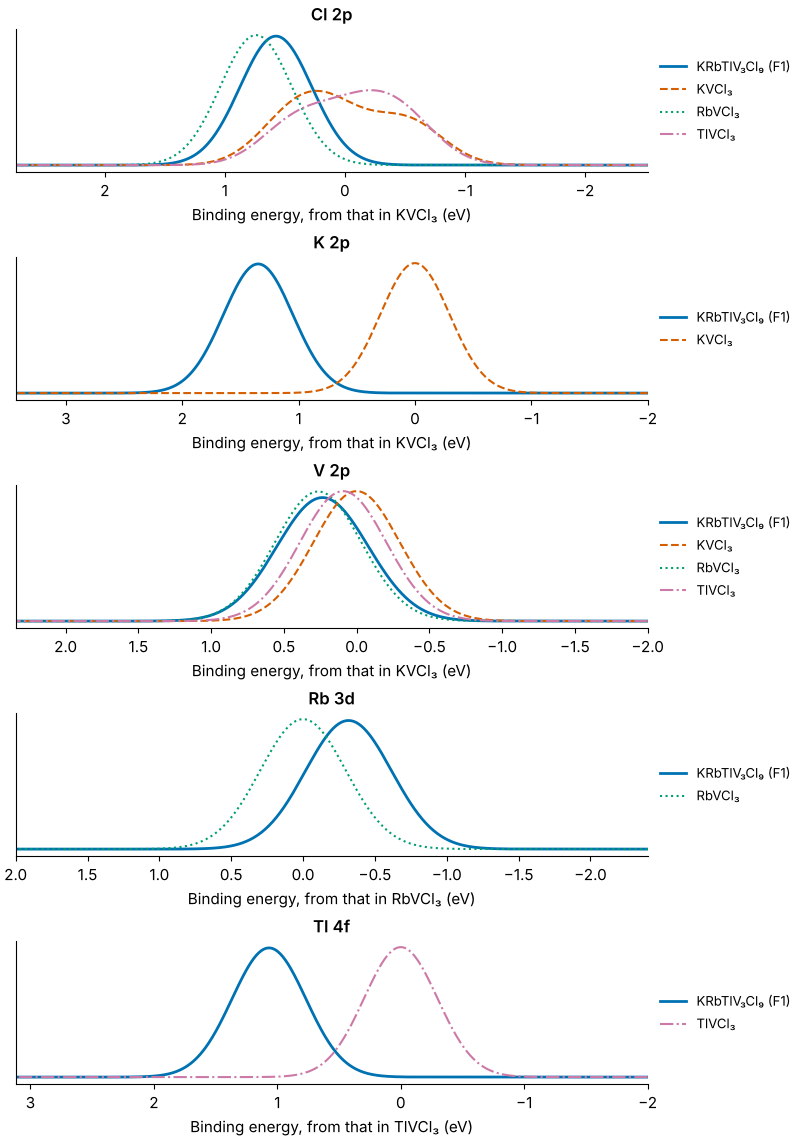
The core-level photoemission lines of KRbTlV3Cl9 (F1) and of its competing phases, with a core hole, in r²SCAN+U. Each crystal's energies are counted from its own valence top, or Fermi level if it has no gap, so unless both are metals, an offset between two crystals' lines includes the difference between those zeros. Each panel's zero is the mean line of the phase that its axis names. Lines are drawn 0.7 eV wide, without spin–orbit partners or satellites. The polymorph's curves are means of F1-1996 and F1-975, weighted by their shares at 300 K.

### Wall times

Each is the whole time from the start to the converged result. Like runs can differ several times over from one machine to another.

```
VASP, r²SCAN+U, core levels, KRbTlV3Cl9 (F1-1996), 60 atoms, 500 eV, 3×2×2 k-points: 81.5 min on 60 virtual CPU cores (Intel(R) Xeon(R) Processor), in patched build r9
VASP, LAK+U, core levels, KRbTlV3Cl9 (F1-1996), 60 atoms, 500 eV, 3×2×2 k-points: 41.8 min on 60 virtual CPU cores (Intel(R) Xeon(R) Processor), in patched build r9
VASP, r²SCAN+U, permittivity, KRbTlV3Cl9 (F1-1996), 60 atoms, 450 eV, 3×3×2 k-points: 52.5 min on 30 virtual CPU cores (Intel(R) Xeon(R) Processor), in patched build r9
VASP, r²SCAN+U, ground state and a hole in Cl2's 2p, KRbTlV3Cl9 (F1-1996), 60 atoms, 450 eV, 3×2×2 k-points: 54.3 min on 16 virtual CPU cores (AMD EPYC), in patched build r9
VASP, r²SCAN+U, ground state and a hole in Cl4's 2p, KRbTlV3Cl9 (F1-1996), 60 atoms, 450 eV, 3×2×2 k-points: 92.8 min on 16 virtual CPU cores (Intel(R) Xeon(R) Processor @ 2.80GHz), in patched build r9
VASP, r²SCAN+U, ground state and a hole in Cl5's 2p, KRbTlV3Cl9 (F1-1996), 60 atoms, 450 eV, 3×2×2 k-points: 54.2 min on 16 virtual CPU cores (Intel(R) Xeon(R) Processor), in patched build r9
VASP, r²SCAN+U, ground state and a hole in Cl17's 2p, KRbTlV3Cl9 (F1-1996), 60 atoms, 450 eV, 3×2×2 k-points: 43.1 min on 16 virtual CPU cores (AMD EPYC), in patched build r9
VASP, r²SCAN+U, ground state and a hole in Cl18's 2p, KRbTlV3Cl9 (F1-1996), 60 atoms, 450 eV, 3×2×2 k-points: 54.4 min on 16 virtual CPU cores (AMD EPYC), in patched build r9
VASP, r²SCAN+U, ground state and a hole in Cl22's 2p, KRbTlV3Cl9 (F1-1996), 60 atoms, 450 eV, 3×2×2 k-points: 54.6 min on 16 virtual CPU cores (AMD EPYC), in patched build r9
VASP, r²SCAN+U, ground state and a hole in Cl31's 2p, KRbTlV3Cl9 (F1-1996), 60 atoms, 450 eV, 3×2×2 k-points: 46.2 min on 16 virtual CPU cores (AMD EPYC), in patched build r9
VASP, r²SCAN+U, ground state and a hole in K2's 2p, KRbTlV3Cl9 (F1-1996), 60 atoms, 450 eV, 3×2×2 k-points: 57.6 min on 16 virtual CPU cores (AMD EPYC), in patched build r9
VASP, r²SCAN+U, ground state and a hole in K3's 2p, KRbTlV3Cl9 (F1-1996), 60 atoms, 450 eV, 3×2×2 k-points: 55.1 min on 16 virtual CPU cores (AMD EPYC), in patched build r9
VASP, r²SCAN+U, ground state and a hole in V1's 2p, KRbTlV3Cl9 (F1-1996), 60 atoms, 450 eV, 3×2×2 k-points: 181.6 min on 16 virtual CPU cores (AMD EPYC), in patched build r9
VASP, r²SCAN+U, ground state and a hole in V3's 2p, KRbTlV3Cl9 (F1-1996), 60 atoms, 450 eV, 3×2×2 k-points: 178.0 min on 16 virtual CPU cores (AMD EPYC), in patched build r9
VASP, r²SCAN+U, ground state and a hole in V4's 2p, KRbTlV3Cl9 (F1-1996), 60 atoms, 450 eV, 3×2×2 k-points: 68.4 min on 16 virtual CPU cores (AMD EPYC), in patched build r9
VASP, r²SCAN+U, ground state and a hole in V8's 2p, KRbTlV3Cl9 (F1-1996), 60 atoms, 450 eV, 3×2×2 k-points: 221.0 min on 16 virtual CPU cores (AMD EPYC), in patched build r9
VASP, r²SCAN+U, ground state and a hole in V10's 2p, KRbTlV3Cl9 (F1-1996), 60 atoms, 450 eV, 3×2×2 k-points: 80.8 min on 16 virtual CPU cores (AMD EPYC), in patched build r9
VASP, r²SCAN+U, ground state and a hole in Rb1's 3d, KRbTlV3Cl9 (F1-1996), 60 atoms, 450 eV, 3×2×2 k-points: 63.3 min on 16 virtual CPU cores (AMD EPYC), in patched build r9
VASP, r²SCAN+U, ground state and a hole in Rb2's 3d, KRbTlV3Cl9 (F1-1996), 60 atoms, 450 eV, 3×2×2 k-points: 56.9 min on 16 virtual CPU cores (Intel(R) Xeon(R) Processor), in patched build r9
VASP, r²SCAN+U, ground state and a hole in Tl2's 4f, KRbTlV3Cl9 (F1-1996), 60 atoms, 450 eV, 3×2×2 k-points: 44.9 min on 16 virtual CPU cores (AMD EPYC), in patched build r9
VASP, r²SCAN+U, core levels, KRbTlV3Cl9 (F1-975), 60 atoms, 500 eV, 3×2×2 k-points: 44.9 min on 60 virtual CPU cores (Intel(R) Xeon(R) Processor), in patched build r9
VASP, LAK+U, core levels, KRbTlV3Cl9 (F1-975), 60 atoms, 500 eV, 3×2×2 k-points: 137.6 min on 60 virtual CPU cores (AMD EPYC), in patched build r9
VASP, r²SCAN+U, permittivity, KRbTlV3Cl9 (F1-975), 60 atoms, 450 eV, 3×3×2 k-points: 79.6 min on 30 virtual CPU cores (Intel(R) Xeon(R) Processor), in patched build r9
VASP, r²SCAN+U, ground state and a hole in Cl1's 2p, KRbTlV3Cl9 (F1-975), 60 atoms, 450 eV, 3×2×2 k-points: 65.9 min on 16 virtual CPU cores (AMD EPYC), in patched build r9
VASP, r²SCAN+U, ground state and a hole in Cl10's 2p, KRbTlV3Cl9 (F1-975), 60 atoms, 450 eV, 3×2×2 k-points: 45.9 min on 16 virtual CPU cores (AMD EPYC), in patched build r9
VASP, r²SCAN+U, ground state and a hole in Cl11's 2p, KRbTlV3Cl9 (F1-975), 60 atoms, 450 eV, 3×2×2 k-points: 45.0 min on 16 virtual CPU cores (AMD EPYC), in patched build r9
VASP, r²SCAN+U, ground state and a hole in Cl17's 2p, KRbTlV3Cl9 (F1-975), 60 atoms, 450 eV, 3×2×2 k-points: 68.9 min on 16 virtual CPU cores (AMD EPYC), in patched build r9
VASP, r²SCAN+U, ground state and a hole in Cl21's 2p, KRbTlV3Cl9 (F1-975), 60 atoms, 450 eV, 3×2×2 k-points: 43.4 min on 16 virtual CPU cores (Intel(R) Xeon(R) Processor), in patched build r9
VASP, r²SCAN+U, ground state and a hole in K2's 2p, KRbTlV3Cl9 (F1-975), 60 atoms, 450 eV, 3×2×2 k-points: 53.4 min on 16 virtual CPU cores (AMD EPYC), in patched build r9
VASP, r²SCAN+U, ground state and a hole in K4's 2p, KRbTlV3Cl9 (F1-975), 60 atoms, 450 eV, 3×2×2 k-points: 73.2 min on 16 virtual CPU cores (Intel(R) Xeon(R) Processor @ 2.80GHz), in patched build r9
VASP, r²SCAN+U, ground state and a hole in V3's 2p, KRbTlV3Cl9 (F1-975), 60 atoms, 450 eV, 3×2×2 k-points: 190.9 min on 16 virtual CPU cores (AMD EPYC), in patched build r9
VASP, r²SCAN+U, ground state and a hole in V5's 2p, KRbTlV3Cl9 (F1-975), 60 atoms, 450 eV, 3×2×2 k-points: 170.1 min on 16 virtual CPU cores (AMD EPYC), in patched build r9
VASP, r²SCAN+U, ground state and a hole in V9's 2p, KRbTlV3Cl9 (F1-975), 60 atoms, 450 eV, 3×2×2 k-points: 74.9 min on 16 virtual CPU cores (Intel(R) Xeon(R) Processor), in patched build r9
VASP, r²SCAN+U, ground state and a hole in V11's 2p, KRbTlV3Cl9 (F1-975), 60 atoms, 450 eV, 3×2×2 k-points: 199.3 min on 16 virtual CPU cores (AMD EPYC), in patched build r9
VASP, r²SCAN+U, ground state and a hole in Rb1's 3d, KRbTlV3Cl9 (F1-975), 60 atoms, 450 eV, 3×2×2 k-points: 57.5 min on 16 virtual CPU cores (AMD EPYC), in patched build r9
VASP, r²SCAN+U, ground state and a hole in Rb3's 3d, KRbTlV3Cl9 (F1-975), 60 atoms, 450 eV, 3×2×2 k-points: 59.0 min on 16 virtual CPU cores (AMD EPYC), in patched build r9
VASP, r²SCAN+U, ground state and a hole in Tl3's 4f, KRbTlV3Cl9 (F1-975), 60 atoms, 450 eV, 3×2×2 k-points: 56.4 min on 16 virtual CPU cores (AMD EPYC), in patched build r9
VASP, r²SCAN+U, core levels, KVCl3, 20 atoms, 500 eV, 6×3×2 k-points: 8.2 min on 16 virtual CPU cores (AMD EPYC), in patched build r8
VASP, LAK+U, core levels, KVCl3, 20 atoms, 500 eV, 6×3×2 k-points: 8.1 min on 16 virtual CPU cores (AMD EPYC), in patched build r8
VASP, r²SCAN+U, permittivity, KVCl3, 20 atoms, 450 eV, 7×3×2 k-points: 9.9 min on 16 virtual CPU cores (AMD EPYC), in patched build r8
VASP, r²SCAN+U, ground state and a hole in Cl1's 2p, KVCl3, 60 atoms, 450 eV, 2×2×2 k-points: 52.6 min on 16 virtual CPU cores (AMD EPYC), in patched build r8
VASP, r²SCAN+U, ground state and a hole in Cl2's 2p, KVCl3, 60 atoms, 450 eV, 2×2×2 k-points: 75.3 min on 16 virtual CPU cores (Intel(R) Xeon(R) Processor), in patched build r8
VASP, r²SCAN+U, ground state and a hole in K1's 2p, KVCl3, 60 atoms, 450 eV, 2×2×2 k-points: 60.4 min on 16 virtual CPU cores (AMD EPYC), in patched build r8
VASP, r²SCAN+U, ground state and a hole in V1's 2p, KVCl3, 60 atoms, 450 eV, 2×2×2 k-points: 84.1 min on 16 virtual CPU cores (AMD EPYC), in patched build r8
VASP, r²SCAN+U, core levels, RbVCl3, 10 atoms, 500 eV, 4×4×4 k-points: 3.9 min on 16 virtual CPU cores (AMD EPYC), in patched build r8
VASP, LAK+U, core levels, RbVCl3, 10 atoms, 500 eV, 4×4×4 k-points: 3.0 min on 16 virtual CPU cores (AMD EPYC), in patched build r8
VASP, r²SCAN+U, permittivity, RbVCl3, 10 atoms, 450 eV, 5×5×5 k-points: 6.3 min on 16 virtual CPU cores (AMD EPYC), in patched build r8
VASP, r²SCAN+U, ground state and a hole in Cl1's 2p, RbVCl3, 50 atoms, 450 eV, 3×2×2 k-points: 35.2 min on 16 virtual CPU cores (AMD EPYC), in patched build r8
VASP, r²SCAN+U, ground state and a hole in V1's 2p, RbVCl3, 50 atoms, 450 eV, 3×2×2 k-points: 79.7 min on 16 virtual CPU cores (Intel(R) Xeon(R) Processor), in patched build r8
VASP, r²SCAN+U, ground state and a hole in V2's 2p, RbVCl3, 50 atoms, 450 eV, 3×2×2 k-points: 70.7 min on 16 virtual CPU cores (AMD EPYC), in patched build r8
VASP, r²SCAN+U, ground state and a hole in Rb1's 3d, RbVCl3, 50 atoms, 450 eV, 3×2×2 k-points: 88.4 min on 60 virtual CPU cores (Intel(R) Xeon(R) Processor), in patched build r8
VASP, r²SCAN+U, core levels, TlVCl3, 20 atoms, 500 eV, 6×3×2 k-points: 19.4 min on 16 virtual CPU cores (Intel(R) Xeon(R) Processor), in patched build r8
VASP, LAK+U, core levels, TlVCl3, 20 atoms, 500 eV, 6×3×2 k-points: 13.3 min on 16 virtual CPU cores (Intel(R) Xeon(R) Processor @ 2.80GHz), in patched build r8
VASP, r²SCAN+U, permittivity, TlVCl3, 20 atoms, 450 eV, 7×3×2 k-points: 13.3 min on 16 virtual CPU cores (AMD EPYC), in patched build r8
VASP, r²SCAN+U, ground state and a hole in Cl2's 2p, TlVCl3, 60 atoms, 450 eV, 3×2×2 k-points: 41.3 min on 16 virtual CPU cores (AMD EPYC), in patched build r8
VASP, r²SCAN+U, ground state and a hole in Cl3's 2p, TlVCl3, 60 atoms, 450 eV, 3×2×2 k-points: 59.1 min on 16 virtual CPU cores (AMD EPYC), in patched build r8
VASP, r²SCAN+U, ground state and a hole in V1's 2p, TlVCl3, 60 atoms, 450 eV, 3×2×2 k-points: 221.8 min on 16 virtual CPU cores (Intel(R) Xeon(R) Processor), in patched build r8
VASP, r²SCAN+U, ground state and a hole in Tl1's 4f, TlVCl3, 60 atoms, 450 eV, 3×2×2 k-points: 56.7 min on 16 virtual CPU cores (AMD EPYC), in patched build r8
```

## Valence photoemission of KRbTlV3Cl9, polymorph F1

An X-ray ejects a valence electron from close to a nucleus, where its orbital is much as in the free atom. So the spectrum is the density of filled states, with each element's s, p, d and f parts weighted by that atomic shell's cross-section: I(E) = Σ (σ/s) × D(E), with s the share that is explained below. The weights fall at different rates as the photons harden, so two photon energies tell the orbitals apart.

The states are from r²SCAN+U, at a cutoff of 500 eV, on the structure that r²SCAN+rVV10 relaxed, and are repeated in LAK, a meta-GGA of another design, for an error bar. Their energies are Kohn–Sham levels, which put localised bands at too small a binding energy. Spin–orbit splitting, satellites, lifetimes and the angle of emission are left out. Spectra are broadened to 0.6 eV at half height.

A cross-section is for a whole electron, while D(E) counts only the part of each state that lies inside the atoms' spheres. So each cross-section is divided by the share of the free atom's orbital that lies inside the same sphere. That is rough where the share is small, as for a cation's empty outer shells.

Nothing bound by more than 34 eV is shown.

Orderings of polymorph F1: F1-1996, P1, 60 atoms, standing for orderings with 44% of the polymorph's weight at 300 K; F1-975, P1, 60 atoms, standing for orderings with 29% of the polymorph's weight at 300 K.

Spins in F1-1996 are parallel (ferromagnetic), as relaxed, which need not be the lowest order; in F1-975 are parallel (ferromagnetic), as relaxed, which need not be the lowest order; in KVCl3 are parallel (ferromagnetic), as relaxed, which need not be the lowest order; in RbVCl3 are parallel (ferromagnetic), as relaxed, which need not be the lowest order; in TlVCl3 are parallel (ferromagnetic), as relaxed, which need not be the lowest order. U − J is 1 eV on V (set by HSE06's moment in polymorph F2), in r²SCAN and LAK alike. The orbitals' filling isn't controlled, so a shell that can be filled in several ways need not be in the lowest, or in the same one in every run.

For reference, KVCl3, RbVCl3 and TlVCl3 are relaxed in the same way and put through the same calculation. They made up the lowest mixture of competing phases at 0 K in the learned potential of the structure search. DFT may favour another mixture, so a sample that split could hold other phases, with other spectra.

The cross-sections are calculated for free atoms in their ground configurations, in the Hartree–Fock–Slater model, without relativity. For each electron of a shell l they are σ = (4π²αω/3)[l R(l − 1)² + (l + 1) R(l + 1)²]/(2l + 1), with R the radial dipole integral to the continuum. Each orbital is given the cross-section of the element's outermost shell of that kind. Where the filled s or p shell beneath is in the valence too, states within 6 eV of that deep band's peak are given the deep shell's cross-section instead. A d or f part with no such shell in the valence is mostly the neighbours' tails, and gets no weight.

| Shell | Level in the free atom (eV) | Barns per electron at 1.5 keV | Barns per electron at 6 keV | Radius set for the sphere (Å) | Share inside it |
| --- | --- | --- | --- | --- | --- |
| Cl 3s | -24.7 | 1230 | 44.4 | 1.1 | 0.851 |
| Cl 3p | -12.3 | 378 | 3.89 | 1.1 | 0.719 |
| K 4s | -4.2 | 92.7 | 3.65 | 1.45 | 0.0918 |
| K 3s | -40.2 | 1890 | 75.2 | 1.45 | 0.992 |
| K 4p | -2.7 | 19.1 | 0.226 | 1.45 | 0.0236 |
| K 3p | -23.6 | 799 | 9.34 | 1.45 | 0.975 |
| V 4s | -6.6 | 262 | 11.9 | 1.45 | 0.361 |
| V 4p | -3.5 | 66.4 | 1 | 1.45 | 0.122 |
| V 3d | -9.8 | 137 | 0.454 | 1.45 | 0.957 |
| Rb 5s | -4.0 | 94.8 | 5.84 | 1.45 | 0.0643 |
| Rb 4s | -35.6 | 1690 | 105 | 1.45 | 0.981 |
| Rb 5p | -2.5 | 39.7 | 1.16 | 1.45 | 0.0171 |
| Rb 4p | -20.1 | 1380 | 40.5 | 1.45 | 0.94 |
| Tl 6s | -10.0 | 470 | 36.6 | 1.45 | 0.576 |
| Tl 5d | -24.0 | 3410 | 132 | 1.45 | 0.985 |
| K 3d | -1.8 | 2.96 | 0.00784 | 1.45 | 0.185 |
| Tl 6p | -4.6 | 237 | 17.1 | 1.45 | 0.273 |

### KRbTlV3Cl9, polymorph F1, ordering F1-1996

In r²SCAN+U, on a 3×3×2 mesh, the highest filled level is at 3.9424 eV. The settings and the last cycles are below, and then, as a sample of VASP's projections, those of the highest filled band of spin up at the first k-point. The atoms are 36 Cl, 4 K, 12 V, 4 Rb, 4 Tl, in that order.

```
ENCUT = 500
ISMEAR = 0
SIGMA = 0.03
ISPIN = 2
LDAU = True
LDAUL = -1 -1 2 -1 -1
LDAUU = 0.0 0.0 1.0 0.0 0.0
METAGGA = R2SCAN
LORBIT = 1
RWIGS = 1.1 1.45 1.45 1.45 1.45

       N       E                     dE             d eps       ncg     rms          rms(c)
DAV:  24    -0.823872488897E+03   -0.13243E-04   -0.10801E-03 22168   0.121E-01    0.120E-01
DAV:  25    -0.823872451333E+03    0.37564E-04   -0.64210E-05 11696   0.710E-02
   1 F= -.82387245E+03 E0= -.82387245E+03  d E =-.243285E-73  mag=    36.0013

band   288 # energy    3.94244781 # occ.  1.00000000
ion      s     py     pz     px    dxy    dyz    dz2    dxz  x2-y2  fy3x2   fxyz   fyz2    fz3   fxz2   fzx2    fx3    tot
    1  0.000  0.000  0.000  0.000  0.000  0.000  0.000  0.000  0.000  0.000  0.000  0.000  0.000  0.000  0.000  0.000  0.001
    2  0.000  0.000  0.000  0.000  0.000  0.000  0.000  0.000  0.000  0.000  0.000  0.000  0.000  0.000  0.000  0.000  0.001
    3  0.000  0.000  0.000  0.000  0.000  0.000  0.000  0.000  0.000  0.000  0.000  0.000  0.000  0.000  0.000  0.000  0.001
    4  0.000  0.000  0.000  0.000  0.000  0.000  0.000  0.000  0.000  0.000  0.000  0.000  0.000  0.000  0.000  0.000  0.001
    5  0.000  0.000  0.001  0.001  0.000  0.000  0.000  0.000  0.000  0.000  0.000  0.000  0.000  0.000  0.000  0.000  0.001
    6  0.000  0.000  0.000  0.000  0.000  0.000  0.000  0.000  0.000  0.000  0.000  0.000  0.000  0.000  0.000  0.000  0.001
    7  0.000  0.000  0.001  0.001  0.000  0.000  0.000  0.000  0.000  0.000  0.000  0.000  0.000  0.000  0.000  0.000  0.001
    8  0.000  0.000  0.001  0.000  0.000  0.000  0.000  0.000  0.000  0.000  0.000  0.000  0.000  0.000  0.000  0.000  0.001
    9  0.000  0.000  0.000  0.000  0.000  0.000  0.000  0.000  0.000  0.000  0.000  0.000  0.000  0.000  0.000  0.000  0.001
   10  0.000  0.000  0.000  0.000  0.000  0.000  0.000  0.000  0.000  0.000  0.000  0.000  0.000  0.000  0.000  0.000  0.001
   11  0.000  0.000  0.000  0.000  0.000  0.000  0.000  0.000  0.000  0.000  0.000  0.000  0.000  0.000  0.000  0.000  0.001
   12  0.000  0.000  0.000  0.000  0.000  0.000  0.000  0.000  0.000  0.000  0.000  0.000  0.000  0.000  0.000  0.000  0.001
   13  0.000  0.000  0.001  0.000  0.000  0.000  0.000  0.000  0.000  0.000  0.000  0.000  0.000  0.000  0.000  0.000  0.001
   14  0.000  0.000  0.000  0.000  0.000  0.000  0.000  0.000  0.000  0.000  0.000  0.000  0.000  0.000  0.000  0.000  0.001
   15  0.000  0.000  0.000  0.000  0.000  0.000  0.000  0.000  0.000  0.000  0.000  0.000  0.000  0.000  0.000  0.000  0.001
   16  0.000  0.000  0.001  0.000  0.000  0.000  0.000  0.000  0.000  0.000  0.000  0.000  0.000  0.000  0.000  0.000  0.001
   17  0.000  0.000  0.001  0.000  0.000  0.000  0.000  0.000  0.000  0.000  0.000  0.000  0.000  0.000  0.000  0.000  0.001
   18  0.000  0.000  0.000  0.000  0.000  0.000  0.000  0.000  0.000  0.000  0.000  0.000  0.000  0.000  0.000  0.000  0.001
   19  0.000  0.000  0.001  0.000  0.000  0.000  0.000  0.000  0.000  0.000  0.000  0.000  0.000  0.000  0.000  0.000  0.001
   20  0.000  0.000  0.000  0.000  0.000  0.000  0.000  0.000  0.000  0.000  0.000  0.000  0.000  0.000  0.000  0.000  0.001
   21  0.000  0.000  0.000  0.000  0.000  0.000  0.000  0.000  0.000  0.000  0.000  0.000  0.000  0.000  0.000  0.000  0.001
   22  0.000  0.000  0.001  0.000  0.000  0.000  0.000  0.000  0.000  0.000  0.000  0.000  0.000  0.000  0.000  0.000  0.001
   23  0.000  0.000  0.000  0.000  0.000  0.000  0.000  0.000  0.000  0.000  0.000  0.000  0.000  0.000  0.000  0.000  0.001
   24  0.000  0.000  0.000  0.000  0.000  0.000  0.000  0.000  0.000  0.000  0.000  0.000  0.000  0.000  0.000  0.000  0.001
   25  0.000  0.000  0.000  0.000  0.000  0.000  0.000  0.000  0.000  0.000  0.000  0.000  0.000  0.000  0.000  0.000  0.001
   26  0.000  0.000  0.000  0.000  0.000  0.000  0.000  0.000  0.000  0.000  0.000  0.000  0.000  0.000  0.000  0.000  0.001
   27  0.000  0.000  0.000  0.000  0.000  0.000  0.000  0.000  0.000  0.000  0.000  0.000  0.000  0.000  0.000  0.000  0.001
   28  0.000  0.000  0.000  0.000  0.000  0.000  0.000  0.000  0.000  0.000  0.000  0.000  0.000  0.000  0.000  0.000  0.001
   29  0.000  0.000  0.000  0.000  0.000  0.000  0.000  0.000  0.000  0.000  0.000  0.000  0.000  0.000  0.000  0.000  0.001
   30  0.000  0.000  0.000  0.000  0.000  0.000  0.000  0.000  0.000  0.000  0.000  0.000  0.000  0.000  0.000  0.000  0.001
   31  0.000  0.000  0.000  0.000  0.000  0.000  0.000  0.000  0.000  0.000  0.000  0.000  0.000  0.000  0.000  0.000  0.001
   32  0.000  0.000  0.000  0.000  0.000  0.000  0.000  0.000  0.000  0.000  0.000  0.000  0.000  0.000  0.000  0.000  0.001
   33  0.000  0.000  0.000  0.000  0.000  0.000  0.000  0.000  0.000  0.000  0.000  0.000  0.000  0.000  0.000  0.000  0.001
   34  0.000  0.000  0.000  0.000  0.000  0.000  0.000  0.000  0.000  0.000  0.000  0.000  0.000  0.000  0.000  0.000  0.001
   35  0.000  0.000  0.000  0.000  0.000  0.000  0.000  0.000  0.000  0.000  0.000  0.000  0.000  0.000  0.000  0.000  0.001
   36  0.000  0.000  0.000  0.000  0.000  0.000  0.000  0.000  0.000  0.000  0.000  0.000  0.000  0.000  0.000  0.000  0.001
   37  0.000  0.000  0.000  0.000  0.000  0.000  0.000  0.000  0.000  0.000  0.000  0.000  0.000  0.000  0.000  0.000  0.000
   38  0.000  0.000  0.000  0.000  0.000  0.000  0.000  0.000  0.000  0.000  0.000  0.000  0.000  0.000  0.000  0.000  0.000
   39  0.000  0.000  0.000  0.000  0.000  0.000  0.000  0.000  0.000  0.000  0.000  0.000  0.000  0.000  0.000  0.000  0.000
   40  0.000  0.000  0.000  0.000  0.000  0.000  0.000  0.000  0.000  0.000  0.000  0.000  0.000  0.000  0.000  0.000  0.000
   41  0.000  0.000  0.000  0.000  0.009  0.010  0.005  0.062  0.010  0.000  0.000  0.000  0.000  0.000  0.000  0.000  0.097
   42  0.000  0.000  0.000  0.000  0.006  0.007  0.003  0.037  0.006  0.000  0.000  0.000  0.000  0.000  0.000  0.000  0.058
   43  0.000  0.000  0.000  0.000  0.008  0.009  0.005  0.058  0.009  0.000  0.000  0.000  0.000  0.000  0.000  0.000  0.089
   44  0.000  0.000  0.000  0.000  0.006  0.006  0.003  0.036  0.005  0.000  0.000  0.000  0.000  0.000  0.000  0.000  0.057
   45  0.000  0.000  0.000  0.000  0.009  0.011  0.005  0.060  0.008  0.000  0.000  0.000  0.000  0.000  0.000  0.000  0.094
   46  0.000  0.000  0.000  0.000  0.007  0.007  0.004  0.040  0.006  0.000  0.000  0.000  0.000  0.000  0.000  0.000  0.063
   47  0.000  0.000  0.000  0.000  0.009  0.010  0.006  0.066  0.009  0.000  0.000  0.000  0.000  0.000  0.000  0.000  0.101
   48  0.000  0.000  0.000  0.000  0.006  0.007  0.004  0.044  0.006  0.000  0.000  0.000  0.000  0.000  0.000  0.000  0.066
   49  0.000  0.000  0.000  0.000  0.009  0.009  0.004  0.053  0.008  0.000  0.000  0.000  0.000  0.000  0.000  0.000  0.082
   50  0.000  0.000  0.000  0.000  0.006  0.008  0.004  0.043  0.007  0.000  0.000  0.000  0.000  0.000  0.000  0.000  0.068
   51  0.000  0.000  0.000  0.000  0.009  0.010  0.004  0.056  0.008  0.000  0.000  0.000  0.000  0.000  0.000  0.000  0.088
   52  0.000  0.000  0.000  0.000  0.006  0.006  0.004  0.040  0.006  0.000  0.000  0.000  0.000  0.000  0.000  0.000  0.062
   53  0.000  0.000  0.000  0.000  0.000  0.000  0.000  0.000  0.000  0.000  0.000  0.000  0.000  0.000  0.000  0.000  0.000
   54  0.000  0.000  0.000  0.000  0.000  0.000  0.000  0.000  0.000  0.000  0.000  0.000  0.000  0.000  0.000  0.000  0.000
   55  0.000  0.000  0.000  0.000  0.000  0.000  0.000  0.000  0.000  0.000  0.000  0.000  0.000  0.000  0.000  0.000  0.000
   56  0.000  0.000  0.000  0.000  0.000  0.000  0.000  0.000  0.000  0.000  0.000  0.000  0.000  0.000  0.000  0.000  0.000
   57  0.000  0.000  0.000  0.000  0.000  0.000  0.000  0.000  0.000  0.000  0.000  0.000  0.000  0.000  0.000  0.000  0.000
   58  0.000  0.000  0.000  0.000  0.000  0.000  0.000  0.000  0.000  0.000  0.000  0.000  0.000  0.000  0.000  0.000  0.000
   59  0.000  0.000  0.000  0.000  0.000  0.000  0.000  0.000  0.000  0.000  0.000  0.000  0.000  0.000  0.000  0.000  0.000
   60  0.000  0.000  0.000  0.000  0.000  0.000  0.000  0.000  0.000  0.000  0.000  0.000  0.000  0.000  0.000  0.000  0.000
tot    0.000  0.003  0.015  0.014  0.091  0.101  0.051  0.596  0.087  0.000  0.000  0.000  0.000  0.000  0.000  0.000  0.959
```

In LAK+U, on a 3×3×2 mesh, the highest filled level is at 3.8533 eV. The settings and the last cycles are below, and then, as a sample of VASP's projections, those of the highest filled band of spin up at the first k-point. The atoms are 36 Cl, 4 K, 12 V, 4 Rb, 4 Tl, in that order.

```
ENCUT = 500
ISMEAR = 0
SIGMA = 0.03
ISPIN = 2
LDAU = True
LDAUL = -1 -1 2 -1 -1
LDAUU = 0.0 0.0 1.0 0.0 0.0
METAGGA = LAK
LORBIT = 1
RWIGS = 1.1 1.45 1.45 1.45 1.45

       N       E                     dE             d eps       ncg     rms          rms(c)
DAV:  22     0.170397675852E+03   -0.28593E-04   -0.94811E-04 19832   0.110E-01    0.983E-02
DAV:  23     0.170397702373E+03    0.26520E-04   -0.81391E-05 11728   0.564E-02
   1 F= 0.17039770E+03 E0= 0.17039770E+03  d E =-.207413E-13  mag=    35.9990

band   288 # energy    3.85332550 # occ.  1.00000000
ion      s     py     pz     px    dxy    dyz    dz2    dxz  x2-y2  fy3x2   fxyz   fyz2    fz3   fxz2   fzx2    fx3    tot
    1  0.000  0.000  0.000  0.000  0.000  0.000  0.000  0.000  0.000  0.000  0.000  0.000  0.000  0.000  0.000  0.000  0.001
    2  0.000  0.000  0.000  0.000  0.000  0.000  0.000  0.000  0.000  0.000  0.000  0.000  0.000  0.000  0.000  0.000  0.001
    3  0.000  0.000  0.000  0.000  0.000  0.000  0.000  0.000  0.000  0.000  0.000  0.000  0.000  0.000  0.000  0.000  0.001
    4  0.000  0.000  0.000  0.000  0.000  0.000  0.000  0.000  0.000  0.000  0.000  0.000  0.000  0.000  0.000  0.000  0.001
    5  0.000  0.000  0.001  0.001  0.000  0.000  0.000  0.000  0.000  0.000  0.000  0.000  0.000  0.000  0.000  0.000  0.001
    6  0.000  0.000  0.000  0.000  0.000  0.000  0.000  0.000  0.000  0.000  0.000  0.000  0.000  0.000  0.000  0.000  0.001
    7  0.000  0.000  0.001  0.001  0.000  0.000  0.000  0.000  0.000  0.000  0.000  0.000  0.000  0.000  0.000  0.000  0.001
    8  0.000  0.000  0.001  0.000  0.000  0.000  0.000  0.000  0.000  0.000  0.000  0.000  0.000  0.000  0.000  0.000  0.001
    9  0.000  0.000  0.000  0.000  0.000  0.000  0.000  0.000  0.000  0.000  0.000  0.000  0.000  0.000  0.000  0.000  0.001
   10  0.000  0.000  0.000  0.000  0.000  0.000  0.000  0.000  0.000  0.000  0.000  0.000  0.000  0.000  0.000  0.000  0.001
   11  0.000  0.000  0.000  0.000  0.000  0.000  0.000  0.000  0.000  0.000  0.000  0.000  0.000  0.000  0.000  0.000  0.001
   12  0.000  0.000  0.000  0.000  0.000  0.000  0.000  0.000  0.000  0.000  0.000  0.000  0.000  0.000  0.000  0.000  0.001
   13  0.000  0.000  0.001  0.000  0.000  0.000  0.000  0.000  0.000  0.000  0.000  0.000  0.000  0.000  0.000  0.000  0.001
   14  0.000  0.000  0.000  0.000  0.000  0.000  0.000  0.000  0.000  0.000  0.000  0.000  0.000  0.000  0.000  0.000  0.001
   15  0.000  0.000  0.000  0.000  0.000  0.000  0.000  0.000  0.000  0.000  0.000  0.000  0.000  0.000  0.000  0.000  0.001
   16  0.000  0.000  0.001  0.000  0.000  0.000  0.000  0.000  0.000  0.000  0.000  0.000  0.000  0.000  0.000  0.000  0.001
   17  0.000  0.000  0.001  0.000  0.000  0.000  0.000  0.000  0.000  0.000  0.000  0.000  0.000  0.000  0.000  0.000  0.001
   18  0.000  0.000  0.000  0.000  0.000  0.000  0.000  0.000  0.000  0.000  0.000  0.000  0.000  0.000  0.000  0.000  0.001
   19  0.000  0.000  0.001  0.000  0.000  0.000  0.000  0.000  0.000  0.000  0.000  0.000  0.000  0.000  0.000  0.000  0.001
   20  0.000  0.000  0.000  0.000  0.000  0.000  0.000  0.000  0.000  0.000  0.000  0.000  0.000  0.000  0.000  0.000  0.001
   21  0.000  0.000  0.000  0.000  0.000  0.000  0.000  0.000  0.000  0.000  0.000  0.000  0.000  0.000  0.000  0.000  0.001
   22  0.000  0.000  0.001  0.000  0.000  0.000  0.000  0.000  0.000  0.000  0.000  0.000  0.000  0.000  0.000  0.000  0.001
   23  0.000  0.000  0.000  0.000  0.000  0.000  0.000  0.000  0.000  0.000  0.000  0.000  0.000  0.000  0.000  0.000  0.001
   24  0.000  0.000  0.000  0.000  0.000  0.000  0.000  0.000  0.000  0.000  0.000  0.000  0.000  0.000  0.000  0.000  0.001
   25  0.000  0.000  0.000  0.000  0.000  0.000  0.000  0.000  0.000  0.000  0.000  0.000  0.000  0.000  0.000  0.000  0.001
   26  0.000  0.000  0.000  0.000  0.000  0.000  0.000  0.000  0.000  0.000  0.000  0.000  0.000  0.000  0.000  0.000  0.001
   27  0.000  0.000  0.000  0.000  0.000  0.000  0.000  0.000  0.000  0.000  0.000  0.000  0.000  0.000  0.000  0.000  0.001
   28  0.000  0.000  0.000  0.000  0.000  0.000  0.000  0.000  0.000  0.000  0.000  0.000  0.000  0.000  0.000  0.000  0.001
   29  0.000  0.000  0.000  0.000  0.000  0.000  0.000  0.000  0.000  0.000  0.000  0.000  0.000  0.000  0.000  0.000  0.001
   30  0.000  0.000  0.000  0.000  0.000  0.000  0.000  0.000  0.000  0.000  0.000  0.000  0.000  0.000  0.000  0.000  0.001
   31  0.000  0.000  0.000  0.000  0.000  0.000  0.000  0.000  0.000  0.000  0.000  0.000  0.000  0.000  0.000  0.000  0.001
   32  0.000  0.000  0.000  0.000  0.000  0.000  0.000  0.000  0.000  0.000  0.000  0.000  0.000  0.000  0.000  0.000  0.001
   33  0.000  0.000  0.000  0.000  0.000  0.000  0.000  0.000  0.000  0.000  0.000  0.000  0.000  0.000  0.000  0.000  0.001
   34  0.000  0.000  0.000  0.000  0.000  0.000  0.000  0.000  0.000  0.000  0.000  0.000  0.000  0.000  0.000  0.000  0.001
   35  0.000  0.000  0.000  0.000  0.000  0.000  0.000  0.000  0.000  0.000  0.000  0.000  0.000  0.000  0.000  0.000  0.001
   36  0.000  0.000  0.000  0.000  0.000  0.000  0.000  0.000  0.000  0.000  0.000  0.000  0.000  0.000  0.000  0.000  0.001
   37  0.000  0.000  0.000  0.000  0.000  0.000  0.000  0.000  0.000  0.000  0.000  0.000  0.000  0.000  0.000  0.000  0.000
   38  0.000  0.000  0.000  0.000  0.000  0.000  0.000  0.000  0.000  0.000  0.000  0.000  0.000  0.000  0.000  0.000  0.000
   39  0.000  0.000  0.000  0.000  0.000  0.000  0.000  0.000  0.000  0.000  0.000  0.000  0.000  0.000  0.000  0.000  0.000
   40  0.000  0.000  0.000  0.000  0.000  0.000  0.000  0.000  0.000  0.000  0.000  0.000  0.000  0.000  0.000  0.000  0.000
   41  0.000  0.000  0.000  0.000  0.009  0.010  0.005  0.061  0.010  0.000  0.000  0.000  0.000  0.000  0.000  0.000  0.095
   42  0.000  0.000  0.000  0.000  0.006  0.007  0.003  0.039  0.006  0.000  0.000  0.000  0.000  0.000  0.000  0.000  0.061
   43  0.000  0.000  0.000  0.000  0.008  0.009  0.005  0.056  0.009  0.000  0.000  0.000  0.000  0.000  0.000  0.000  0.087
   44  0.000  0.000  0.000  0.000  0.006  0.007  0.003  0.037  0.005  0.000  0.000  0.000  0.000  0.000  0.000  0.000  0.058
   45  0.000  0.000  0.000  0.000  0.009  0.011  0.005  0.057  0.008  0.000  0.000  0.000  0.000  0.000  0.000  0.000  0.089
   46  0.000  0.000  0.000  0.000  0.007  0.008  0.004  0.041  0.006  0.000  0.000  0.000  0.000  0.000  0.000  0.000  0.066
   47  0.000  0.000  0.000  0.000  0.009  0.010  0.006  0.064  0.009  0.000  0.000  0.000  0.000  0.000  0.000  0.000  0.098
   48  0.000  0.000  0.000  0.000  0.006  0.007  0.004  0.047  0.006  0.000  0.000  0.000  0.000  0.000  0.000  0.000  0.071
   49  0.000  0.000  0.000  0.000  0.008  0.009  0.004  0.050  0.007  0.000  0.000  0.000  0.000  0.000  0.000  0.000  0.078
   50  0.000  0.000  0.000  0.000  0.007  0.008  0.004  0.047  0.008  0.000  0.000  0.000  0.000  0.000  0.000  0.000  0.074
   51  0.000  0.000  0.000  0.000  0.009  0.009  0.004  0.053  0.008  0.000  0.000  0.000  0.000  0.000  0.000  0.000  0.083
   52  0.000  0.000  0.000  0.000  0.006  0.007  0.004  0.043  0.007  0.000  0.000  0.000  0.000  0.000  0.000  0.000  0.067
   53  0.000  0.000  0.000  0.000  0.000  0.000  0.000  0.000  0.000  0.000  0.000  0.000  0.000  0.000  0.000  0.000  0.000
   54  0.000  0.000  0.000  0.000  0.000  0.000  0.000  0.000  0.000  0.000  0.000  0.000  0.000  0.000  0.000  0.000  0.000
   55  0.000  0.000  0.000  0.000  0.000  0.000  0.000  0.000  0.000  0.000  0.000  0.000  0.000  0.000  0.000  0.000  0.000
   56  0.000  0.000  0.000  0.000  0.000  0.000  0.000  0.000  0.000  0.000  0.000  0.000  0.000  0.000  0.000  0.000  0.000
   57  0.000  0.000  0.000  0.000  0.000  0.000  0.000  0.000  0.000  0.000  0.000  0.000  0.000  0.000  0.000  0.000  0.000
   58  0.000  0.000  0.000  0.000  0.000  0.000  0.000  0.000  0.000  0.000  0.000  0.000  0.000  0.000  0.000  0.000  0.000
   59  0.000  0.000  0.000  0.000  0.000  0.000  0.000  0.000  0.000  0.000  0.000  0.000  0.000  0.000  0.000  0.000  0.000
   60  0.000  0.000  0.000  0.000  0.000  0.000  0.000  0.000  0.000  0.000  0.000  0.000  0.000  0.000  0.000  0.000  0.000
tot    0.000  0.003  0.015  0.014  0.092  0.101  0.051  0.595  0.088  0.000  0.000  0.000  0.000  0.000  0.000  0.000  0.959
```

The filled states of r²SCAN+U, per eV and atom, summed from VASP's projections with a Gaussian of standard deviation 0.15 eV, and the two spectra in barns per eV and atom, are below. Rows with next to no filled states are left out.

| Binding energy (eV) | Cl s | Cl p | Cl d | K s | K p | V s | V p | V d | V f | Rb s | Rb p | Tl s | Tl d | At 1.5 keV | At 6 keV |
| --- | --- | --- | --- | --- | --- | --- | --- | --- | --- | --- | --- | --- | --- | --- | --- |
| -0.4 | 0.000 | 0.000 | 0.000 | 0.000 | 0.000 | 0.000 | 0.000 | 0.001 | 0.000 | 0.000 | 0.000 | 0.000 | 0.000 | 2.21 | 0.00963 |
| -0.2 | 0.000 | 0.001 | 0.000 | 0.000 | 0.000 | 0.000 | 0.000 | 0.026 | 0.000 | 0.000 | 0.000 | 0.000 | 0.000 | 7.24 | 0.0322 |
| 0.0 | 0.000 | 0.004 | 0.000 | 0.000 | 0.000 | 0.000 | 0.000 | 0.102 | 0.000 | 0.000 | 0.000 | 0.000 | 0.000 | 15.6 | 0.073 |
| 0.2 | 0.000 | 0.007 | 0.000 | 0.000 | 0.000 | 0.000 | 0.000 | 0.125 | 0.000 | 0.000 | 0.000 | 0.000 | 0.000 | 28.6 | 0.145 |
| 0.4 | 0.000 | 0.019 | 0.001 | 0.000 | 0.000 | 0.000 | 0.000 | 0.196 | 0.000 | 0.000 | 0.000 | 0.000 | 0.000 | 53.7 | 0.286 |
| 0.6 | 0.000 | 0.048 | 0.003 | 0.000 | 0.000 | 0.000 | 0.000 | 0.514 | 0.000 | 0.000 | 0.000 | 0.000 | 0.000 | 86.5 | 0.457 |
| 0.8 | 0.000 | 0.048 | 0.005 | 0.000 | 0.000 | 0.000 | 0.001 | 0.757 | 0.000 | 0.000 | 0.000 | 0.000 | 0.000 | 98 | 0.501 |
| 1.0 | 0.000 | 0.022 | 0.003 | 0.000 | 0.000 | 0.000 | 0.000 | 0.427 | 0.000 | 0.000 | 0.000 | 0.000 | 0.000 | 73.3 | 0.366 |
| 1.2 | 0.000 | 0.010 | 0.001 | 0.000 | 0.000 | 0.000 | 0.000 | 0.109 | 0.000 | 0.000 | 0.000 | 0.000 | 0.000 | 39.4 | 0.204 |
| 1.4 | 0.000 | 0.009 | 0.001 | 0.000 | 0.000 | 0.000 | 0.000 | 0.076 | 0.000 | 0.000 | 0.000 | 0.000 | 0.000 | 21.3 | 0.127 |
| 1.6 | 0.000 | 0.009 | 0.001 | 0.000 | 0.000 | 0.001 | 0.000 | 0.086 | 0.000 | 0.000 | 0.000 | 0.000 | 0.000 | 14.9 | 0.0995 |
| 1.8 | 0.000 | 0.004 | 0.001 | 0.000 | 0.000 | 0.000 | 0.000 | 0.048 | 0.000 | 0.000 | 0.000 | 0.000 | 0.000 | 9.46 | 0.0659 |
| 2.0 | 0.000 | 0.001 | 0.000 | 0.000 | 0.000 | 0.000 | 0.000 | 0.007 | 0.000 | 0.000 | 0.000 | 0.000 | 0.000 | 4.04 | 0.0283 |
| 2.8 | 0.000 | 0.001 | 0.000 | 0.000 | 0.000 | 0.000 | 0.000 | 0.000 | 0.000 | 0.000 | 0.000 | 0.000 | 0.000 | 16.2 | 0.369 |
| 3.0 | 0.000 | 0.031 | 0.000 | 0.000 | 0.000 | 0.000 | 0.000 | 0.000 | 0.000 | 0.000 | 0.000 | 0.007 | 0.000 | 67.1 | 1.36 |
| 3.2 | 0.000 | 0.218 | 0.000 | 0.000 | 0.000 | 0.000 | 0.002 | 0.003 | 0.002 | 0.000 | 0.000 | 0.028 | 0.000 | 179 | 3.2 |
| 3.4 | 0.001 | 0.619 | 0.000 | 0.000 | 0.000 | 0.000 | 0.007 | 0.008 | 0.006 | 0.000 | 0.001 | 0.038 | 0.000 | 321 | 5.11 |
| 3.6 | 0.001 | 0.821 | 0.000 | 0.000 | 0.000 | 0.001 | 0.011 | 0.014 | 0.008 | 0.000 | 0.001 | 0.028 | 0.001 | 420 | 6.1 |
| 3.8 | 0.001 | 0.809 | 0.000 | 0.000 | 0.001 | 0.001 | 0.013 | 0.025 | 0.008 | 0.000 | 0.001 | 0.021 | 0.001 | 451 | 6.19 |
| 4.0 | 0.002 | 0.787 | 0.000 | 0.000 | 0.001 | 0.001 | 0.014 | 0.040 | 0.006 | 0.000 | 0.002 | 0.019 | 0.001 | 440 | 5.91 |
| 4.2 | 0.002 | 0.669 | 0.000 | 0.000 | 0.001 | 0.002 | 0.012 | 0.053 | 0.004 | 0.000 | 0.001 | 0.018 | 0.001 | 425 | 5.64 |
| 4.4 | 0.003 | 0.723 | 0.000 | 0.000 | 0.000 | 0.002 | 0.012 | 0.088 | 0.004 | 0.000 | 0.001 | 0.015 | 0.001 | 432 | 5.58 |
| 4.6 | 0.003 | 0.805 | 0.000 | 0.000 | 0.001 | 0.002 | 0.016 | 0.111 | 0.004 | 0.000 | 0.002 | 0.011 | 0.001 | 452 | 5.65 |
| 4.8 | 0.003 | 0.780 | 0.000 | 0.000 | 0.001 | 0.003 | 0.027 | 0.088 | 0.003 | 0.000 | 0.003 | 0.007 | 0.001 | 458 | 5.67 |
| 5.0 | 0.004 | 0.762 | 0.000 | 0.000 | 0.001 | 0.004 | 0.035 | 0.068 | 0.003 | 0.000 | 0.004 | 0.007 | 0.001 | 445 | 5.57 |
| 5.2 | 0.004 | 0.690 | 0.000 | 0.000 | 0.002 | 0.004 | 0.034 | 0.057 | 0.002 | 0.000 | 0.005 | 0.005 | 0.001 | 412 | 5.25 |
| 5.4 | 0.003 | 0.602 | 0.000 | 0.001 | 0.002 | 0.005 | 0.032 | 0.052 | 0.001 | 0.001 | 0.004 | 0.003 | 0.001 | 357 | 4.69 |
| 5.6 | 0.004 | 0.449 | 0.000 | 0.001 | 0.001 | 0.009 | 0.025 | 0.040 | 0.000 | 0.000 | 0.003 | 0.003 | 0.001 | 293 | 4.11 |
| 5.8 | 0.005 | 0.326 | 0.000 | 0.000 | 0.001 | 0.025 | 0.015 | 0.022 | 0.000 | 0.000 | 0.001 | 0.004 | 0.000 | 241 | 3.84 |
| 6.0 | 0.008 | 0.300 | 0.000 | 0.000 | 0.000 | 0.043 | 0.010 | 0.013 | 0.000 | 0.000 | 0.001 | 0.007 | 0.000 | 208 | 3.8 |
| 6.2 | 0.007 | 0.249 | 0.000 | 0.000 | 0.000 | 0.042 | 0.006 | 0.014 | 0.000 | 0.000 | 0.001 | 0.008 | 0.000 | 172 | 3.52 |
| 6.4 | 0.005 | 0.144 | 0.000 | 0.000 | 0.000 | 0.026 | 0.003 | 0.012 | 0.000 | 0.000 | 0.000 | 0.009 | 0.000 | 128 | 3.2 |
| 6.6 | 0.003 | 0.068 | 0.000 | 0.000 | 0.000 | 0.011 | 0.001 | 0.006 | 0.000 | 0.000 | 0.000 | 0.028 | 0.000 | 101 | 3.6 |
| 6.8 | 0.002 | 0.073 | 0.000 | 0.000 | 0.000 | 0.006 | 0.002 | 0.006 | 0.000 | 0.000 | 0.000 | 0.080 | 0.000 | 92.3 | 4.28 |
| 7.0 | 0.001 | 0.058 | 0.000 | 0.000 | 0.000 | 0.005 | 0.001 | 0.005 | 0.000 | 0.000 | 0.000 | 0.066 | 0.000 | 72.6 | 3.66 |
| 7.2 | 0.000 | 0.014 | 0.000 | 0.000 | 0.000 | 0.001 | 0.000 | 0.001 | 0.000 | 0.000 | 0.000 | 0.014 | 0.000 | 37.3 | 1.91 |
| 7.4 | 0.000 | 0.001 | 0.000 | 0.000 | 0.000 | 0.000 | 0.000 | 0.000 | 0.000 | 0.000 | 0.000 | 0.001 | 0.000 | 11.4 | 0.582 |
| 11.2 | 0.000 | 0.000 | 0.000 | 0.000 | 0.000 | 0.000 | 0.000 | 0.000 | 0.000 | 0.000 | 0.011 | 0.000 | 0.000 | 168 | 4.97 |
| 11.4 | 0.001 | 0.001 | 0.000 | 0.000 | 0.000 | 0.000 | 0.000 | 0.000 | 0.000 | 0.000 | 0.225 | 0.000 | 0.000 | 529 | 16 |
| 11.6 | 0.003 | 0.003 | 0.000 | 0.000 | 0.000 | 0.000 | 0.000 | 0.000 | 0.000 | 0.000 | 0.847 | 0.000 | 0.003 | 1100 | 35.6 |
| 11.8 | 0.002 | 0.002 | 0.000 | 0.000 | 0.000 | 0.000 | 0.000 | 0.000 | 0.000 | 0.000 | 0.572 | 0.000 | 0.113 | 1990 | 70.8 |
| 12.0 | 0.001 | 0.001 | 0.000 | 0.000 | 0.000 | 0.000 | 0.000 | 0.000 | 0.000 | 0.000 | 0.069 | 0.000 | 0.998 | 3170 | 120 |
| 12.2 | 0.001 | 0.001 | 0.000 | 0.000 | 0.000 | 0.000 | 0.000 | 0.000 | 0.000 | 0.000 | 0.002 | 0.000 | 1.580 | 3440 | 133 |
| 12.4 | 0.000 | 0.000 | 0.000 | 0.000 | 0.000 | 0.000 | 0.000 | 0.000 | 0.000 | 0.000 | 0.000 | 0.000 | 0.455 | 2170 | 83.9 |
| 12.6 | 0.000 | 0.000 | 0.000 | 0.000 | 0.000 | 0.000 | 0.000 | 0.000 | 0.000 | 0.000 | 0.000 | 0.000 | 0.024 | 755 | 29.3 |
| 14.2 | 0.000 | 0.000 | 0.000 | 0.000 | 0.003 | 0.000 | 0.000 | 0.000 | 0.000 | 0.000 | 0.000 | 0.000 | 0.000 | 65 | 0.785 |
| 14.4 | 0.001 | 0.000 | 0.000 | 0.000 | 0.118 | 0.000 | 0.000 | 0.000 | 0.000 | 0.000 | 0.000 | 0.000 | 0.000 | 229 | 2.76 |
| 14.6 | 0.007 | 0.000 | 0.000 | 0.000 | 0.744 | 0.000 | 0.000 | 0.000 | 0.000 | 0.000 | 0.000 | 0.000 | 0.000 | 436 | 5.26 |
| 14.8 | 0.007 | 0.000 | 0.000 | 0.000 | 0.817 | 0.000 | 0.000 | 0.000 | 0.000 | 0.000 | 0.000 | 0.000 | 0.000 | 450 | 5.43 |
| 15.0 | 0.001 | 0.000 | 0.000 | 0.000 | 0.156 | 0.000 | 0.000 | 0.000 | 0.000 | 0.000 | 0.000 | 0.000 | 0.000 | 252 | 3.04 |
| 15.2 | 0.000 | 0.000 | 0.000 | 0.000 | 0.005 | 0.000 | 0.000 | 0.000 | 0.000 | 0.000 | 0.000 | 0.000 | 0.000 | 76.4 | 0.92 |
| 16.2 | 0.016 | 0.000 | 0.000 | 0.000 | 0.000 | 0.000 | 0.000 | 0.000 | 0.000 | 0.000 | 0.000 | 0.000 | 0.000 | 252 | 9.06 |
| 16.4 | 0.327 | 0.000 | 0.000 | 0.000 | 0.001 | 0.000 | 0.003 | 0.006 | 0.000 | 0.000 | 0.000 | 0.000 | 0.000 | 796 | 28.5 |
| 16.6 | 1.354 | 0.000 | 0.000 | 0.000 | 0.004 | 0.001 | 0.014 | 0.019 | 0.003 | 0.000 | 0.001 | 0.000 | 0.000 | 1450 | 51.9 |
| 16.8 | 1.429 | 0.001 | 0.000 | 0.000 | 0.005 | 0.003 | 0.019 | 0.014 | 0.003 | 0.000 | 0.001 | 0.000 | 0.000 | 1580 | 56.8 |
| 17.0 | 0.657 | 0.001 | 0.000 | 0.000 | 0.003 | 0.007 | 0.009 | 0.003 | 0.001 | 0.000 | 0.001 | 0.000 | 0.000 | 1160 | 41.5 |
| 17.2 | 0.399 | 0.001 | 0.000 | 0.000 | 0.002 | 0.013 | 0.003 | 0.000 | 0.000 | 0.000 | 0.000 | 0.000 | 0.000 | 669 | 24.1 |
| 17.4 | 0.196 | 0.001 | 0.000 | 0.000 | 0.001 | 0.008 | 0.001 | 0.000 | 0.000 | 0.000 | 0.000 | 0.000 | 0.000 | 335 | 12.1 |
| 17.6 | 0.029 | 0.000 | 0.000 | 0.000 | 0.000 | 0.001 | 0.000 | 0.000 | 0.000 | 0.000 | 0.000 | 0.000 | 0.000 | 128 | 4.61 |
| 17.8 | 0.001 | 0.000 | 0.000 | 0.000 | 0.000 | 0.000 | 0.000 | 0.000 | 0.000 | 0.000 | 0.000 | 0.000 | 0.000 | 31.5 | 1.14 |
| 27.6 | 0.000 | 0.000 | 0.000 | 0.000 | 0.000 | 0.000 | 0.000 | 0.000 | 0.000 | 0.001 | 0.000 | 0.000 | 0.000 | 49.6 | 3.08 |
| 27.8 | 0.000 | 0.000 | 0.000 | 0.000 | 0.000 | 0.000 | 0.000 | 0.000 | 0.000 | 0.047 | 0.000 | 0.000 | 0.000 | 168 | 10.4 |
| 28.0 | 0.000 | 0.000 | 0.000 | 0.000 | 0.000 | 0.000 | 0.000 | 0.000 | 0.000 | 0.262 | 0.000 | 0.000 | 0.000 | 308 | 19.1 |
| 28.2 | 0.000 | 0.000 | 0.000 | 0.000 | 0.000 | 0.000 | 0.000 | 0.000 | 0.000 | 0.261 | 0.000 | 0.000 | 0.000 | 307 | 19.1 |
| 28.4 | 0.000 | 0.000 | 0.000 | 0.000 | 0.000 | 0.000 | 0.000 | 0.000 | 0.000 | 0.046 | 0.000 | 0.000 | 0.000 | 167 | 10.3 |
| 28.6 | 0.000 | 0.000 | 0.000 | 0.000 | 0.000 | 0.000 | 0.000 | 0.000 | 0.000 | 0.001 | 0.000 | 0.000 | 0.000 | 49 | 3.04 |
| 31.6 | 0.000 | 0.000 | 0.000 | 0.007 | 0.000 | 0.000 | 0.000 | 0.000 | 0.000 | 0.000 | 0.000 | 0.000 | 0.000 | 98.3 | 3.91 |
| 31.8 | 0.000 | 0.000 | 0.000 | 0.117 | 0.000 | 0.000 | 0.000 | 0.000 | 0.000 | 0.000 | 0.000 | 0.000 | 0.000 | 261 | 10.4 |
| 32.0 | 0.000 | 0.000 | 0.000 | 0.332 | 0.000 | 0.000 | 0.000 | 0.000 | 0.000 | 0.000 | 0.000 | 0.000 | 0.000 | 375 | 14.9 |
| 32.2 | 0.000 | 0.000 | 0.000 | 0.161 | 0.000 | 0.000 | 0.000 | 0.000 | 0.000 | 0.000 | 0.000 | 0.000 | 0.000 | 291 | 11.6 |
| 32.4 | 0.000 | 0.000 | 0.000 | 0.013 | 0.000 | 0.000 | 0.000 | 0.000 | 0.000 | 0.000 | 0.000 | 0.000 | 0.000 | 122 | 4.86 |

The peaks at 1.5 keV are below. A peak's place in LAK is the energy that has the same share of the electrons above it.

| Phase | Binding energy (eV) | In LAK (eV) | Height (b/eV per atom) | Made of |
| --- | --- | --- | --- | --- |
| F1-1996 | 0.8 ± <0.1 | 0.8 | 98 | V d 79%, Cl p 20% |
| F1-1996 | 4.8 ± 0.1 | 4.7 | 458 | Cl p 89% |
| F1-1996 | 12.1 ± 0.1 | 12.0 | 3510 | Tl d 95% |
| F1-1996 | 14.7 ± <0.1 | 14.7 | 478 | K p 98% |
| F1-1996 | 16.7 ± 0.1 | 16.8 | 1610 | Cl s 99% |
| F1-1996 | 28.1 ± <0.1 | 28.1 | 332 | Rb s 100% |
| F1-1996 | 32.0 ± 0.3 | 32.3 | 375 | K s 100% |

### KRbTlV3Cl9, polymorph F1, ordering F1-975

In r²SCAN+U, on a 3×3×2 mesh, the highest filled level is at 3.9422 eV. The settings and the last cycles are below, and then, as a sample of VASP's projections, those of the highest filled band of spin up at the first k-point. The atoms are 36 Cl, 4 K, 12 V, 4 Rb, 4 Tl, in that order.

```
ENCUT = 500
ISMEAR = 0
SIGMA = 0.03
ISPIN = 2
LDAU = True
LDAUL = -1 -1 2 -1 -1
LDAUU = 0.0 0.0 1.0 0.0 0.0
METAGGA = R2SCAN
LORBIT = 1
RWIGS = 1.1 1.45 1.45 1.45 1.45

       N       E                     dE             d eps       ncg     rms          rms(c)
DAV:  21    -0.823883061975E+03    0.64844E-04   -0.50307E-04 15240   0.108E-01    0.112E-01
DAV:  22    -0.823883004200E+03    0.57775E-04   -0.51734E-04 16208   0.104E-01
   1 F= -.82388300E+03 E0= -.82388300E+03  d E =-.567350E-76  mag=    35.9950

band   288 # energy    3.94216999 # occ.  1.00000000
ion      s     py     pz     px    dxy    dyz    dz2    dxz  x2-y2  fy3x2   fxyz   fyz2    fz3   fxz2   fzx2    fx3    tot
    1  0.000  0.000  0.000  0.000  0.000  0.000  0.000  0.000  0.000  0.000  0.000  0.000  0.000  0.000  0.000  0.000  0.001
    2  0.000  0.000  0.000  0.000  0.000  0.000  0.000  0.000  0.000  0.000  0.000  0.000  0.000  0.000  0.000  0.000  0.001
    3  0.000  0.000  0.000  0.000  0.000  0.000  0.000  0.000  0.000  0.000  0.000  0.000  0.000  0.000  0.000  0.000  0.001
    4  0.000  0.000  0.000  0.000  0.000  0.000  0.000  0.000  0.000  0.000  0.000  0.000  0.000  0.000  0.000  0.000  0.001
    5  0.000  0.000  0.000  0.000  0.000  0.000  0.000  0.000  0.000  0.000  0.000  0.000  0.000  0.000  0.000  0.000  0.001
    6  0.000  0.000  0.000  0.001  0.000  0.000  0.000  0.000  0.000  0.000  0.000  0.000  0.000  0.000  0.000  0.000  0.001
    7  0.000  0.000  0.000  0.000  0.000  0.000  0.000  0.000  0.000  0.000  0.000  0.000  0.000  0.000  0.000  0.000  0.001
    8  0.000  0.000  0.000  0.000  0.000  0.000  0.000  0.000  0.000  0.000  0.000  0.000  0.000  0.000  0.000  0.000  0.001
    9  0.000  0.000  0.001  0.000  0.000  0.000  0.000  0.000  0.000  0.000  0.000  0.000  0.000  0.000  0.000  0.000  0.001
   10  0.000  0.000  0.001  0.000  0.000  0.000  0.000  0.000  0.000  0.000  0.000  0.000  0.000  0.000  0.000  0.000  0.001
   11  0.000  0.000  0.001  0.001  0.000  0.000  0.000  0.000  0.000  0.000  0.000  0.000  0.000  0.000  0.000  0.000  0.001
   12  0.000  0.000  0.000  0.000  0.000  0.000  0.000  0.000  0.000  0.000  0.000  0.000  0.000  0.000  0.000  0.000  0.001
   13  0.000  0.000  0.000  0.000  0.000  0.000  0.000  0.000  0.000  0.000  0.000  0.000  0.000  0.000  0.000  0.000  0.001
   14  0.000  0.000  0.000  0.000  0.000  0.000  0.000  0.000  0.000  0.000  0.000  0.000  0.000  0.000  0.000  0.000  0.001
   15  0.000  0.000  0.001  0.000  0.000  0.000  0.000  0.000  0.000  0.000  0.000  0.000  0.000  0.000  0.000  0.000  0.001
   16  0.000  0.000  0.000  0.000  0.000  0.000  0.000  0.000  0.000  0.000  0.000  0.000  0.000  0.000  0.000  0.000  0.001
   17  0.000  0.000  0.000  0.000  0.000  0.000  0.000  0.000  0.000  0.000  0.000  0.000  0.000  0.000  0.000  0.000  0.001
   18  0.000  0.000  0.001  0.000  0.000  0.000  0.000  0.000  0.000  0.000  0.000  0.000  0.000  0.000  0.000  0.000  0.001
   19  0.000  0.000  0.000  0.000  0.000  0.000  0.000  0.000  0.000  0.000  0.000  0.000  0.000  0.000  0.000  0.000  0.001
   20  0.000  0.000  0.000  0.000  0.000  0.000  0.000  0.000  0.000  0.000  0.000  0.000  0.000  0.000  0.000  0.000  0.001
   21  0.000  0.000  0.001  0.000  0.000  0.000  0.000  0.000  0.000  0.000  0.000  0.000  0.000  0.000  0.000  0.000  0.001
   22  0.000  0.000  0.001  0.001  0.000  0.000  0.000  0.000  0.000  0.000  0.000  0.000  0.000  0.000  0.000  0.000  0.001
   23  0.000  0.000  0.000  0.000  0.000  0.000  0.000  0.000  0.000  0.000  0.000  0.000  0.000  0.000  0.000  0.000  0.001
   24  0.000  0.000  0.001  0.000  0.000  0.000  0.000  0.000  0.000  0.000  0.000  0.000  0.000  0.000  0.000  0.000  0.001
   25  0.000  0.000  0.000  0.000  0.000  0.000  0.000  0.000  0.000  0.000  0.000  0.000  0.000  0.000  0.000  0.000  0.001
   26  0.000  0.000  0.000  0.000  0.000  0.000  0.000  0.000  0.000  0.000  0.000  0.000  0.000  0.000  0.000  0.000  0.001
   27  0.000  0.000  0.001  0.000  0.000  0.000  0.000  0.000  0.000  0.000  0.000  0.000  0.000  0.000  0.000  0.000  0.001
   28  0.000  0.000  0.000  0.000  0.000  0.000  0.000  0.000  0.000  0.000  0.000  0.000  0.000  0.000  0.000  0.000  0.001
   29  0.000  0.000  0.000  0.000  0.000  0.000  0.000  0.000  0.000  0.000  0.000  0.000  0.000  0.000  0.000  0.000  0.001
   30  0.000  0.000  0.001  0.000  0.000  0.000  0.000  0.000  0.000  0.000  0.000  0.000  0.000  0.000  0.000  0.000  0.001
   31  0.000  0.000  0.000  0.000  0.000  0.000  0.000  0.000  0.000  0.000  0.000  0.000  0.000  0.000  0.000  0.000  0.001
   32  0.000  0.000  0.000  0.000  0.000  0.000  0.000  0.000  0.000  0.000  0.000  0.000  0.000  0.000  0.000  0.000  0.001
   33  0.000  0.000  0.001  0.000  0.000  0.000  0.000  0.000  0.000  0.000  0.000  0.000  0.000  0.000  0.000  0.000  0.001
   34  0.000  0.000  0.001  0.001  0.000  0.000  0.000  0.000  0.000  0.000  0.000  0.000  0.000  0.000  0.000  0.000  0.001
   35  0.000  0.000  0.001  0.000  0.000  0.000  0.000  0.000  0.000  0.000  0.000  0.000  0.000  0.000  0.000  0.000  0.001
   36  0.000  0.000  0.001  0.000  0.000  0.000  0.000  0.000  0.000  0.000  0.000  0.000  0.000  0.000  0.000  0.000  0.001
   37  0.000  0.000  0.000  0.000  0.000  0.000  0.000  0.000  0.000  0.000  0.000  0.000  0.000  0.000  0.000  0.000  0.000
   38  0.000  0.000  0.000  0.000  0.000  0.000  0.000  0.000  0.000  0.000  0.000  0.000  0.000  0.000  0.000  0.000  0.000
   39  0.000  0.000  0.000  0.000  0.000  0.000  0.000  0.000  0.000  0.000  0.000  0.000  0.000  0.000  0.000  0.000  0.000
   40  0.000  0.000  0.000  0.000  0.000  0.000  0.000  0.000  0.000  0.000  0.000  0.000  0.000  0.000  0.000  0.000  0.000
   41  0.000  0.000  0.000  0.000  0.006  0.006  0.003  0.036  0.005  0.000  0.000  0.000  0.000  0.000  0.000  0.000  0.056
   42  0.000  0.000  0.000  0.000  0.011  0.011  0.005  0.062  0.009  0.000  0.000  0.000  0.000  0.000  0.000  0.000  0.097
   43  0.000  0.000  0.000  0.000  0.005  0.006  0.002  0.033  0.005  0.000  0.000  0.000  0.000  0.000  0.000  0.000  0.052
   44  0.000  0.000  0.000  0.000  0.010  0.010  0.005  0.059  0.009  0.000  0.000  0.000  0.000  0.000  0.000  0.000  0.093
   45  0.000  0.000  0.000  0.000  0.007  0.008  0.003  0.039  0.006  0.000  0.000  0.000  0.000  0.000  0.000  0.000  0.063
   46  0.000  0.000  0.000  0.000  0.010  0.011  0.005  0.062  0.009  0.000  0.000  0.000  0.000  0.000  0.000  0.000  0.097
   47  0.000  0.000  0.000  0.000  0.006  0.007  0.004  0.040  0.006  0.000  0.000  0.000  0.000  0.000  0.000  0.000  0.062
   48  0.000  0.000  0.000  0.000  0.010  0.010  0.005  0.065  0.009  0.000  0.000  0.000  0.000  0.000  0.000  0.000  0.099
   49  0.000  0.000  0.000  0.000  0.005  0.006  0.002  0.033  0.005  0.000  0.000  0.000  0.000  0.000  0.000  0.000  0.051
   50  0.000  0.000  0.000  0.000  0.009  0.011  0.005  0.063  0.009  0.000  0.000  0.000  0.000  0.000  0.000  0.000  0.098
   51  0.000  0.000  0.000  0.000  0.006  0.006  0.003  0.037  0.005  0.000  0.000  0.000  0.000  0.000  0.000  0.000  0.058
   52  0.000  0.000  0.000  0.000  0.009  0.011  0.006  0.065  0.009  0.000  0.000  0.000  0.000  0.000  0.000  0.000  0.099
   53  0.000  0.000  0.000  0.000  0.000  0.000  0.000  0.000  0.000  0.000  0.000  0.000  0.000  0.000  0.000  0.000  0.000
   54  0.000  0.000  0.000  0.000  0.000  0.000  0.000  0.000  0.000  0.000  0.000  0.000  0.000  0.000  0.000  0.000  0.000
   55  0.000  0.000  0.000  0.000  0.000  0.000  0.000  0.000  0.000  0.000  0.000  0.000  0.000  0.000  0.000  0.000  0.000
   56  0.000  0.000  0.000  0.000  0.000  0.000  0.000  0.000  0.000  0.000  0.000  0.000  0.000  0.000  0.000  0.000  0.000
   57  0.000  0.000  0.000  0.000  0.000  0.000  0.000  0.000  0.000  0.000  0.000  0.000  0.000  0.000  0.000  0.000  0.000
   58  0.000  0.000  0.000  0.000  0.000  0.000  0.000  0.000  0.000  0.000  0.000  0.000  0.000  0.000  0.000  0.000  0.000
   59  0.000  0.000  0.000  0.000  0.000  0.000  0.000  0.000  0.000  0.000  0.000  0.000  0.000  0.000  0.000  0.000  0.000
   60  0.000  0.000  0.000  0.000  0.000  0.000  0.000  0.000  0.000  0.000  0.000  0.000  0.000  0.000  0.000  0.000  0.000
tot    0.000  0.002  0.016  0.014  0.094  0.103  0.049  0.594  0.086  0.000  0.000  0.000  0.000  0.000  0.000  0.000  0.958
```

In LAK+U, on a 3×3×2 mesh, the highest filled level is at 3.8512 eV. The settings and the last cycles are below, and then, as a sample of VASP's projections, those of the highest filled band of spin up at the first k-point. The atoms are 36 Cl, 4 K, 12 V, 4 Rb, 4 Tl, in that order.

```
ENCUT = 500
ISMEAR = 0
SIGMA = 0.03
ISPIN = 2
LDAU = True
LDAUL = -1 -1 2 -1 -1
LDAUU = 0.0 0.0 1.0 0.0 0.0
METAGGA = LAK
LORBIT = 1
RWIGS = 1.1 1.45 1.45 1.45 1.45

       N       E                     dE             d eps       ncg     rms          rms(c)
DAV:  20     0.170375926075E+03    0.20744E-03   -0.13095E-03 18816   0.150E-01    0.659E-02
DAV:  21     0.170375936413E+03    0.10338E-04   -0.58756E-04 14608   0.118E-01
   1 F= 0.17037594E+03 E0= 0.17037594E+03  d E =-.149291E-18  mag=    36.0009

band   288 # energy    3.85118085 # occ.  1.00000000
ion      s     py     pz     px    dxy    dyz    dz2    dxz  x2-y2  fy3x2   fxyz   fyz2    fz3   fxz2   fzx2    fx3    tot
    1  0.000  0.000  0.000  0.000  0.000  0.000  0.000  0.000  0.000  0.000  0.000  0.000  0.000  0.000  0.000  0.000  0.001
    2  0.000  0.000  0.000  0.000  0.000  0.000  0.000  0.000  0.000  0.000  0.000  0.000  0.000  0.000  0.000  0.000  0.001
    3  0.000  0.000  0.000  0.000  0.000  0.000  0.000  0.000  0.000  0.000  0.000  0.000  0.000  0.000  0.000  0.000  0.001
    4  0.000  0.000  0.000  0.000  0.000  0.000  0.000  0.000  0.000  0.000  0.000  0.000  0.000  0.000  0.000  0.000  0.001
    5  0.000  0.000  0.000  0.000  0.000  0.000  0.000  0.000  0.000  0.000  0.000  0.000  0.000  0.000  0.000  0.000  0.001
    6  0.000  0.000  0.001  0.001  0.000  0.000  0.000  0.000  0.000  0.000  0.000  0.000  0.000  0.000  0.000  0.000  0.001
    7  0.000  0.000  0.000  0.000  0.000  0.000  0.000  0.000  0.000  0.000  0.000  0.000  0.000  0.000  0.000  0.000  0.001
    8  0.000  0.000  0.000  0.000  0.000  0.000  0.000  0.000  0.000  0.000  0.000  0.000  0.000  0.000  0.000  0.000  0.001
    9  0.000  0.000  0.001  0.000  0.000  0.000  0.000  0.000  0.000  0.000  0.000  0.000  0.000  0.000  0.000  0.000  0.001
   10  0.000  0.000  0.001  0.001  0.000  0.000  0.000  0.000  0.000  0.000  0.000  0.000  0.000  0.000  0.000  0.000  0.001
   11  0.000  0.000  0.001  0.001  0.000  0.000  0.000  0.000  0.000  0.000  0.000  0.000  0.000  0.000  0.000  0.000  0.001
   12  0.000  0.000  0.000  0.000  0.000  0.000  0.000  0.000  0.000  0.000  0.000  0.000  0.000  0.000  0.000  0.000  0.001
   13  0.000  0.000  0.000  0.000  0.000  0.000  0.000  0.000  0.000  0.000  0.000  0.000  0.000  0.000  0.000  0.000  0.001
   14  0.000  0.000  0.000  0.000  0.000  0.000  0.000  0.000  0.000  0.000  0.000  0.000  0.000  0.000  0.000  0.000  0.001
   15  0.000  0.000  0.000  0.000  0.000  0.000  0.000  0.000  0.000  0.000  0.000  0.000  0.000  0.000  0.000  0.000  0.001
   16  0.000  0.000  0.000  0.000  0.000  0.000  0.000  0.000  0.000  0.000  0.000  0.000  0.000  0.000  0.000  0.000  0.001
   17  0.000  0.000  0.000  0.000  0.000  0.000  0.000  0.000  0.000  0.000  0.000  0.000  0.000  0.000  0.000  0.000  0.001
   18  0.000  0.000  0.001  0.000  0.000  0.000  0.000  0.000  0.000  0.000  0.000  0.000  0.000  0.000  0.000  0.000  0.001
   19  0.000  0.000  0.000  0.000  0.000  0.000  0.000  0.000  0.000  0.000  0.000  0.000  0.000  0.000  0.000  0.000  0.001
   20  0.000  0.000  0.000  0.000  0.000  0.000  0.000  0.000  0.000  0.000  0.000  0.000  0.000  0.000  0.000  0.000  0.001
   21  0.000  0.000  0.001  0.000  0.000  0.000  0.000  0.000  0.000  0.000  0.000  0.000  0.000  0.000  0.000  0.000  0.001
   22  0.000  0.000  0.001  0.001  0.000  0.000  0.000  0.000  0.000  0.000  0.000  0.000  0.000  0.000  0.000  0.000  0.001
   23  0.000  0.000  0.001  0.000  0.000  0.000  0.000  0.000  0.000  0.000  0.000  0.000  0.000  0.000  0.000  0.000  0.001
   24  0.000  0.000  0.001  0.000  0.000  0.000  0.000  0.000  0.000  0.000  0.000  0.000  0.000  0.000  0.000  0.000  0.001
   25  0.000  0.000  0.000  0.000  0.000  0.000  0.000  0.000  0.000  0.000  0.000  0.000  0.000  0.000  0.000  0.000  0.001
   26  0.000  0.000  0.000  0.000  0.000  0.000  0.000  0.000  0.000  0.000  0.000  0.000  0.000  0.000  0.000  0.000  0.000
   27  0.000  0.000  0.001  0.000  0.000  0.000  0.000  0.000  0.000  0.000  0.000  0.000  0.000  0.000  0.000  0.000  0.001
   28  0.000  0.000  0.000  0.000  0.000  0.000  0.000  0.000  0.000  0.000  0.000  0.000  0.000  0.000  0.000  0.000  0.001
   29  0.000  0.000  0.000  0.000  0.000  0.000  0.000  0.000  0.000  0.000  0.000  0.000  0.000  0.000  0.000  0.000  0.001
   30  0.000  0.000  0.001  0.000  0.000  0.000  0.000  0.000  0.000  0.000  0.000  0.000  0.000  0.000  0.000  0.000  0.001
   31  0.000  0.000  0.000  0.000  0.000  0.000  0.000  0.000  0.000  0.000  0.000  0.000  0.000  0.000  0.000  0.000  0.001
   32  0.000  0.000  0.000  0.000  0.000  0.000  0.000  0.000  0.000  0.000  0.000  0.000  0.000  0.000  0.000  0.000  0.001
   33  0.000  0.000  0.001  0.000  0.000  0.000  0.000  0.000  0.000  0.000  0.000  0.000  0.000  0.000  0.000  0.000  0.001
   34  0.000  0.000  0.001  0.001  0.000  0.000  0.000  0.000  0.000  0.000  0.000  0.000  0.000  0.000  0.000  0.000  0.001
   35  0.000  0.000  0.001  0.000  0.000  0.000  0.000  0.000  0.000  0.000  0.000  0.000  0.000  0.000  0.000  0.000  0.001
   36  0.000  0.000  0.001  0.000  0.000  0.000  0.000  0.000  0.000  0.000  0.000  0.000  0.000  0.000  0.000  0.000  0.001
   37  0.000  0.000  0.000  0.000  0.000  0.000  0.000  0.000  0.000  0.000  0.000  0.000  0.000  0.000  0.000  0.000  0.000
   38  0.000  0.000  0.000  0.000  0.000  0.000  0.000  0.000  0.000  0.000  0.000  0.000  0.000  0.000  0.000  0.000  0.000
   39  0.000  0.000  0.000  0.000  0.000  0.000  0.000  0.000  0.000  0.000  0.000  0.000  0.000  0.000  0.000  0.000  0.000
   40  0.000  0.000  0.000  0.000  0.000  0.000  0.000  0.000  0.000  0.000  0.000  0.000  0.000  0.000  0.000  0.000  0.000
   41  0.000  0.000  0.000  0.000  0.005  0.006  0.003  0.033  0.005  0.000  0.000  0.000  0.000  0.000  0.000  0.000  0.052
   42  0.000  0.000  0.000  0.000  0.011  0.012  0.005  0.065  0.010  0.000  0.000  0.000  0.000  0.000  0.000  0.000  0.102
   43  0.000  0.000  0.000  0.000  0.005  0.005  0.002  0.031  0.005  0.000  0.000  0.000  0.000  0.000  0.000  0.000  0.048
   44  0.000  0.000  0.000  0.000  0.011  0.011  0.005  0.061  0.009  0.000  0.000  0.000  0.000  0.000  0.000  0.000  0.097
   45  0.000  0.000  0.000  0.000  0.006  0.007  0.003  0.037  0.006  0.000  0.000  0.000  0.000  0.000  0.000  0.000  0.059
   46  0.000  0.000  0.000  0.000  0.011  0.011  0.005  0.064  0.009  0.000  0.000  0.000  0.000  0.000  0.000  0.000  0.100
   47  0.000  0.000  0.000  0.000  0.005  0.006  0.004  0.037  0.005  0.000  0.000  0.000  0.000  0.000  0.000  0.000  0.058
   48  0.000  0.000  0.000  0.000  0.010  0.011  0.006  0.067  0.010  0.000  0.000  0.000  0.000  0.000  0.000  0.000  0.103
   49  0.000  0.000  0.000  0.000  0.005  0.005  0.002  0.030  0.004  0.000  0.000  0.000  0.000  0.000  0.000  0.000  0.048
   50  0.000  0.000  0.000  0.000  0.009  0.011  0.005  0.065  0.009  0.000  0.000  0.000  0.000  0.000  0.000  0.000  0.101
   51  0.000  0.000  0.000  0.000  0.006  0.006  0.003  0.035  0.005  0.000  0.000  0.000  0.000  0.000  0.000  0.000  0.055
   52  0.000  0.000  0.000  0.000  0.009  0.011  0.006  0.068  0.010  0.000  0.000  0.000  0.000  0.000  0.000  0.000  0.104
   53  0.000  0.000  0.000  0.000  0.000  0.000  0.000  0.000  0.000  0.000  0.000  0.000  0.000  0.000  0.000  0.000  0.000
   54  0.000  0.000  0.000  0.000  0.000  0.000  0.000  0.000  0.000  0.000  0.000  0.000  0.000  0.000  0.000  0.000  0.000
   55  0.000  0.000  0.000  0.000  0.000  0.000  0.000  0.000  0.000  0.000  0.000  0.000  0.000  0.000  0.000  0.000  0.000
   56  0.000  0.000  0.000  0.000  0.000  0.000  0.000  0.000  0.000  0.000  0.000  0.000  0.000  0.000  0.000  0.000  0.000
   57  0.000  0.000  0.000  0.000  0.000  0.000  0.000  0.000  0.000  0.000  0.000  0.000  0.000  0.000  0.000  0.000  0.000
   58  0.000  0.000  0.000  0.000  0.000  0.000  0.000  0.000  0.000  0.000  0.000  0.000  0.000  0.000  0.000  0.000  0.000
   59  0.000  0.000  0.000  0.000  0.000  0.000  0.000  0.000  0.000  0.000  0.000  0.000  0.000  0.000  0.000  0.000  0.000
   60  0.000  0.000  0.000  0.000  0.000  0.000  0.000  0.000  0.000  0.000  0.000  0.000  0.000  0.000  0.000  0.000  0.000
tot    0.000  0.002  0.015  0.014  0.094  0.103  0.050  0.593  0.087  0.000  0.000  0.000  0.000  0.000  0.000  0.000  0.959
```

The filled states of r²SCAN+U, per eV and atom, summed from VASP's projections with a Gaussian of standard deviation 0.15 eV, and the two spectra in barns per eV and atom, are below. Rows with next to no filled states are left out.

| Binding energy (eV) | Cl s | Cl p | Cl d | K s | K p | V s | V p | V d | V f | Rb s | Rb p | Tl s | Tl d | At 1.5 keV | At 6 keV |
| --- | --- | --- | --- | --- | --- | --- | --- | --- | --- | --- | --- | --- | --- | --- | --- |
| -0.4 | 0.000 | 0.000 | 0.000 | 0.000 | 0.000 | 0.000 | 0.000 | 0.001 | 0.000 | 0.000 | 0.000 | 0.000 | 0.000 | 2.21 | 0.00962 |
| -0.2 | 0.000 | 0.001 | 0.000 | 0.000 | 0.000 | 0.000 | 0.000 | 0.026 | 0.000 | 0.000 | 0.000 | 0.000 | 0.000 | 7.23 | 0.0322 |
| 0.0 | 0.000 | 0.004 | 0.000 | 0.000 | 0.000 | 0.000 | 0.000 | 0.102 | 0.000 | 0.000 | 0.000 | 0.000 | 0.000 | 15.6 | 0.0727 |
| 0.2 | 0.000 | 0.007 | 0.000 | 0.000 | 0.000 | 0.000 | 0.000 | 0.125 | 0.000 | 0.000 | 0.000 | 0.000 | 0.000 | 28.5 | 0.145 |
| 0.4 | 0.000 | 0.019 | 0.001 | 0.000 | 0.000 | 0.000 | 0.000 | 0.195 | 0.000 | 0.000 | 0.000 | 0.000 | 0.000 | 53.6 | 0.285 |
| 0.6 | 0.000 | 0.048 | 0.003 | 0.000 | 0.000 | 0.000 | 0.000 | 0.514 | 0.000 | 0.000 | 0.000 | 0.000 | 0.000 | 86.5 | 0.456 |
| 0.8 | 0.000 | 0.049 | 0.005 | 0.000 | 0.000 | 0.000 | 0.001 | 0.759 | 0.000 | 0.000 | 0.000 | 0.000 | 0.000 | 98.1 | 0.501 |
| 1.0 | 0.000 | 0.022 | 0.003 | 0.000 | 0.000 | 0.000 | 0.000 | 0.428 | 0.000 | 0.000 | 0.000 | 0.000 | 0.000 | 73.4 | 0.366 |
| 1.2 | 0.000 | 0.010 | 0.001 | 0.000 | 0.000 | 0.000 | 0.000 | 0.109 | 0.000 | 0.000 | 0.000 | 0.000 | 0.000 | 39.4 | 0.204 |
| 1.4 | 0.000 | 0.009 | 0.001 | 0.000 | 0.000 | 0.000 | 0.000 | 0.076 | 0.000 | 0.000 | 0.000 | 0.000 | 0.000 | 21.2 | 0.126 |
| 1.6 | 0.000 | 0.009 | 0.001 | 0.000 | 0.000 | 0.001 | 0.000 | 0.086 | 0.000 | 0.000 | 0.000 | 0.000 | 0.000 | 14.9 | 0.0991 |
| 1.8 | 0.000 | 0.004 | 0.001 | 0.000 | 0.000 | 0.000 | 0.000 | 0.048 | 0.000 | 0.000 | 0.000 | 0.000 | 0.000 | 9.48 | 0.0656 |
| 2.0 | 0.000 | 0.001 | 0.000 | 0.000 | 0.000 | 0.000 | 0.000 | 0.007 | 0.000 | 0.000 | 0.000 | 0.000 | 0.000 | 4.05 | 0.0282 |
| 2.8 | 0.000 | 0.001 | 0.000 | 0.000 | 0.000 | 0.000 | 0.000 | 0.000 | 0.000 | 0.000 | 0.000 | 0.000 | 0.000 | 15.5 | 0.345 |
| 3.0 | 0.000 | 0.028 | 0.000 | 0.000 | 0.000 | 0.000 | 0.000 | 0.000 | 0.000 | 0.000 | 0.000 | 0.006 | 0.000 | 66.1 | 1.32 |
| 3.2 | 0.000 | 0.218 | 0.000 | 0.000 | 0.000 | 0.000 | 0.002 | 0.003 | 0.002 | 0.000 | 0.000 | 0.027 | 0.000 | 178 | 3.17 |
| 3.4 | 0.001 | 0.621 | 0.000 | 0.000 | 0.000 | 0.000 | 0.007 | 0.008 | 0.006 | 0.000 | 0.001 | 0.038 | 0.000 | 321 | 5.09 |
| 3.6 | 0.001 | 0.822 | 0.000 | 0.000 | 0.000 | 0.001 | 0.011 | 0.014 | 0.008 | 0.000 | 0.001 | 0.028 | 0.001 | 421 | 6.08 |
| 3.8 | 0.001 | 0.810 | 0.000 | 0.000 | 0.001 | 0.001 | 0.013 | 0.025 | 0.008 | 0.000 | 0.001 | 0.021 | 0.001 | 451 | 6.16 |
| 4.0 | 0.002 | 0.784 | 0.000 | 0.000 | 0.001 | 0.001 | 0.013 | 0.040 | 0.006 | 0.000 | 0.002 | 0.018 | 0.001 | 440 | 5.9 |
| 4.2 | 0.003 | 0.670 | 0.000 | 0.000 | 0.001 | 0.002 | 0.012 | 0.053 | 0.004 | 0.000 | 0.001 | 0.018 | 0.001 | 425 | 5.65 |
| 4.4 | 0.003 | 0.726 | 0.000 | 0.000 | 0.000 | 0.002 | 0.012 | 0.088 | 0.004 | 0.000 | 0.001 | 0.016 | 0.001 | 434 | 5.62 |
| 4.6 | 0.003 | 0.806 | 0.000 | 0.000 | 0.001 | 0.002 | 0.016 | 0.111 | 0.004 | 0.000 | 0.002 | 0.011 | 0.001 | 453 | 5.69 |
| 4.8 | 0.003 | 0.779 | 0.000 | 0.000 | 0.001 | 0.003 | 0.027 | 0.088 | 0.003 | 0.000 | 0.003 | 0.008 | 0.001 | 459 | 5.69 |
| 5.0 | 0.004 | 0.763 | 0.000 | 0.000 | 0.002 | 0.004 | 0.035 | 0.068 | 0.003 | 0.000 | 0.004 | 0.007 | 0.001 | 445 | 5.59 |
| 5.2 | 0.004 | 0.689 | 0.000 | 0.000 | 0.002 | 0.004 | 0.034 | 0.057 | 0.002 | 0.000 | 0.005 | 0.005 | 0.001 | 412 | 5.26 |
| 5.4 | 0.003 | 0.603 | 0.000 | 0.001 | 0.002 | 0.005 | 0.032 | 0.052 | 0.001 | 0.001 | 0.004 | 0.004 | 0.001 | 357 | 4.69 |
| 5.6 | 0.003 | 0.449 | 0.000 | 0.001 | 0.001 | 0.009 | 0.025 | 0.040 | 0.000 | 0.000 | 0.003 | 0.003 | 0.001 | 293 | 4.1 |
| 5.8 | 0.005 | 0.325 | 0.000 | 0.000 | 0.001 | 0.025 | 0.015 | 0.021 | 0.000 | 0.000 | 0.001 | 0.004 | 0.000 | 240 | 3.82 |
| 6.0 | 0.008 | 0.300 | 0.000 | 0.000 | 0.000 | 0.043 | 0.009 | 0.013 | 0.000 | 0.000 | 0.001 | 0.006 | 0.000 | 207 | 3.77 |
| 6.2 | 0.007 | 0.248 | 0.000 | 0.000 | 0.000 | 0.042 | 0.006 | 0.014 | 0.000 | 0.000 | 0.001 | 0.008 | 0.000 | 172 | 3.51 |
| 6.4 | 0.005 | 0.144 | 0.000 | 0.000 | 0.000 | 0.026 | 0.003 | 0.012 | 0.000 | 0.000 | 0.000 | 0.009 | 0.000 | 128 | 3.21 |
| 6.6 | 0.003 | 0.068 | 0.000 | 0.000 | 0.000 | 0.010 | 0.001 | 0.006 | 0.000 | 0.000 | 0.000 | 0.029 | 0.000 | 101 | 3.62 |
| 6.8 | 0.002 | 0.072 | 0.000 | 0.000 | 0.000 | 0.006 | 0.002 | 0.006 | 0.000 | 0.000 | 0.000 | 0.081 | 0.000 | 92.5 | 4.3 |
| 7.0 | 0.001 | 0.058 | 0.000 | 0.000 | 0.000 | 0.005 | 0.001 | 0.005 | 0.000 | 0.000 | 0.000 | 0.066 | 0.000 | 72.6 | 3.68 |
| 7.2 | 0.000 | 0.014 | 0.000 | 0.000 | 0.000 | 0.001 | 0.000 | 0.001 | 0.000 | 0.000 | 0.000 | 0.014 | 0.000 | 37.2 | 1.92 |
| 7.4 | 0.000 | 0.001 | 0.000 | 0.000 | 0.000 | 0.000 | 0.000 | 0.000 | 0.000 | 0.000 | 0.000 | 0.001 | 0.000 | 11.4 | 0.582 |
| 11.2 | 0.000 | 0.000 | 0.000 | 0.000 | 0.000 | 0.000 | 0.000 | 0.000 | 0.000 | 0.000 | 0.010 | 0.000 | 0.000 | 161 | 4.77 |
| 11.4 | 0.001 | 0.001 | 0.000 | 0.000 | 0.000 | 0.000 | 0.000 | 0.000 | 0.000 | 0.000 | 0.213 | 0.000 | 0.000 | 510 | 15.4 |
| 11.6 | 0.003 | 0.003 | 0.000 | 0.000 | 0.000 | 0.000 | 0.000 | 0.000 | 0.000 | 0.000 | 0.823 | 0.000 | 0.002 | 1060 | 34.1 |
| 11.8 | 0.002 | 0.002 | 0.000 | 0.000 | 0.000 | 0.000 | 0.000 | 0.000 | 0.000 | 0.000 | 0.597 | 0.000 | 0.095 | 1910 | 67.8 |
| 12.0 | 0.001 | 0.001 | 0.000 | 0.000 | 0.000 | 0.000 | 0.000 | 0.000 | 0.000 | 0.000 | 0.080 | 0.000 | 0.916 | 3090 | 117 |
| 12.2 | 0.001 | 0.001 | 0.000 | 0.000 | 0.000 | 0.000 | 0.000 | 0.000 | 0.000 | 0.000 | 0.002 | 0.000 | 1.610 | 3470 | 134 |
| 12.4 | 0.000 | 0.000 | 0.000 | 0.000 | 0.000 | 0.000 | 0.000 | 0.000 | 0.000 | 0.000 | 0.000 | 0.000 | 0.519 | 2270 | 87.8 |
| 12.6 | 0.000 | 0.000 | 0.000 | 0.000 | 0.000 | 0.000 | 0.000 | 0.000 | 0.000 | 0.000 | 0.000 | 0.000 | 0.031 | 823 | 31.9 |
| 14.2 | 0.000 | 0.000 | 0.000 | 0.000 | 0.006 | 0.000 | 0.000 | 0.000 | 0.000 | 0.000 | 0.000 | 0.000 | 0.000 | 77.3 | 0.935 |
| 14.4 | 0.002 | 0.000 | 0.000 | 0.000 | 0.164 | 0.000 | 0.000 | 0.000 | 0.000 | 0.000 | 0.000 | 0.000 | 0.000 | 250 | 3.02 |
| 14.6 | 0.007 | 0.000 | 0.000 | 0.000 | 0.794 | 0.000 | 0.000 | 0.000 | 0.000 | 0.000 | 0.000 | 0.000 | 0.000 | 444 | 5.36 |
| 14.8 | 0.006 | 0.000 | 0.000 | 0.000 | 0.736 | 0.000 | 0.000 | 0.000 | 0.000 | 0.000 | 0.000 | 0.000 | 0.000 | 433 | 5.22 |
| 15.0 | 0.001 | 0.000 | 0.000 | 0.000 | 0.137 | 0.000 | 0.000 | 0.000 | 0.000 | 0.000 | 0.000 | 0.000 | 0.000 | 232 | 2.8 |
| 15.2 | 0.000 | 0.000 | 0.000 | 0.000 | 0.005 | 0.000 | 0.000 | 0.000 | 0.000 | 0.000 | 0.000 | 0.000 | 0.000 | 68.8 | 0.829 |
| 16.2 | 0.017 | 0.000 | 0.000 | 0.000 | 0.000 | 0.000 | 0.000 | 0.000 | 0.000 | 0.000 | 0.000 | 0.000 | 0.000 | 254 | 9.1 |
| 16.4 | 0.330 | 0.000 | 0.000 | 0.000 | 0.001 | 0.000 | 0.003 | 0.006 | 0.000 | 0.000 | 0.000 | 0.000 | 0.000 | 798 | 28.6 |
| 16.6 | 1.356 | 0.001 | 0.000 | 0.000 | 0.004 | 0.001 | 0.014 | 0.019 | 0.003 | 0.000 | 0.001 | 0.000 | 0.000 | 1450 | 51.9 |
| 16.8 | 1.426 | 0.001 | 0.000 | 0.000 | 0.005 | 0.003 | 0.019 | 0.014 | 0.003 | 0.000 | 0.001 | 0.000 | 0.000 | 1580 | 56.8 |
| 17.0 | 0.657 | 0.001 | 0.000 | 0.000 | 0.003 | 0.007 | 0.009 | 0.003 | 0.001 | 0.000 | 0.001 | 0.000 | 0.000 | 1160 | 41.5 |
| 17.2 | 0.399 | 0.001 | 0.000 | 0.000 | 0.002 | 0.013 | 0.003 | 0.000 | 0.000 | 0.000 | 0.000 | 0.000 | 0.000 | 668 | 24 |
| 17.4 | 0.195 | 0.001 | 0.000 | 0.000 | 0.001 | 0.008 | 0.001 | 0.000 | 0.000 | 0.000 | 0.000 | 0.000 | 0.000 | 334 | 12 |
| 17.6 | 0.028 | 0.000 | 0.000 | 0.000 | 0.000 | 0.001 | 0.000 | 0.000 | 0.000 | 0.000 | 0.000 | 0.000 | 0.000 | 127 | 4.59 |
| 17.8 | 0.001 | 0.000 | 0.000 | 0.000 | 0.000 | 0.000 | 0.000 | 0.000 | 0.000 | 0.000 | 0.000 | 0.000 | 0.000 | 31.2 | 1.13 |
| 27.6 | 0.000 | 0.000 | 0.000 | 0.000 | 0.000 | 0.000 | 0.000 | 0.000 | 0.000 | 0.002 | 0.000 | 0.000 | 0.000 | 47.4 | 2.94 |
| 27.8 | 0.000 | 0.000 | 0.000 | 0.000 | 0.000 | 0.000 | 0.000 | 0.000 | 0.000 | 0.044 | 0.000 | 0.000 | 0.000 | 162 | 10.1 |
| 28.0 | 0.000 | 0.000 | 0.000 | 0.000 | 0.000 | 0.000 | 0.000 | 0.000 | 0.000 | 0.251 | 0.000 | 0.000 | 0.000 | 303 | 18.8 |
| 28.2 | 0.000 | 0.000 | 0.000 | 0.000 | 0.000 | 0.000 | 0.000 | 0.000 | 0.000 | 0.268 | 0.000 | 0.000 | 0.000 | 310 | 19.2 |
| 28.4 | 0.000 | 0.000 | 0.000 | 0.000 | 0.000 | 0.000 | 0.000 | 0.000 | 0.000 | 0.053 | 0.000 | 0.000 | 0.000 | 173 | 10.7 |
| 28.6 | 0.000 | 0.000 | 0.000 | 0.000 | 0.000 | 0.000 | 0.000 | 0.000 | 0.000 | 0.002 | 0.000 | 0.000 | 0.000 | 52.7 | 3.27 |
| 31.6 | 0.000 | 0.000 | 0.000 | 0.012 | 0.000 | 0.000 | 0.000 | 0.000 | 0.000 | 0.000 | 0.000 | 0.000 | 0.000 | 113 | 4.49 |
| 31.8 | 0.000 | 0.000 | 0.000 | 0.144 | 0.000 | 0.000 | 0.000 | 0.000 | 0.000 | 0.000 | 0.000 | 0.000 | 0.000 | 276 | 11 |
| 32.0 | 0.000 | 0.000 | 0.000 | 0.322 | 0.000 | 0.000 | 0.000 | 0.000 | 0.000 | 0.000 | 0.000 | 0.000 | 0.000 | 371 | 14.7 |
| 32.2 | 0.000 | 0.000 | 0.000 | 0.139 | 0.000 | 0.000 | 0.000 | 0.000 | 0.000 | 0.000 | 0.000 | 0.000 | 0.000 | 273 | 10.9 |
| 32.4 | 0.000 | 0.000 | 0.000 | 0.012 | 0.000 | 0.000 | 0.000 | 0.000 | 0.000 | 0.000 | 0.000 | 0.000 | 0.000 | 111 | 4.41 |

The peaks at 1.5 keV are below. A peak's place in LAK is the energy that has the same share of the electrons above it.

| Phase | Binding energy (eV) | In LAK (eV) | Height (b/eV per atom) | Made of |
| --- | --- | --- | --- | --- |
| F1-975 | 0.8 ± <0.1 | 0.8 | 98.1 | V d 79%, Cl p 20% |
| F1-975 | 4.8 ± 0.1 | 4.7 | 459 | Cl p 88% |
| F1-975 | 12.1 ± 0.1 | 12.0 | 3480 | Tl d 95% |
| F1-975 | 14.7 ± <0.1 | 14.7 | 473 | K p 98% |
| F1-975 | 16.7 ± 0.1 | 16.8 | 1600 | Cl s 99% |
| F1-975 | 28.1 ± <0.1 | 28.1 | 330 | Rb s 100% |
| F1-975 | 32.0 ± 0.3 | 32.3 | 371 | K s 100% |

### KVCl3, a competing phase

In r²SCAN+U, on a 7×3×2 mesh, the highest filled level is at 3.9380 eV. The settings and the last cycles are below, and then, as a sample of VASP's projections, those of the highest filled band of spin up at the first k-point. The atoms are 12 Cl, 4 K, 4 V, in that order.

```
ENCUT = 500
ISMEAR = 0
SIGMA = 0.03
ISPIN = 2
LDAU = True
LDAUL = -1 -1 2
LDAUU = 0.0 0.0 1.0
METAGGA = R2SCAN
LORBIT = 1
RWIGS = 1.1 1.45 1.45

       N       E                     dE             d eps       ncg     rms          rms(c)
DAV:  17    -0.207804746294E+03   -0.15270E-03   -0.53848E-04  9528   0.144E-01    0.342E-02
DAV:  18    -0.207804762677E+03   -0.16383E-04   -0.15308E-04  6696   0.116E-01
   1 F= -.20780476E+03 E0= -.20780476E+03  d E =-.746671E-20  mag=    12.0005

band    92 # energy    3.93798692 # occ.  1.00000000
ion      s     py     pz     px    dxy    dyz    dz2    dxz  x2-y2  fy3x2   fxyz   fyz2    fz3   fxz2   fzx2    fx3    tot
    1  0.000  0.000  0.001  0.002  0.000  0.000  0.000  0.000  0.000  0.000  0.000  0.000  0.000  0.000  0.000  0.000  0.003
    2  0.000  0.000  0.004  0.002  0.000  0.000  0.000  0.000  0.000  0.000  0.000  0.000  0.000  0.000  0.000  0.000  0.007
    3  0.000  0.000  0.001  0.002  0.000  0.000  0.000  0.000  0.000  0.000  0.000  0.000  0.000  0.000  0.000  0.000  0.003
    4  0.000  0.000  0.002  0.004  0.000  0.000  0.000  0.000  0.000  0.000  0.000  0.000  0.000  0.000  0.000  0.000  0.006
    5  0.000  0.000  0.002  0.004  0.000  0.000  0.000  0.000  0.000  0.000  0.000  0.000  0.000  0.000  0.000  0.000  0.006
    6  0.000  0.000  0.001  0.002  0.000  0.000  0.000  0.000  0.000  0.000  0.000  0.000  0.000  0.000  0.000  0.000  0.003
    7  0.000  0.000  0.001  0.002  0.000  0.000  0.000  0.000  0.000  0.000  0.000  0.000  0.000  0.000  0.000  0.000  0.003
    8  0.000  0.000  0.002  0.004  0.000  0.000  0.000  0.000  0.000  0.000  0.000  0.000  0.000  0.000  0.000  0.000  0.006
    9  0.000  0.000  0.004  0.002  0.000  0.000  0.000  0.000  0.000  0.000  0.000  0.000  0.000  0.000  0.000  0.000  0.007
   10  0.000  0.000  0.002  0.004  0.000  0.000  0.000  0.000  0.000  0.000  0.000  0.000  0.000  0.000  0.000  0.000  0.006
   11  0.000  0.000  0.004  0.002  0.000  0.000  0.000  0.000  0.000  0.000  0.000  0.000  0.000  0.000  0.000  0.000  0.007
   12  0.000  0.000  0.004  0.002  0.000  0.000  0.000  0.000  0.000  0.000  0.000  0.000  0.000  0.000  0.000  0.000  0.007
   13  0.000  0.000  0.000  0.000  0.000  0.000  0.000  0.000  0.000  0.000  0.000  0.000  0.000  0.000  0.000  0.000  0.000
   14  0.000  0.000  0.000  0.000  0.000  0.000  0.000  0.000  0.000  0.000  0.000  0.000  0.000  0.000  0.000  0.000  0.000
   15  0.000  0.000  0.000  0.000  0.000  0.000  0.000  0.000  0.000  0.000  0.000  0.000  0.000  0.000  0.000  0.000  0.000
   16  0.000  0.000  0.000  0.000  0.000  0.000  0.000  0.000  0.000  0.000  0.000  0.000  0.000  0.000  0.000  0.000  0.000
   17  0.001  0.000  0.000  0.000  0.000  0.000  0.099  0.066  0.048  0.000  0.000  0.000  0.000  0.000  0.000  0.000  0.213
   18  0.001  0.000  0.000  0.000  0.000  0.000  0.099  0.066  0.048  0.000  0.000  0.000  0.000  0.000  0.000  0.000  0.213
   19  0.001  0.000  0.000  0.000  0.000  0.000  0.099  0.066  0.048  0.000  0.000  0.000  0.000  0.000  0.000  0.000  0.213
   20  0.001  0.000  0.000  0.000  0.000  0.000  0.099  0.066  0.048  0.000  0.000  0.000  0.000  0.000  0.000  0.000  0.213
tot    0.004  0.000  0.028  0.036  0.000  0.000  0.396  0.264  0.191  0.000  0.000  0.000  0.001  0.000  0.000  0.000  0.920
```

In LAK+U, on a 7×3×2 mesh, the highest filled level is at 3.8684 eV. The settings and the last cycles are below, and then, as a sample of VASP's projections, those of the highest filled band of spin up at the first k-point. The atoms are 12 Cl, 4 K, 4 V, in that order.

```
ENCUT = 500
ISMEAR = 0
SIGMA = 0.03
ISPIN = 2
LDAU = True
LDAUL = -1 -1 2
LDAUU = 0.0 0.0 1.0
METAGGA = LAK
LORBIT = 1
RWIGS = 1.1 1.45 1.45

       N       E                     dE             d eps       ncg     rms          rms(c)
DAV:  17    -0.443170181779E+02   -0.15487E-03   -0.66352E-04 11160   0.142E-01    0.291E-02
DAV:  18    -0.443170364401E+02   -0.18262E-04   -0.13545E-04  6432   0.827E-02
   1 F= -.44317036E+02 E0= -.44317036E+02  d E =-.283969E-36  mag=    12.0011

band    92 # energy    3.86844362 # occ.  1.00000000
ion      s     py     pz     px    dxy    dyz    dz2    dxz  x2-y2  fy3x2   fxyz   fyz2    fz3   fxz2   fzx2    fx3    tot
    1  0.000  0.000  0.001  0.002  0.000  0.000  0.000  0.000  0.000  0.000  0.000  0.000  0.000  0.000  0.000  0.000  0.003
    2  0.000  0.000  0.004  0.003  0.000  0.000  0.000  0.000  0.000  0.000  0.000  0.000  0.000  0.000  0.000  0.000  0.007
    3  0.000  0.000  0.001  0.002  0.000  0.000  0.000  0.000  0.000  0.000  0.000  0.000  0.000  0.000  0.000  0.000  0.003
    4  0.000  0.000  0.002  0.004  0.000  0.000  0.000  0.000  0.000  0.000  0.000  0.000  0.000  0.000  0.000  0.000  0.006
    5  0.000  0.000  0.002  0.004  0.000  0.000  0.000  0.000  0.000  0.000  0.000  0.000  0.000  0.000  0.000  0.000  0.006
    6  0.000  0.000  0.001  0.002  0.000  0.000  0.000  0.000  0.000  0.000  0.000  0.000  0.000  0.000  0.000  0.000  0.003
    7  0.000  0.000  0.001  0.002  0.000  0.000  0.000  0.000  0.000  0.000  0.000  0.000  0.000  0.000  0.000  0.000  0.003
    8  0.000  0.000  0.002  0.004  0.000  0.000  0.000  0.000  0.000  0.000  0.000  0.000  0.000  0.000  0.000  0.000  0.006
    9  0.000  0.000  0.004  0.003  0.000  0.000  0.000  0.000  0.000  0.000  0.000  0.000  0.000  0.000  0.000  0.000  0.007
   10  0.000  0.000  0.002  0.004  0.000  0.000  0.000  0.000  0.000  0.000  0.000  0.000  0.000  0.000  0.000  0.000  0.006
   11  0.000  0.000  0.004  0.003  0.000  0.000  0.000  0.000  0.000  0.000  0.000  0.000  0.000  0.000  0.000  0.000  0.007
   12  0.000  0.000  0.004  0.003  0.000  0.000  0.000  0.000  0.000  0.000  0.000  0.000  0.000  0.000  0.000  0.000  0.007
   13  0.000  0.000  0.000  0.000  0.000  0.000  0.000  0.000  0.000  0.000  0.000  0.000  0.000  0.000  0.000  0.000  0.000
   14  0.000  0.000  0.000  0.000  0.000  0.000  0.000  0.000  0.000  0.000  0.000  0.000  0.000  0.000  0.000  0.000  0.000
   15  0.000  0.000  0.000  0.000  0.000  0.000  0.000  0.000  0.000  0.000  0.000  0.000  0.000  0.000  0.000  0.000  0.000
   16  0.000  0.000  0.000  0.000  0.000  0.000  0.000  0.000  0.000  0.000  0.000  0.000  0.000  0.000  0.000  0.000  0.000
   17  0.001  0.000  0.000  0.000  0.000  0.000  0.099  0.065  0.049  0.000  0.000  0.000  0.000  0.000  0.000  0.000  0.214
   18  0.001  0.000  0.000  0.000  0.000  0.000  0.099  0.065  0.049  0.000  0.000  0.000  0.000  0.000  0.000  0.000  0.214
   19  0.001  0.000  0.000  0.000  0.000  0.000  0.099  0.065  0.049  0.000  0.000  0.000  0.000  0.000  0.000  0.000  0.214
   20  0.001  0.000  0.000  0.000  0.000  0.000  0.099  0.065  0.049  0.000  0.000  0.000  0.000  0.000  0.000  0.000  0.214
tot    0.004  0.000  0.027  0.036  0.000  0.000  0.397  0.260  0.197  0.000  0.000  0.000  0.001  0.000  0.000  0.000  0.922
```

The filled states of r²SCAN+U, per eV and atom, summed from VASP's projections with a Gaussian of standard deviation 0.15 eV, and the two spectra in barns per eV and atom, are below. Rows with next to no filled states are left out.

| Binding energy (eV) | Cl s | Cl p | Cl d | K s | K p | K d | V s | V p | V d | V f | At 1.5 keV | At 6 keV |
| --- | --- | --- | --- | --- | --- | --- | --- | --- | --- | --- | --- | --- |
| -0.4 | 0.000 | 0.000 | 0.000 | 0.000 | 0.000 | 0.000 | 0.000 | 0.000 | 0.003 | 0.000 | 10.6 | 0.0552 |
| -0.2 | 0.000 | 0.006 | 0.000 | 0.000 | 0.000 | 0.000 | 0.000 | 0.000 | 0.086 | 0.000 | 39.4 | 0.206 |
| 0.0 | 0.000 | 0.036 | 0.003 | 0.000 | 0.000 | 0.000 | 0.001 | 0.001 | 0.520 | 0.000 | 87.1 | 0.455 |
| 0.2 | 0.000 | 0.061 | 0.006 | 0.000 | 0.000 | 0.000 | 0.002 | 0.001 | 0.880 | 0.000 | 119 | 0.625 |
| 0.4 | 0.000 | 0.047 | 0.006 | 0.000 | 0.000 | 0.000 | 0.002 | 0.001 | 0.659 | 0.000 | 105 | 0.562 |
| 0.6 | 0.000 | 0.020 | 0.003 | 0.000 | 0.000 | 0.000 | 0.001 | 0.000 | 0.283 | 0.000 | 62.3 | 0.344 |
| 0.8 | 0.000 | 0.003 | 0.001 | 0.000 | 0.000 | 0.000 | 0.001 | 0.000 | 0.053 | 0.000 | 24.8 | 0.143 |
| 1.0 | 0.000 | 0.000 | 0.000 | 0.000 | 0.000 | 0.000 | 0.000 | 0.000 | 0.003 | 0.000 | 6.44 | 0.0391 |
| 2.2 | 0.000 | 0.013 | 0.000 | 0.000 | 0.000 | 0.000 | 0.000 | 0.000 | 0.000 | 0.000 | 28.4 | 0.294 |
| 2.4 | 0.000 | 0.105 | 0.000 | 0.000 | 0.000 | 0.001 | 0.000 | 0.000 | 0.003 | 0.001 | 86.5 | 0.897 |
| 2.6 | 0.000 | 0.326 | 0.000 | 0.000 | 0.002 | 0.002 | 0.000 | 0.001 | 0.009 | 0.002 | 185 | 1.93 |
| 2.8 | 0.001 | 0.565 | 0.000 | 0.000 | 0.004 | 0.003 | 0.000 | 0.004 | 0.013 | 0.004 | 306 | 3.21 |
| 3.0 | 0.001 | 0.824 | 0.000 | 0.001 | 0.007 | 0.006 | 0.001 | 0.007 | 0.019 | 0.006 | 416 | 4.39 |
| 3.2 | 0.002 | 0.951 | 0.001 | 0.002 | 0.009 | 0.007 | 0.001 | 0.011 | 0.034 | 0.006 | 477 | 5.07 |
| 3.4 | 0.002 | 0.859 | 0.001 | 0.002 | 0.006 | 0.005 | 0.003 | 0.019 | 0.054 | 0.006 | 481 | 5.15 |
| 3.6 | 0.002 | 0.828 | 0.001 | 0.001 | 0.004 | 0.003 | 0.004 | 0.024 | 0.067 | 0.006 | 458 | 4.93 |
| 3.8 | 0.002 | 0.738 | 0.001 | 0.001 | 0.004 | 0.003 | 0.005 | 0.019 | 0.067 | 0.005 | 426 | 4.61 |
| 4.0 | 0.002 | 0.691 | 0.001 | 0.001 | 0.005 | 0.002 | 0.005 | 0.016 | 0.066 | 0.004 | 397 | 4.31 |
| 4.2 | 0.002 | 0.654 | 0.001 | 0.001 | 0.005 | 0.002 | 0.005 | 0.016 | 0.067 | 0.004 | 373 | 4.06 |
| 4.4 | 0.002 | 0.612 | 0.001 | 0.002 | 0.005 | 0.001 | 0.004 | 0.017 | 0.068 | 0.003 | 345 | 3.78 |
| 4.6 | 0.002 | 0.548 | 0.001 | 0.002 | 0.004 | 0.001 | 0.005 | 0.019 | 0.060 | 0.002 | 305 | 3.39 |
| 4.8 | 0.002 | 0.414 | 0.001 | 0.001 | 0.003 | 0.001 | 0.006 | 0.018 | 0.040 | 0.002 | 256 | 2.91 |
| 5.0 | 0.002 | 0.325 | 0.001 | 0.001 | 0.002 | 0.001 | 0.005 | 0.019 | 0.026 | 0.001 | 227 | 2.68 |
| 5.2 | 0.003 | 0.377 | 0.001 | 0.001 | 0.003 | 0.001 | 0.010 | 0.026 | 0.023 | 0.001 | 229 | 2.9 |
| 5.4 | 0.006 | 0.401 | 0.001 | 0.001 | 0.002 | 0.001 | 0.024 | 0.022 | 0.021 | 0.001 | 237 | 3.3 |
| 5.6 | 0.007 | 0.370 | 0.001 | 0.001 | 0.002 | 0.000 | 0.040 | 0.011 | 0.021 | 0.001 | 222 | 3.37 |
| 5.8 | 0.006 | 0.274 | 0.001 | 0.000 | 0.001 | 0.000 | 0.038 | 0.005 | 0.018 | 0.000 | 171 | 2.77 |
| 6.0 | 0.002 | 0.132 | 0.000 | 0.000 | 0.001 | 0.000 | 0.022 | 0.002 | 0.010 | 0.000 | 102 | 1.72 |
| 6.2 | 0.001 | 0.035 | 0.000 | 0.000 | 0.000 | 0.000 | 0.006 | 0.000 | 0.003 | 0.000 | 44.4 | 0.762 |
| 6.4 | 0.000 | 0.003 | 0.000 | 0.000 | 0.000 | 0.000 | 0.000 | 0.000 | 0.000 | 0.000 | 13.1 | 0.227 |
| 13.0 | 0.000 | 0.000 | 0.000 | 0.000 | 0.002 | 0.000 | 0.000 | 0.000 | 0.000 | 0.000 | 88.5 | 1.13 |
| 13.2 | 0.004 | 0.000 | 0.000 | 0.000 | 0.104 | 0.000 | 0.000 | 0.000 | 0.000 | 0.000 | 391 | 4.93 |
| 13.4 | 0.025 | 0.001 | 0.000 | 0.000 | 1.066 | 0.000 | 0.000 | 0.000 | 0.000 | 0.000 | 976 | 12.2 |
| 13.6 | 0.044 | 0.004 | 0.000 | 0.000 | 2.583 | 0.000 | 0.000 | 0.000 | 0.000 | 0.000 | 1380 | 17.2 |
| 13.8 | 0.021 | 0.002 | 0.000 | 0.000 | 1.479 | 0.000 | 0.000 | 0.000 | 0.000 | 0.000 | 1110 | 13.7 |
| 14.0 | 0.003 | 0.000 | 0.000 | 0.000 | 0.217 | 0.000 | 0.000 | 0.000 | 0.000 | 0.000 | 506 | 6.24 |
| 14.2 | 0.000 | 0.000 | 0.000 | 0.000 | 0.009 | 0.000 | 0.000 | 0.000 | 0.000 | 0.000 | 132 | 1.63 |
| 15.2 | 0.022 | 0.000 | 0.000 | 0.000 | 0.001 | 0.000 | 0.000 | 0.000 | 0.000 | 0.000 | 175 | 6.19 |
| 15.4 | 0.268 | 0.000 | 0.000 | 0.000 | 0.011 | 0.000 | 0.001 | 0.002 | 0.002 | 0.000 | 459 | 16.2 |
| 15.6 | 0.707 | 0.000 | 0.000 | 0.000 | 0.033 | 0.000 | 0.002 | 0.005 | 0.005 | 0.001 | 706 | 25 |
| 15.8 | 0.438 | 0.000 | 0.000 | 0.000 | 0.020 | 0.000 | 0.001 | 0.003 | 0.004 | 0.001 | 744 | 26.4 |
| 16.0 | 0.425 | 0.000 | 0.000 | 0.000 | 0.007 | 0.000 | 0.001 | 0.004 | 0.004 | 0.001 | 751 | 26.7 |
| 16.2 | 0.657 | 0.000 | 0.000 | 0.000 | 0.009 | 0.000 | 0.003 | 0.006 | 0.007 | 0.001 | 822 | 29.4 |
| 16.4 | 0.566 | 0.000 | 0.000 | 0.000 | 0.006 | 0.000 | 0.003 | 0.006 | 0.006 | 0.002 | 832 | 29.8 |
| 16.6 | 0.576 | 0.001 | 0.000 | 0.000 | 0.003 | 0.000 | 0.003 | 0.007 | 0.007 | 0.002 | 735 | 26.3 |
| 16.8 | 0.358 | 0.001 | 0.000 | 0.000 | 0.001 | 0.000 | 0.005 | 0.005 | 0.003 | 0.001 | 553 | 19.9 |
| 17.0 | 0.235 | 0.001 | 0.000 | 0.000 | 0.001 | 0.000 | 0.007 | 0.002 | 0.000 | 0.000 | 348 | 12.5 |
| 17.2 | 0.088 | 0.000 | 0.000 | 0.000 | 0.000 | 0.000 | 0.003 | 0.001 | 0.000 | 0.000 | 173 | 6.24 |
| 17.4 | 0.008 | 0.000 | 0.000 | 0.000 | 0.000 | 0.000 | 0.000 | 0.000 | 0.000 | 0.000 | 59.9 | 2.16 |
| 30.4 | 0.000 | 0.000 | 0.000 | 0.003 | 0.000 | 0.000 | 0.000 | 0.000 | 0.000 | 0.000 | 146 | 5.8 |
| 30.6 | 0.000 | 0.000 | 0.000 | 0.110 | 0.000 | 0.000 | 0.000 | 0.000 | 0.000 | 0.000 | 524 | 20.8 |
| 30.8 | 0.000 | 0.000 | 0.000 | 0.747 | 0.000 | 0.000 | 0.000 | 0.000 | 0.000 | 0.000 | 1020 | 40.5 |
| 31.0 | 0.000 | 0.000 | 0.000 | 0.857 | 0.000 | 0.000 | 0.000 | 0.000 | 0.000 | 0.000 | 1070 | 42.4 |
| 31.2 | 0.000 | 0.000 | 0.000 | 0.167 | 0.000 | 0.000 | 0.000 | 0.000 | 0.000 | 0.000 | 605 | 24.1 |
| 31.4 | 0.000 | 0.000 | 0.000 | 0.006 | 0.000 | 0.000 | 0.000 | 0.000 | 0.000 | 0.000 | 185 | 7.37 |

The peaks at 1.5 keV are below. A peak's place in LAK is the energy that has the same share of the electrons above it.

| Phase | Binding energy (eV) | In LAK (eV) | Height (b/eV per atom) | Made of |
| --- | --- | --- | --- | --- |
| KVCl3 | 0.2 ± <0.1 | 0.2 | 119 | V d 78%, Cl p 20% |
| KVCl3 | 3.3 ± 0.1 | 3.2 | 484 | Cl p 95% |
| KVCl3 | 13.6 ± <0.1 | 13.6 | 1380 | K p 97% |
| KVCl3 | 16.3 ± 0.2 | 16.5 | 841 | Cl s 99% |
| KVCl3 | 30.9 ± 0.3 | 31.2 | 1130 | K s 100% |

### RbVCl3, a competing phase

In r²SCAN+U, on a 5×5×5 mesh, the highest filled level is at 3.9469 eV. The settings and the last cycles are below, and then, as a sample of VASP's projections, those of the highest filled band of spin up at the first k-point. The atoms are 6 Cl, 2 V, 2 Rb, in that order.

```
ENCUT = 500
ISMEAR = 0
SIGMA = 0.03
ISPIN = 2
LDAU = True
LDAUL = -1 2 -1
LDAUU = 0.0 1.0 0.0
METAGGA = R2SCAN
LORBIT = 1
RWIGS = 1.1 1.45 1.45

       N       E                     dE             d eps       ncg     rms          rms(c)
DAV:  21    -0.119438293280E+03   -0.16923E-04   -0.49389E-05  9024   0.704E-02    0.268E-01
DAV:  22    -0.119438291896E+03    0.13839E-05   -0.21156E-05  7234   0.528E-02
   1 F= -.11943829E+03 E0= -.11943829E+03  d E =-.561086E-15  mag=     6.0001

band    46 # energy    3.92903249 # occ.  1.00000000
ion      s     py     pz     px    dxy    dyz    dz2    dxz  x2-y2  fy3x2   fxyz   fyz2    fz3   fxz2   fzx2    fx3    tot
    1  0.000  0.000  0.005  0.000  0.000  0.000  0.000  0.000  0.000  0.000  0.000  0.000  0.000  0.000  0.000  0.000  0.005
    2  0.000  0.000  0.005  0.000  0.000  0.000  0.000  0.000  0.000  0.000  0.000  0.000  0.000  0.000  0.000  0.000  0.005
    3  0.000  0.000  0.005  0.000  0.000  0.000  0.000  0.000  0.000  0.000  0.000  0.000  0.000  0.000  0.000  0.000  0.006
    4  0.000  0.000  0.005  0.000  0.000  0.000  0.000  0.000  0.000  0.000  0.000  0.000  0.000  0.000  0.000  0.000  0.005
    5  0.000  0.000  0.005  0.000  0.000  0.000  0.000  0.000  0.000  0.000  0.000  0.000  0.000  0.000  0.000  0.000  0.005
    6  0.000  0.000  0.005  0.000  0.000  0.000  0.000  0.000  0.000  0.000  0.000  0.000  0.000  0.000  0.000  0.000  0.006
    7  0.000  0.000  0.000  0.000  0.000  0.000  0.455  0.005  0.000  0.000  0.000  0.000  0.000  0.000  0.000  0.000  0.460
    8  0.000  0.000  0.000  0.000  0.000  0.000  0.456  0.005  0.000  0.000  0.000  0.000  0.000  0.000  0.000  0.000  0.461
    9  0.000  0.000  0.000  0.000  0.000  0.000  0.000  0.000  0.000  0.000  0.000  0.000  0.000  0.000  0.000  0.000  0.000
   10  0.000  0.000  0.000  0.000  0.000  0.000  0.000  0.000  0.000  0.000  0.000  0.000  0.000  0.000  0.000  0.000  0.000
tot    0.000  0.000  0.033  0.000  0.000  0.000  0.911  0.011  0.000  0.000  0.000  0.000  0.000  0.000  0.000  0.000  0.955
```

In LAK+U, on a 5×5×5 mesh, the highest filled level is at 3.8360 eV. The settings and the last cycles are below, and then, as a sample of VASP's projections, those of the highest filled band of spin up at the first k-point. The atoms are 6 Cl, 2 V, 2 Rb, in that order.

```
ENCUT = 500
ISMEAR = 0
SIGMA = 0.03
ISPIN = 2
LDAU = True
LDAUL = -1 2 -1
LDAUU = 0.0 1.0 0.0
METAGGA = LAK
LORBIT = 1
RWIGS = 1.1 1.45 1.45

       N       E                     dE             d eps       ncg     rms          rms(c)
DAV:  20     0.132321608570E+02   -0.16959E-04   -0.11256E-04  7888   0.490E-02    0.553E-02
DAV:  21     0.132321637669E+02    0.29100E-05   -0.50395E-06  6341   0.352E-02
   1 F= 0.13232164E+02 E0= 0.13232164E+02  d E =-.459981E-63  mag=     5.9997

band    46 # energy    3.81854844 # occ.  1.00000000
ion      s     py     pz     px    dxy    dyz    dz2    dxz  x2-y2  fy3x2   fxyz   fyz2    fz3   fxz2   fzx2    fx3    tot
    1  0.000  0.000  0.005  0.000  0.000  0.000  0.000  0.000  0.000  0.000  0.000  0.000  0.000  0.000  0.000  0.000  0.005
    2  0.000  0.000  0.005  0.000  0.000  0.000  0.000  0.000  0.000  0.000  0.000  0.000  0.000  0.000  0.000  0.000  0.005
    3  0.000  0.000  0.005  0.000  0.000  0.000  0.000  0.000  0.000  0.000  0.000  0.000  0.000  0.000  0.000  0.000  0.005
    4  0.000  0.000  0.005  0.000  0.000  0.000  0.000  0.000  0.000  0.000  0.000  0.000  0.000  0.000  0.000  0.000  0.005
    5  0.000  0.000  0.005  0.000  0.000  0.000  0.000  0.000  0.000  0.000  0.000  0.000  0.000  0.000  0.000  0.000  0.005
    6  0.000  0.000  0.005  0.000  0.000  0.000  0.000  0.000  0.000  0.000  0.000  0.000  0.000  0.000  0.000  0.000  0.005
    7  0.000  0.000  0.000  0.000  0.000  0.000  0.456  0.005  0.000  0.000  0.000  0.000  0.000  0.000  0.000  0.000  0.461
    8  0.000  0.000  0.000  0.000  0.000  0.000  0.456  0.005  0.000  0.000  0.000  0.000  0.000  0.000  0.000  0.000  0.461
    9  0.000  0.000  0.000  0.000  0.000  0.000  0.000  0.000  0.000  0.000  0.000  0.000  0.000  0.000  0.000  0.000  0.000
   10  0.000  0.000  0.000  0.000  0.000  0.000  0.000  0.000  0.000  0.000  0.000  0.000  0.000  0.000  0.000  0.000  0.000
tot    0.000  0.000  0.032  0.000  0.000  0.000  0.912  0.011  0.000  0.000  0.000  0.000  0.000  0.000  0.000  0.000  0.955
```

The filled states of r²SCAN+U, per eV and atom, summed from VASP's projections with a Gaussian of standard deviation 0.15 eV, and the two spectra in barns per eV and atom, are below. Rows with next to no filled states are left out.

| Binding energy (eV) | Cl s | Cl p | Cl d | V s | V p | V d | V f | Rb s | Rb p | At 1.5 keV | At 6 keV |
| --- | --- | --- | --- | --- | --- | --- | --- | --- | --- | --- | --- |
| -0.4 | 0.000 | 0.000 | 0.000 | 0.000 | 0.000 | 0.001 | 0.000 | 0.000 | 0.000 | 2.02 | 0.00882 |
| -0.2 | 0.000 | 0.001 | 0.000 | 0.000 | 0.000 | 0.023 | 0.000 | 0.000 | 0.000 | 6.59 | 0.0292 |
| 0.0 | 0.000 | 0.004 | 0.000 | 0.000 | 0.000 | 0.093 | 0.000 | 0.000 | 0.000 | 13.4 | 0.0614 |
| 0.2 | 0.000 | 0.006 | 0.000 | 0.000 | 0.000 | 0.118 | 0.000 | 0.000 | 0.000 | 21.5 | 0.106 |
| 0.4 | 0.000 | 0.009 | 0.001 | 0.000 | 0.000 | 0.101 | 0.000 | 0.000 | 0.000 | 39.5 | 0.207 |
| 0.6 | 0.000 | 0.037 | 0.003 | 0.000 | 0.000 | 0.359 | 0.000 | 0.000 | 0.000 | 73.8 | 0.389 |
| 0.8 | 0.000 | 0.056 | 0.006 | 0.000 | 0.001 | 0.750 | 0.000 | 0.000 | 0.000 | 100 | 0.514 |
| 1.0 | 0.000 | 0.034 | 0.004 | 0.000 | 0.001 | 0.602 | 0.000 | 0.000 | 0.000 | 87.5 | 0.439 |
| 1.2 | 0.000 | 0.014 | 0.001 | 0.000 | 0.000 | 0.175 | 0.000 | 0.000 | 0.000 | 50.5 | 0.255 |
| 1.4 | 0.000 | 0.006 | 0.001 | 0.000 | 0.000 | 0.052 | 0.000 | 0.000 | 0.000 | 24.5 | 0.135 |
| 1.6 | 0.000 | 0.010 | 0.001 | 0.000 | 0.000 | 0.085 | 0.000 | 0.000 | 0.000 | 16.5 | 0.103 |
| 1.8 | 0.000 | 0.008 | 0.001 | 0.001 | 0.000 | 0.077 | 0.000 | 0.000 | 0.000 | 13 | 0.0852 |
| 2.0 | 0.000 | 0.003 | 0.000 | 0.000 | 0.000 | 0.032 | 0.000 | 0.000 | 0.000 | 7.64 | 0.0507 |
| 2.2 | 0.000 | 0.000 | 0.000 | 0.000 | 0.000 | 0.004 | 0.000 | 0.000 | 0.000 | 2.89 | 0.0193 |
| 3.0 | 0.000 | 0.004 | 0.000 | 0.000 | 0.000 | 0.000 | 0.000 | 0.000 | 0.000 | 21.9 | 0.233 |
| 3.2 | 0.000 | 0.059 | 0.000 | 0.000 | 0.000 | 0.000 | 0.000 | 0.000 | 0.000 | 85.6 | 0.915 |
| 3.4 | 0.000 | 0.346 | 0.000 | 0.000 | 0.004 | 0.002 | 0.003 | 0.000 | 0.001 | 213 | 2.29 |
| 3.6 | 0.001 | 0.772 | 0.000 | 0.000 | 0.010 | 0.008 | 0.009 | 0.000 | 0.003 | 356 | 3.85 |
| 3.8 | 0.002 | 0.862 | 0.001 | 0.001 | 0.013 | 0.017 | 0.010 | 0.000 | 0.004 | 439 | 4.79 |
| 4.0 | 0.003 | 0.854 | 0.001 | 0.001 | 0.013 | 0.033 | 0.009 | 0.000 | 0.004 | 449 | 4.94 |
| 4.2 | 0.003 | 0.729 | 0.001 | 0.001 | 0.011 | 0.041 | 0.006 | 0.001 | 0.004 | 425 | 4.69 |
| 4.4 | 0.002 | 0.666 | 0.001 | 0.001 | 0.010 | 0.066 | 0.005 | 0.000 | 0.003 | 416 | 4.56 |
| 4.6 | 0.003 | 0.796 | 0.002 | 0.002 | 0.014 | 0.112 | 0.005 | 0.000 | 0.003 | 438 | 4.8 |
| 4.8 | 0.003 | 0.799 | 0.002 | 0.003 | 0.021 | 0.106 | 0.004 | 0.000 | 0.004 | 466 | 5.2 |
| 5.0 | 0.004 | 0.840 | 0.002 | 0.002 | 0.034 | 0.084 | 0.004 | 0.001 | 0.008 | 481 | 5.55 |
| 5.2 | 0.003 | 0.797 | 0.002 | 0.003 | 0.040 | 0.066 | 0.003 | 0.001 | 0.013 | 468 | 5.62 |
| 5.4 | 0.004 | 0.707 | 0.002 | 0.005 | 0.038 | 0.061 | 0.002 | 0.001 | 0.014 | 419 | 5.21 |
| 5.6 | 0.004 | 0.541 | 0.002 | 0.007 | 0.031 | 0.052 | 0.001 | 0.002 | 0.009 | 337 | 4.39 |
| 5.8 | 0.004 | 0.336 | 0.001 | 0.017 | 0.018 | 0.029 | 0.001 | 0.001 | 0.004 | 257 | 3.64 |
| 6.0 | 0.006 | 0.289 | 0.001 | 0.037 | 0.010 | 0.013 | 0.000 | 0.000 | 0.002 | 210 | 3.36 |
| 6.2 | 0.007 | 0.278 | 0.001 | 0.047 | 0.007 | 0.012 | 0.000 | 0.000 | 0.002 | 179 | 3.14 |
| 6.4 | 0.006 | 0.194 | 0.001 | 0.037 | 0.005 | 0.014 | 0.000 | 0.000 | 0.001 | 136 | 2.49 |
| 6.6 | 0.003 | 0.091 | 0.000 | 0.019 | 0.002 | 0.009 | 0.000 | 0.000 | 0.001 | 81.7 | 1.54 |
| 6.8 | 0.001 | 0.033 | 0.000 | 0.007 | 0.000 | 0.004 | 0.000 | 0.000 | 0.000 | 38.3 | 0.741 |
| 7.0 | 0.000 | 0.009 | 0.000 | 0.002 | 0.000 | 0.001 | 0.000 | 0.000 | 0.000 | 14.1 | 0.276 |
| 7.2 | 0.000 | 0.001 | 0.000 | 0.000 | 0.000 | 0.000 | 0.000 | 0.000 | 0.000 | 3.89 | 0.0772 |
| 11.4 | 0.000 | 0.000 | 0.000 | 0.000 | 0.000 | 0.000 | 0.000 | 0.000 | 0.035 | 508 | 15 |
| 11.6 | 0.003 | 0.002 | 0.000 | 0.000 | 0.000 | 0.000 | 0.000 | 0.000 | 0.707 | 1480 | 43.5 |
| 11.8 | 0.009 | 0.006 | 0.000 | 0.000 | 0.000 | 0.000 | 0.000 | 0.000 | 2.580 | 2340 | 68.7 |
| 12.0 | 0.005 | 0.004 | 0.000 | 0.000 | 0.000 | 0.000 | 0.000 | 0.000 | 1.677 | 2010 | 59 |
| 12.2 | 0.001 | 0.001 | 0.000 | 0.000 | 0.000 | 0.000 | 0.000 | 0.000 | 0.194 | 936 | 27.5 |
| 12.4 | 0.000 | 0.000 | 0.000 | 0.000 | 0.000 | 0.000 | 0.000 | 0.000 | 0.004 | 237 | 6.99 |
| 16.2 | 0.004 | 0.000 | 0.000 | 0.000 | 0.000 | 0.000 | 0.000 | 0.000 | 0.000 | 147 | 5.28 |
| 16.4 | 0.135 | 0.000 | 0.000 | 0.000 | 0.001 | 0.002 | 0.000 | 0.000 | 0.000 | 571 | 20.5 |
| 16.6 | 0.982 | 0.002 | 0.000 | 0.000 | 0.010 | 0.015 | 0.002 | 0.000 | 0.001 | 1260 | 45.3 |
| 16.8 | 1.641 | 0.003 | 0.000 | 0.002 | 0.020 | 0.019 | 0.005 | 0.000 | 0.003 | 1640 | 58.9 |
| 17.0 | 0.892 | 0.002 | 0.000 | 0.006 | 0.013 | 0.006 | 0.003 | 0.000 | 0.002 | 1350 | 48.5 |
| 17.2 | 0.440 | 0.002 | 0.000 | 0.012 | 0.004 | 0.001 | 0.001 | 0.000 | 0.001 | 817 | 29.4 |
| 17.4 | 0.266 | 0.001 | 0.000 | 0.010 | 0.001 | 0.000 | 0.000 | 0.000 | 0.001 | 422 | 15.2 |
| 17.6 | 0.058 | 0.000 | 0.000 | 0.002 | 0.000 | 0.000 | 0.000 | 0.000 | 0.000 | 176 | 6.35 |
| 17.8 | 0.003 | 0.000 | 0.000 | 0.000 | 0.000 | 0.000 | 0.000 | 0.000 | 0.000 | 49.6 | 1.79 |
| 27.8 | 0.000 | 0.000 | 0.000 | 0.000 | 0.000 | 0.000 | 0.000 | 0.003 | 0.000 | 134 | 8.32 |
| 28.0 | 0.000 | 0.000 | 0.000 | 0.000 | 0.000 | 0.000 | 0.000 | 0.115 | 0.000 | 475 | 29.5 |
| 28.2 | 0.000 | 0.000 | 0.000 | 0.000 | 0.000 | 0.000 | 0.000 | 0.751 | 0.000 | 911 | 56.5 |
| 28.4 | 0.000 | 0.000 | 0.000 | 0.000 | 0.000 | 0.000 | 0.000 | 0.829 | 0.000 | 942 | 58.5 |
| 28.6 | 0.000 | 0.000 | 0.000 | 0.000 | 0.000 | 0.000 | 0.000 | 0.154 | 0.000 | 526 | 32.7 |
| 28.8 | 0.000 | 0.000 | 0.000 | 0.000 | 0.000 | 0.000 | 0.000 | 0.005 | 0.000 | 159 | 9.86 |

The peaks at 1.5 keV are below. A peak's place in LAK is the energy that has the same share of the electrons above it.

| Phase | Binding energy (eV) | In LAK (eV) | Height (b/eV per atom) | Made of |
| --- | --- | --- | --- | --- |
| RbVCl3 | 0.8 ± <0.1 | 0.8 | 100 | V d 77%, Cl p 21% |
| RbVCl3 | 3.9 ± 0.1 | 3.8 | 451 | Cl p 95% |
| RbVCl3 | 5.0 ± 0.1 | 4.9 | 481 | Cl p 88% |
| RbVCl3 | 11.9 ± 0.1 | 11.8 | 2340 | Rb p 100% |
| RbVCl3 | 16.8 ± 0.1 | 16.9 | 1640 | Cl s 99% |
| RbVCl3 | 28.3 ± <0.1 | 28.3 | 1000 | Rb s 100% |

### TlVCl3, a competing phase

In r²SCAN+U, on a 7×3×2 mesh, the highest filled level is at 3.6221 eV. The settings and the last cycles are below, and then, as a sample of VASP's projections, those of the highest filled band of spin up at the first k-point. The atoms are 12 Cl, 4 V, 4 Tl, in that order.

```
ENCUT = 500
ISMEAR = 0
SIGMA = 0.03
ISPIN = 2
LDAU = True
LDAUL = -1 2 -1
LDAUU = 0.0 1.0 0.0
METAGGA = R2SCAN
LORBIT = 1
RWIGS = 1.1 1.45 1.45

       N       E                     dE             d eps       ncg     rms          rms(c)
DAV:  18    -0.377836064708E+03   -0.13821E-04   -0.20721E-04  8712   0.853E-02    0.266E-02
DAV:  19    -0.377836069473E+03   -0.47651E-05   -0.57876E-05  6846   0.616E-02
   1 F= -.37783607E+03 E0= -.37783607E+03  d E =-.287472E-18  mag=    11.9998

band   104 # energy    3.62213881 # occ.  1.00000000
ion      s     py     pz     px    dxy    dyz    dz2    dxz  x2-y2  fy3x2   fxyz   fyz2    fz3   fxz2   fzx2    fx3    tot
    1  0.000  0.000  0.003  0.011  0.000  0.000  0.000  0.000  0.000  0.000  0.000  0.000  0.000  0.000  0.000  0.000  0.014
    2  0.000  0.000  0.009  0.002  0.000  0.000  0.000  0.000  0.000  0.000  0.000  0.000  0.000  0.000  0.000  0.000  0.011
    3  0.000  0.000  0.001  0.003  0.000  0.000  0.000  0.000  0.000  0.000  0.000  0.000  0.000  0.000  0.000  0.000  0.004
    4  0.000  0.000  0.001  0.003  0.000  0.000  0.000  0.000  0.000  0.000  0.000  0.000  0.000  0.000  0.000  0.000  0.004
    5  0.000  0.000  0.009  0.002  0.000  0.000  0.000  0.000  0.000  0.000  0.000  0.000  0.000  0.000  0.000  0.000  0.011
    6  0.000  0.000  0.001  0.003  0.000  0.000  0.000  0.000  0.000  0.000  0.000  0.000  0.000  0.000  0.000  0.000  0.004
    7  0.000  0.000  0.003  0.011  0.000  0.000  0.000  0.000  0.000  0.000  0.000  0.000  0.000  0.000  0.000  0.000  0.014
    8  0.000  0.000  0.001  0.003  0.000  0.000  0.000  0.000  0.000  0.000  0.000  0.000  0.000  0.000  0.000  0.000  0.004
    9  0.000  0.000  0.009  0.002  0.000  0.000  0.000  0.000  0.000  0.000  0.000  0.000  0.000  0.000  0.000  0.000  0.011
   10  0.000  0.000  0.003  0.011  0.000  0.000  0.000  0.000  0.000  0.000  0.000  0.000  0.000  0.000  0.000  0.000  0.014
   11  0.000  0.000  0.009  0.002  0.000  0.000  0.000  0.000  0.000  0.000  0.000  0.000  0.000  0.000  0.000  0.000  0.011
   12  0.000  0.000  0.003  0.011  0.000  0.000  0.000  0.000  0.000  0.000  0.000  0.000  0.000  0.000  0.000  0.000  0.014
   13  0.001  0.000  0.000  0.000  0.000  0.000  0.081  0.071  0.039  0.000  0.000  0.000  0.000  0.000  0.000  0.000  0.193
   14  0.001  0.000  0.000  0.000  0.000  0.000  0.081  0.071  0.039  0.000  0.000  0.000  0.000  0.000  0.000  0.000  0.193
   15  0.001  0.000  0.000  0.000  0.000  0.000  0.081  0.071  0.039  0.000  0.000  0.000  0.000  0.000  0.000  0.000  0.193
   16  0.001  0.000  0.000  0.000  0.000  0.000  0.081  0.071  0.039  0.000  0.000  0.000  0.000  0.000  0.000  0.000  0.193
   17  0.007  0.000  0.000  0.000  0.000  0.000  0.000  0.000  0.000  0.000  0.000  0.000  0.000  0.000  0.000  0.000  0.007
   18  0.007  0.000  0.000  0.000  0.000  0.000  0.000  0.000  0.000  0.000  0.000  0.000  0.000  0.000  0.000  0.000  0.007
   19  0.007  0.000  0.000  0.000  0.000  0.000  0.000  0.000  0.000  0.000  0.000  0.000  0.000  0.000  0.000  0.000  0.007
   20  0.007  0.000  0.000  0.000  0.000  0.000  0.000  0.000  0.000  0.000  0.000  0.000  0.000  0.000  0.000  0.000  0.007
tot    0.031  0.000  0.052  0.065  0.000  0.000  0.326  0.286  0.157  0.000  0.000  0.000  0.001  0.000  0.000  0.000  0.917
```

In LAK+U, on a 7×3×2 mesh, the highest filled level is at 3.6002 eV. The settings and the last cycles are below, and then, as a sample of VASP's projections, those of the highest filled band of spin up at the first k-point. The atoms are 12 Cl, 4 V, 4 Tl, in that order.

```
ENCUT = 500
ISMEAR = 0
SIGMA = 0.03
ISPIN = 2
LDAU = True
LDAUL = -1 2 -1
LDAUU = 0.0 1.0 0.0
METAGGA = LAK
LORBIT = 1
RWIGS = 1.1 1.45 1.45

       N       E                     dE             d eps       ncg     rms          rms(c)
DAV:  18     0.187294246356E+03   -0.49462E-04   -0.48166E-04 11728   0.162E-01    0.306E-02
DAV:  19     0.187294226592E+03   -0.19764E-04   -0.10871E-04  7750   0.733E-02
   1 F= 0.18729423E+03 E0= 0.18729423E+03  d E =-.505112-110  mag=    11.9999

band   104 # energy    3.60018939 # occ.  1.00000000
ion      s     py     pz     px    dxy    dyz    dz2    dxz  x2-y2  fy3x2   fxyz   fyz2    fz3   fxz2   fzx2    fx3    tot
    1  0.000  0.000  0.003  0.012  0.000  0.000  0.000  0.000  0.000  0.000  0.000  0.000  0.000  0.000  0.000  0.000  0.015
    2  0.000  0.000  0.009  0.002  0.000  0.000  0.000  0.000  0.000  0.000  0.000  0.000  0.000  0.000  0.000  0.000  0.011
    3  0.000  0.000  0.001  0.002  0.000  0.000  0.000  0.000  0.000  0.000  0.000  0.000  0.000  0.000  0.000  0.000  0.003
    4  0.000  0.000  0.001  0.002  0.000  0.000  0.000  0.000  0.000  0.000  0.000  0.000  0.000  0.000  0.000  0.000  0.003
    5  0.000  0.000  0.009  0.002  0.000  0.000  0.000  0.000  0.000  0.000  0.000  0.000  0.000  0.000  0.000  0.000  0.011
    6  0.000  0.000  0.001  0.002  0.000  0.000  0.000  0.000  0.000  0.000  0.000  0.000  0.000  0.000  0.000  0.000  0.003
    7  0.000  0.000  0.003  0.012  0.000  0.000  0.000  0.000  0.000  0.000  0.000  0.000  0.000  0.000  0.000  0.000  0.015
    8  0.000  0.000  0.001  0.002  0.000  0.000  0.000  0.000  0.000  0.000  0.000  0.000  0.000  0.000  0.000  0.000  0.003
    9  0.000  0.000  0.009  0.002  0.000  0.000  0.000  0.000  0.000  0.000  0.000  0.000  0.000  0.000  0.000  0.000  0.011
   10  0.000  0.000  0.003  0.012  0.000  0.000  0.000  0.000  0.000  0.000  0.000  0.000  0.000  0.000  0.000  0.000  0.015
   11  0.000  0.000  0.009  0.002  0.000  0.000  0.000  0.000  0.000  0.000  0.000  0.000  0.000  0.000  0.000  0.000  0.011
   12  0.000  0.000  0.003  0.012  0.000  0.000  0.000  0.000  0.000  0.000  0.000  0.000  0.000  0.000  0.000  0.000  0.015
   13  0.000  0.000  0.000  0.000  0.000  0.000  0.082  0.071  0.039  0.000  0.000  0.000  0.000  0.000  0.000  0.000  0.192
   14  0.000  0.000  0.000  0.000  0.000  0.000  0.082  0.071  0.039  0.000  0.000  0.000  0.000  0.000  0.000  0.000  0.192
   15  0.000  0.000  0.000  0.000  0.000  0.000  0.082  0.071  0.039  0.000  0.000  0.000  0.000  0.000  0.000  0.000  0.192
   16  0.000  0.000  0.000  0.000  0.000  0.000  0.082  0.071  0.039  0.000  0.000  0.000  0.000  0.000  0.000  0.000  0.192
   17  0.008  0.000  0.000  0.000  0.000  0.000  0.000  0.000  0.000  0.000  0.000  0.000  0.000  0.000  0.000  0.000  0.008
   18  0.008  0.000  0.000  0.000  0.000  0.000  0.000  0.000  0.000  0.000  0.000  0.000  0.000  0.000  0.000  0.000  0.008
   19  0.008  0.000  0.000  0.000  0.000  0.000  0.000  0.000  0.000  0.000  0.000  0.000  0.000  0.000  0.000  0.000  0.008
   20  0.008  0.000  0.000  0.000  0.000  0.000  0.000  0.000  0.000  0.000  0.000  0.000  0.000  0.000  0.000  0.000  0.008
tot    0.032  0.000  0.052  0.065  0.000  0.000  0.329  0.283  0.156  0.000  0.000  0.000  0.000  0.000  0.000  0.000  0.917
```

The filled states of r²SCAN+U, per eV and atom, summed from VASP's projections with a Gaussian of standard deviation 0.15 eV, and the two spectra in barns per eV and atom, are below. Rows with next to no filled states are left out.

| Binding energy (eV) | Cl s | Cl p | Cl d | V s | V p | V d | V f | Tl s | Tl p | Tl d | At 1.5 keV | At 6 keV |
| --- | --- | --- | --- | --- | --- | --- | --- | --- | --- | --- | --- | --- |
| -0.2 | 0.000 | 0.002 | 0.000 | 0.000 | 0.000 | 0.016 | 0.000 | 0.000 | 0.000 | 0.000 | 18.7 | 0.175 |
| 0.0 | 0.000 | 0.016 | 0.001 | 0.000 | 0.000 | 0.182 | 0.000 | 0.002 | 0.001 | 0.000 | 55.4 | 0.48 |
| 0.2 | 0.000 | 0.048 | 0.003 | 0.001 | 0.001 | 0.645 | 0.000 | 0.005 | 0.002 | 0.000 | 102 | 0.82 |
| 0.4 | 0.000 | 0.057 | 0.006 | 0.002 | 0.001 | 0.825 | 0.000 | 0.003 | 0.002 | 0.000 | 121 | 0.923 |
| 0.6 | 0.000 | 0.040 | 0.006 | 0.002 | 0.001 | 0.553 | 0.000 | 0.002 | 0.002 | 0.000 | 96.1 | 0.722 |
| 0.8 | 0.000 | 0.015 | 0.003 | 0.001 | 0.000 | 0.208 | 0.000 | 0.001 | 0.001 | 0.000 | 52.3 | 0.396 |
| 1.0 | 0.000 | 0.002 | 0.000 | 0.000 | 0.000 | 0.029 | 0.000 | 0.000 | 0.000 | 0.000 | 19.1 | 0.149 |
| 1.2 | 0.000 | 0.000 | 0.000 | 0.000 | 0.000 | 0.001 | 0.000 | 0.000 | 0.000 | 0.000 | 5.15 | 0.0627 |
| 1.4 | 0.000 | 0.001 | 0.000 | 0.000 | 0.000 | 0.000 | 0.000 | 0.000 | 0.000 | 0.000 | 4.82 | 0.171 |
| 1.6 | 0.000 | 0.007 | 0.000 | 0.000 | 0.000 | 0.000 | 0.000 | 0.003 | 0.000 | 0.000 | 16.2 | 0.644 |
| 1.8 | 0.000 | 0.033 | 0.000 | 0.000 | 0.000 | 0.002 | 0.000 | 0.017 | 0.000 | 0.000 | 43.6 | 1.75 |
| 2.0 | 0.001 | 0.081 | 0.000 | 0.000 | 0.000 | 0.006 | 0.000 | 0.042 | 0.001 | 0.000 | 89.2 | 3.63 |
| 2.2 | 0.001 | 0.138 | 0.001 | 0.000 | 0.001 | 0.012 | 0.001 | 0.078 | 0.001 | 0.001 | 147 | 5.99 |
| 2.4 | 0.002 | 0.222 | 0.001 | 0.000 | 0.001 | 0.019 | 0.001 | 0.124 | 0.002 | 0.002 | 195 | 7.64 |
| 2.6 | 0.001 | 0.233 | 0.001 | 0.000 | 0.001 | 0.019 | 0.001 | 0.101 | 0.002 | 0.002 | 215 | 7.42 |
| 2.8 | 0.001 | 0.274 | 0.000 | 0.000 | 0.002 | 0.012 | 0.002 | 0.050 | 0.002 | 0.002 | 232 | 6.19 |
| 3.0 | 0.001 | 0.422 | 0.000 | 0.000 | 0.003 | 0.012 | 0.003 | 0.034 | 0.003 | 0.003 | 277 | 5.55 |
| 3.2 | 0.001 | 0.578 | 0.000 | 0.001 | 0.006 | 0.016 | 0.005 | 0.021 | 0.005 | 0.005 | 341 | 5.7 |
| 3.4 | 0.002 | 0.658 | 0.001 | 0.001 | 0.010 | 0.025 | 0.006 | 0.017 | 0.006 | 0.006 | 403 | 6.24 |
| 3.6 | 0.002 | 0.773 | 0.001 | 0.002 | 0.017 | 0.044 | 0.006 | 0.021 | 0.008 | 0.006 | 460 | 6.92 |
| 3.8 | 0.003 | 0.867 | 0.001 | 0.003 | 0.023 | 0.069 | 0.006 | 0.021 | 0.008 | 0.006 | 494 | 7.31 |
| 4.0 | 0.003 | 0.815 | 0.001 | 0.004 | 0.023 | 0.076 | 0.005 | 0.019 | 0.008 | 0.005 | 490 | 7.21 |
| 4.2 | 0.003 | 0.758 | 0.001 | 0.005 | 0.021 | 0.078 | 0.004 | 0.018 | 0.008 | 0.004 | 457 | 6.78 |
| 4.4 | 0.003 | 0.677 | 0.001 | 0.006 | 0.019 | 0.075 | 0.004 | 0.019 | 0.007 | 0.004 | 407 | 6.2 |
| 4.6 | 0.003 | 0.533 | 0.001 | 0.006 | 0.017 | 0.058 | 0.003 | 0.020 | 0.006 | 0.003 | 350 | 5.62 |
| 4.8 | 0.003 | 0.447 | 0.001 | 0.008 | 0.017 | 0.040 | 0.002 | 0.022 | 0.006 | 0.002 | 305 | 5.27 |
| 5.0 | 0.004 | 0.415 | 0.001 | 0.010 | 0.019 | 0.033 | 0.002 | 0.025 | 0.006 | 0.002 | 276 | 5.09 |
| 5.2 | 0.005 | 0.347 | 0.001 | 0.009 | 0.018 | 0.025 | 0.001 | 0.026 | 0.005 | 0.002 | 257 | 4.99 |
| 5.4 | 0.005 | 0.344 | 0.001 | 0.015 | 0.019 | 0.019 | 0.001 | 0.023 | 0.004 | 0.002 | 253 | 5.15 |
| 5.6 | 0.008 | 0.385 | 0.001 | 0.028 | 0.017 | 0.020 | 0.001 | 0.031 | 0.003 | 0.002 | 253 | 5.59 |
| 5.8 | 0.007 | 0.313 | 0.001 | 0.032 | 0.011 | 0.018 | 0.001 | 0.037 | 0.002 | 0.001 | 234 | 6.11 |
| 6.0 | 0.004 | 0.186 | 0.000 | 0.021 | 0.005 | 0.011 | 0.000 | 0.059 | 0.001 | 0.001 | 212 | 7.16 |
| 6.2 | 0.004 | 0.178 | 0.000 | 0.016 | 0.003 | 0.010 | 0.000 | 0.125 | 0.001 | 0.002 | 204 | 8.52 |
| 6.4 | 0.004 | 0.152 | 0.000 | 0.013 | 0.002 | 0.010 | 0.000 | 0.130 | 0.001 | 0.002 | 180 | 8.41 |
| 6.6 | 0.002 | 0.071 | 0.000 | 0.005 | 0.001 | 0.005 | 0.000 | 0.079 | 0.001 | 0.001 | 131 | 6.56 |
| 6.8 | 0.001 | 0.042 | 0.000 | 0.001 | 0.000 | 0.003 | 0.000 | 0.063 | 0.000 | 0.001 | 82.6 | 4.39 |
| 7.0 | 0.001 | 0.020 | 0.000 | 0.000 | 0.000 | 0.001 | 0.000 | 0.033 | 0.000 | 0.000 | 45.1 | 2.51 |
| 7.2 | 0.000 | 0.004 | 0.000 | 0.000 | 0.000 | 0.000 | 0.000 | 0.007 | 0.000 | 0.000 | 18.6 | 1.06 |
| 7.4 | 0.000 | 0.000 | 0.000 | 0.000 | 0.000 | 0.000 | 0.000 | 0.001 | 0.000 | 0.000 | 5.15 | 0.296 |
| 10.8 | 0.000 | 0.000 | 0.000 | 0.000 | 0.000 | 0.000 | 0.000 | 0.000 | 0.000 | 0.007 | 945 | 36.6 |
| 11.0 | 0.001 | 0.000 | 0.000 | 0.000 | 0.000 | 0.000 | 0.000 | 0.000 | 0.000 | 0.332 | 3750 | 145 |
| 11.2 | 0.005 | 0.003 | 0.000 | 0.000 | 0.000 | 0.000 | 0.000 | 0.000 | 0.000 | 2.795 | 8200 | 318 |
| 11.4 | 0.007 | 0.005 | 0.000 | 0.000 | 0.000 | 0.000 | 0.000 | 0.000 | 0.000 | 4.582 | 9940 | 385 |
| 11.6 | 0.002 | 0.002 | 0.000 | 0.000 | 0.000 | 0.000 | 0.000 | 0.000 | 0.000 | 1.628 | 6710 | 260 |
| 11.8 | 0.000 | 0.000 | 0.000 | 0.000 | 0.000 | 0.000 | 0.000 | 0.000 | 0.000 | 0.146 | 2550 | 98.7 |
| 12.0 | 0.000 | 0.000 | 0.000 | 0.000 | 0.000 | 0.000 | 0.000 | 0.000 | 0.000 | 0.003 | 548 | 21.2 |
| 15.4 | 0.003 | 0.000 | 0.000 | 0.000 | 0.000 | 0.000 | 0.000 | 0.000 | 0.000 | 0.000 | 91.5 | 3.3 |
| 15.6 | 0.095 | 0.000 | 0.000 | 0.000 | 0.001 | 0.001 | 0.000 | 0.000 | 0.000 | 0.001 | 329 | 11.9 |
| 15.8 | 0.569 | 0.000 | 0.000 | 0.001 | 0.004 | 0.004 | 0.001 | 0.001 | 0.001 | 0.004 | 690 | 24.9 |
| 16.0 | 0.753 | 0.000 | 0.000 | 0.002 | 0.005 | 0.006 | 0.001 | 0.001 | 0.001 | 0.004 | 936 | 33.7 |
| 16.2 | 0.656 | 0.000 | 0.000 | 0.002 | 0.006 | 0.007 | 0.001 | 0.001 | 0.000 | 0.002 | 985 | 35.4 |
| 16.4 | 0.675 | 0.001 | 0.000 | 0.003 | 0.007 | 0.007 | 0.002 | 0.000 | 0.000 | 0.001 | 943 | 33.9 |
| 16.6 | 0.594 | 0.001 | 0.000 | 0.003 | 0.007 | 0.006 | 0.002 | 0.000 | 0.000 | 0.000 | 852 | 30.6 |
| 16.8 | 0.528 | 0.001 | 0.000 | 0.004 | 0.007 | 0.006 | 0.001 | 0.000 | 0.000 | 0.000 | 697 | 25 |
| 17.0 | 0.303 | 0.001 | 0.000 | 0.006 | 0.004 | 0.002 | 0.001 | 0.000 | 0.000 | 0.000 | 488 | 17.6 |
| 17.2 | 0.192 | 0.001 | 0.000 | 0.006 | 0.002 | 0.000 | 0.000 | 0.000 | 0.000 | 0.000 | 286 | 10.3 |
| 17.4 | 0.049 | 0.000 | 0.000 | 0.002 | 0.000 | 0.000 | 0.000 | 0.000 | 0.000 | 0.000 | 128 | 4.63 |
| 17.6 | 0.003 | 0.000 | 0.000 | 0.000 | 0.000 | 0.000 | 0.000 | 0.000 | 0.000 | 0.000 | 38.5 | 1.39 |

The peaks at 1.5 keV are below. A peak's place in LAK is the energy that has the same share of the electrons above it.

| Phase | Binding energy (eV) | In LAK (eV) | Height (b/eV per atom) | Made of |
| --- | --- | --- | --- | --- |
| TlVCl3 | 0.4 ± <0.1 | 0.4 | 121 | V d 75%, Cl p 20% |
| TlVCl3 | 3.9 ± 0.1 | 3.8 | 496 | Cl p 86% |
| TlVCl3 | 11.4 ± 0.1 | 11.3 | 9940 | Tl d 100% |
| TlVCl3 | 16.2 ± 0.2 | 16.4 | 985 | Cl s 99% |

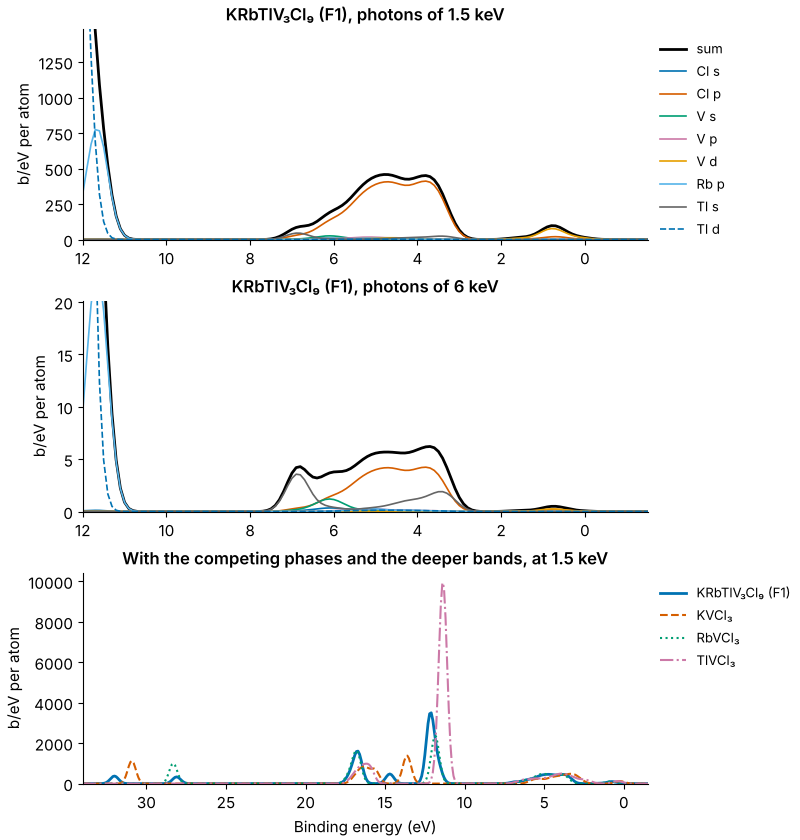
The valence photoemission of KRbTlV3Cl9 (F1) in r²SCAN+U without spin–orbit coupling, by orbital at two photon energies, and beside its competing phases. Each crystal's energies are counted from its own valence top, or Fermi level if it has no gap, and lines are drawn 0.6 eV wide. The first two panels are scaled to the upper band, so a deeper peak may run off them. The polymorph's curves are means of F1-1996 and F1-975, weighted by their shares at 300 K.

### Wall times

Each is the whole time from the start to the converged result. Like runs can differ several times over from one machine to another.

```
VASP, r²SCAN+U, valence states, KRbTlV3Cl9 (F1-1996), 60 atoms, 500 eV, 3×3×2 k-points: 104.8 min on 16 virtual CPU cores (AMD EPYC), in patched build r9
VASP, LAK+U, valence states, KRbTlV3Cl9 (F1-1996), 60 atoms, 500 eV, 3×3×2 k-points: 108.6 min on 16 virtual CPU cores (AMD EPYC), in patched build r9
VASP, r²SCAN+U, valence states, KRbTlV3Cl9 (F1-975), 60 atoms, 500 eV, 3×3×2 k-points: 140.6 min on 16 virtual CPU cores (Intel(R) Xeon(R) Processor @ 2.80GHz), in patched build r9
VASP, LAK+U, valence states, KRbTlV3Cl9 (F1-975), 60 atoms, 500 eV, 3×3×2 k-points: 115.6 min on 16 virtual CPU cores (Intel(R) Xeon(R) Processor), in patched build r9
VASP, r²SCAN+U, valence states, KVCl3, 20 atoms, 500 eV, 7×3×2 k-points: 7.8 min on 16 virtual CPU cores (Intel(R) Xeon(R) Processor), in patched build r8
VASP, LAK+U, valence states, KVCl3, 20 atoms, 500 eV, 7×3×2 k-points: 8.7 min on 16 virtual CPU cores (AMD EPYC), in patched build r8
VASP, r²SCAN+U, valence states, RbVCl3, 10 atoms, 500 eV, 5×5×5 k-points: 4.5 min on 16 virtual CPU cores (AMD EPYC), in patched build r8
VASP, LAK+U, valence states, RbVCl3, 10 atoms, 500 eV, 5×5×5 k-points: 4.0 min on 16 virtual CPU cores (AMD EPYC), in patched build r8
VASP, r²SCAN+U, valence states, TlVCl3, 20 atoms, 500 eV, 7×3×2 k-points: 4.6 min on 16 virtual CPU cores (AMD EPYC), in patched build r8
VASP, LAK+U, valence states, TlVCl3, 20 atoms, 500 eV, 7×3×2 k-points: 13.2 min on 16 virtual CPU cores (AMD EPYC), in patched build r8
```

## X-ray absorption at the K edges of KRbTlV3Cl9, polymorph F1

At a K edge an X-ray lifts a 1s electron into the empty states that have p character at the same atom. The edge's place follows the atom's charge, and its shape the neighbours' arrangement, so it is a fingerprint of the site that needs no long-range order. An electron-loss spectrum at small angles has the same shape.

The hole pulls those states down, so it is put in. For each absorbing site a supercell is converged in r²SCAN+U at a cutoff of 450 eV, with the atoms held and one electron taken from that atom's 1s shell. With that density held, many more bands are found on a mesh at least as fine, and VASP sums the dipole transitions into the imaginary permittivity ε₂. It prints that multiplied by the factor CH_AMPLIFICATION, and the cross-section is σ = ωε₂V/c, with V the supercell's volume.

A transition's energy is the cost of making the hole, plus the empty level's own energy, which in a metal is counted from the Fermi level. That holds a constant of the absorber's PAW file, so only differences between crystals have meaning. The absorbing atom can have a fuller PAW file than the others, with its hole or without, so one supercell's energy and count of electrons can differ from one absorbing element to the next. The holes are made on sites that are picked to differ in the ground state's core levels and in neighbours, and each stands for the sites that are most like it in both. Quadrupole transitions, spin–orbit coupling, vibrations, multiplets and the hole's lifetime are left out.

Orderings of polymorph F1: F1-1996, P1, 60 atoms, standing for orderings with 44% of the polymorph's weight at 300 K; F1-975, P1, 60 atoms, standing for orderings with 29% of the polymorph's weight at 300 K.

Spins in F1-1996 are parallel (ferromagnetic), as relaxed, which need not be the lowest order; in F1-975 are parallel (ferromagnetic), as relaxed, which need not be the lowest order; in KVCl3 are parallel (ferromagnetic), as relaxed, which need not be the lowest order; in RbVCl3 are parallel (ferromagnetic), as relaxed, which need not be the lowest order; in TlVCl3 are parallel (ferromagnetic), as relaxed, which need not be the lowest order. U − J is 1 eV on V (set by HSE06's moment in polymorph F2), in r²SCAN and LAK alike. The orbitals' filling isn't controlled, so a shell that can be filled in several ways need not be in the lowest, or in the same one in every run.

For reference, KVCl3, RbVCl3 and TlVCl3 are relaxed in r²SCAN+rVV10 with no U and put through the same calculation. They made up the lowest mixture of competing phases at 0 K in the learned potential of the structure search. DFT may favour another mixture, so a sample that split could hold other phases, with other spectra.

### KRbTlV3Cl9, polymorph F1, ordering F1-1996

Within 0.02 Å its space group is P1, and its cell of 60 atoms has these vectors in Å, which fix x, y and z: a₁ = (9.2599, 0.0593, 0.1047); a₂ = (4.1076, 12.6014, 0.1395); a₃ = (3.0054, 5.0376, 12.9184). Each atom's number in VASP's tables for this cell (a supercell has its own), its site and its fractional coordinates are:

(This output is printed above, under “Field gradients and hyperfine fields at the nuclei of KRbTlV3Cl9, polymorph F1”.)

(This table is printed above, under “Field gradients and hyperfine fields at the nuclei of KRbTlV3Cl9, polymorph F1”.)

Its holes are made in a supercell of 60 atoms, in which a hole's images lie at least 9.3 Å away. The electron leaves the cell, whose charge a uniform background cancels.

With this electronic permittivity, from r²SCAN for independent particles, the images' energy is 0.506 eV.

```
  frequency dependent      REAL DIELECTRIC FUNCTION (independent particle, no local field effects) density-density
     E(ev)        X           Y           Z
  ------------------------------------------------
    0.000000    3.438146    3.400316    3.451821
```

Only the diagonal is shown and used.

A hole in Cl2's 1s shell, on a 3×2×2 mesh, with a net moment of 36 μB before it. The net moment is held, since making a hole flips no spin. The settings with the hole are below, and then the last cycles without it and with it.

```
ENCUT = 450
LREAL = Auto
NBANDS = 265
ISMEAR = 0
SIGMA = 0.03
ISPIN = 2
LDAU = True
LDAUL = -1 -1 -1 2 -1 -1
LDAUU = 0.0 0.0 0.0 1.0 0.0 0.0
METAGGA = R2SCAN
ICORELEVEL = 2
CLNT = 1
CLN = 1
CLL = 0
CLZ = 1
NELECT = 476.0
NUPDOWN = 36

       N       E                     dE             d eps       ncg     rms          rms(c)
DAV:  25    -0.805129471915E+03   -0.78874E-04   -0.69921E-04  6390   0.922E-02    0.155E-02
DAV:  26    -0.805129521905E+03   -0.49989E-04   -0.44795E-04  6350   0.873E-02
   1 F= -.80512952E+03 E0= -.80512952E+03  d E =-.127245E-29  mag=    35.9997
the core state eigenenergies are
   1-  1s  -2776.1810  2s   -254.2263  2p   -193.1146

       N       E                     dE             d eps       ncg     rms          rms(c)
DAV:  15    -0.779646947292E+03   -0.22955E-03   -0.41503E-03 14620   0.256E-01    0.981E-02
DAV:  16    -0.779646936139E+03    0.11153E-04   -0.23793E-04  7070   0.990E-02
   1 F= -.77964694E+03 E0= -.77964694E+03  d E =-.682483E-45  mag=    36.0000
```

The transitions use 1140 bands on a 3×2×2 mesh, and are amplified 300000 times. These are VASP's rows round the strongest, with the energy in eV on its own scale and ε₂ along xx, yy and zz, cut of the off-diagonal columns, which aren't used:

```
   2755.471786296014      0.604462260958      0.041950409234      0.032260940649
   2755.498380898591      0.511031896897      0.032749693306      0.031511542456
   2755.524975501168      0.251120818213      0.026907988972      0.036890700918
   2755.551570103746      0.079434643474      0.080270755879      0.122582999785
   2755.578164706323      0.047396025156      0.268251254281      0.381935349221
   2755.604759308900      0.088495595690      0.562015058903      0.734704259146
   2755.631353911478      0.128150555915      0.708822451002      0.844527539363
   2755.657948514055      0.113262035815      0.537258136891      0.576309082502
   2755.684543116632      0.061294476569      0.246846586866      0.231905325453
   2755.711137719209      0.020826746420      0.070430162689      0.054696782266
   2755.737732321787      0.004564561609      0.012989632739      0.007541735476
   2755.764326924364      0.000715143594      0.001629100691      0.000616568781
   2755.790921526941      0.000849596230      0.000396335073      0.000103766011
```

In the strongest row the mean of xx, yy and zz is 0.561, so before any further broadening σ = 2755.6 eV × (0.561/300000) × 1496 Å³/(ħc = 1973.3 eV Å) = 0.39 Mb, as 1 Å² is 100 Mb. The table's scale differs from the bands' by a constant, and on theirs that row is at 4.41 eV.

With the PAW file's arbitrary constant, the hole changes the energy by (-779.647) − (-805.130) = 25.483 eV, and the lowest empty level is at 4.249 eV. So on the scale with that constant, which isn't the photon's energy, the transitions begin at 29.731 eV. This site stands for Cl2, Cl6, Cl7, Cl11, Cl19, Cl33.

A hole in Cl4's 1s shell, on a 3×2×2 mesh, with a net moment of 36 μB before it. The net moment is held, since making a hole flips no spin. The settings with the hole are below, and then the last cycles without it and with it.

```
ENCUT = 450
LREAL = Auto
NBANDS = 265
ISMEAR = 0
SIGMA = 0.03
ISPIN = 2
LDAU = True
LDAUL = -1 -1 -1 2 -1 -1
LDAUU = 0.0 0.0 0.0 1.0 0.0 0.0
METAGGA = R2SCAN
ICORELEVEL = 2
CLNT = 1
CLN = 1
CLL = 0
CLZ = 1
NELECT = 476.0
NUPDOWN = 36

       N       E                     dE             d eps       ncg     rms          rms(c)
DAV:  25    -0.805129749533E+03   -0.66615E-04   -0.56850E-04  6250   0.765E-02    0.206E-02
DAV:  26    -0.805129792457E+03   -0.42924E-04   -0.36136E-04  5890   0.768E-02
   1 F= -.80512979E+03 E0= -.80512979E+03  d E =-.100834E-29  mag=    35.9999
the core state eigenenergies are
   1-  1s  -2776.1319  2s   -254.1823  2p   -193.0701

       N       E                     dE             d eps       ncg     rms          rms(c)
DAV:  16    -0.779567146215E+03   -0.12413E-03   -0.20591E-03 13580   0.182E-01    0.106E-01
DAV:  17    -0.779567150218E+03   -0.40028E-05   -0.78540E-05  5740   0.725E-02
   1 F= -.77956715E+03 E0= -.77956715E+03  d E =-.558475E-47  mag=    36.0000
```

The transitions use 1140 bands on a 3×2×2 mesh, and are amplified 300000 times. These are VASP's rows round the strongest, with the energy in eV on its own scale and ε₂ along xx, yy and zz, cut of the off-diagonal columns, which aren't used:

```
   2755.444638850624      0.126215019549      0.020295826315      0.064548675014
   2755.471230868960      0.384946115711      0.061174469378      0.202328666548
   2755.497822887297      0.680037683793      0.107058174084      0.380731274888
   2755.524414905634      0.728604629890      0.114876983376      0.508115246481
   2755.551006923971      0.584832347958      0.095511389561      0.697088530756
   2755.577598942308      0.533256559236      0.091542545343      1.015959138696
   2755.604190960645      0.514793759866      0.089040046899      1.099776595231
   2755.630782978982      0.374109737671      0.063957311698      0.761677565410
   2755.657374997319      0.220820719553      0.037137135904      0.375899403056
   2755.683967015656      0.147536182865      0.024246821500      0.192648037502
   2755.710559033992      0.096636774883      0.015591034685      0.111089536771
   2755.737151052329      0.043139981988      0.006887853656      0.048230397631
   2755.763743070666      0.011475991464      0.001860235078      0.012776330674
```

In the strongest row the mean of xx, yy and zz is 0.568, so before any further broadening σ = 2755.6 eV × (0.568/300000) × 1496 Å³/(ħc = 1973.3 eV Å) = 0.395 Mb, as 1 Å² is 100 Mb. The table's scale differs from the bands' by a constant, and on theirs that row is at 4.39 eV.

With the PAW file's arbitrary constant, the hole changes the energy by (-779.567) − (-805.130) = 25.563 eV, and the lowest empty level is at 4.286 eV. So on the scale with that constant, which isn't the photon's energy, the transitions begin at 29.849 eV. This site stands for Cl4.

A hole in Cl5's 1s shell, on a 3×2×2 mesh, with a net moment of 36 μB before it. The net moment is held, since making a hole flips no spin. The settings with the hole are below, and then the last cycles without it and with it.

```
ENCUT = 450
LREAL = Auto
NBANDS = 265
ISMEAR = 0
SIGMA = 0.03
ISPIN = 2
LDAU = True
LDAUL = -1 -1 -1 2 -1 -1
LDAUU = 0.0 0.0 0.0 1.0 0.0 0.0
METAGGA = R2SCAN
ICORELEVEL = 2
CLNT = 1
CLN = 1
CLL = 0
CLZ = 1
NELECT = 476.0
NUPDOWN = 36

       N       E                     dE             d eps       ncg     rms          rms(c)
DAV:  25    -0.805129495619E+03   -0.68395E-04   -0.55924E-04  5860   0.711E-02    0.193E-02
DAV:  26    -0.805129542978E+03   -0.47360E-04   -0.41618E-04  6370   0.737E-02
   1 F= -.80512954E+03 E0= -.80512954E+03  d E =-.396140E-29  mag=    36.0002
the core state eigenenergies are
   1-  1s  -2776.1574  2s   -254.2061  2p   -193.0941

       N       E                     dE             d eps       ncg     rms          rms(c)
DAV:  17    -0.779632383786E+03    0.13653E-03   -0.16295E-03 13030   0.183E-01    0.859E-02
DAV:  18    -0.779632438714E+03   -0.54928E-04   -0.29038E-04  7660   0.947E-02
   1 F= -.77963244E+03 E0= -.77963244E+03  d E =-.311963E-14  mag=    36.0000
```

The transitions use 1140 bands on a 3×2×2 mesh, and are amplified 300000 times. These are VASP's rows round the strongest, with the energy in eV on its own scale and ε₂ along xx, yy and zz, cut of the off-diagonal columns, which aren't used:

```
   2755.429781819555      0.013018938989      0.012694084921      0.008006125754
   2755.456369892618      0.060492006957      0.060870760819      0.037440593308
   2755.482957965680      0.164126457604      0.172873467521      0.107038737847
   2755.509546038743      0.267920717782      0.311375343391      0.215740992528
   2755.536134111806      0.292937833599      0.428751949141      0.391120741579
   2755.562722184869      0.269235673332      0.546597890558      0.642611005955
   2755.589310257932      0.228909985025      0.579417502218      0.747365109534
   2755.615898330994      0.146303086254      0.431134140932      0.528922480626
   2755.642486404057      0.059441092456      0.265981519266      0.222504332006
   2755.669074477120      0.016334066160      0.228951967060      0.065625864784
   2755.695662550183      0.005195449025      0.228519300962      0.025561445688
   2755.722250623246      0.002563452687      0.160962712735      0.014292769135
   2755.748838696308      0.001031375711      0.068417465898      0.005934132135
```

In the strongest row the mean of xx, yy and zz is 0.519, so before any further broadening σ = 2755.6 eV × (0.519/300000) × 1496 Å³/(ħc = 1973.3 eV Å) = 0.361 Mb, as 1 Å² is 100 Mb. The table's scale differs from the bands' by a constant, and on theirs that row is at 4.37 eV.

With the PAW file's arbitrary constant, the hole changes the energy by (-779.632) − (-805.130) = 25.497 eV, and the lowest empty level is at 4.289 eV. So on the scale with that constant, which isn't the photon's energy, the transitions begin at 29.786 eV. This site stands for Cl1, Cl5, Cl8, Cl9, Cl10, Cl13, Cl14, Cl20, Cl27, Cl32, Cl34, Cl35.

A hole in Cl17's 1s shell, on a 3×2×2 mesh, with a net moment of 36 μB before it. The net moment is held, since making a hole flips no spin. The settings with the hole are below, and then the last cycles without it and with it.

```
ENCUT = 450
LREAL = Auto
NBANDS = 265
ISMEAR = 0
SIGMA = 0.03
ISPIN = 2
LDAU = True
LDAUL = -1 -1 -1 2 -1 -1
LDAUU = 0.0 0.0 0.0 1.0 0.0 0.0
METAGGA = R2SCAN
ICORELEVEL = 2
CLNT = 1
CLN = 1
CLL = 0
CLZ = 1
NELECT = 476.0
NUPDOWN = 36

       N       E                     dE             d eps       ncg     rms          rms(c)
DAV:  25    -0.805130124080E+03   -0.68189E-04   -0.58153E-04  6070   0.810E-02    0.173E-02
DAV:  26    -0.805130174493E+03   -0.50413E-04   -0.45334E-04  6250   0.798E-02
   1 F= -.80513017E+03 E0= -.80513017E+03  d E =-.448000E-30  mag=    36.0000
the core state eigenenergies are
   1-  1s  -2776.1265  2s   -254.1837  2p   -193.0709

       N       E                     dE             d eps       ncg     rms          rms(c)
DAV:  15    -0.779581284781E+03   -0.23818E-03   -0.31617E-03 14770   0.213E-01    0.162E-01
DAV:  16    -0.779581322741E+03   -0.37960E-04   -0.27769E-04  8010   0.792E-02
   1 F= -.77958132E+03 E0= -.77958132E+03  d E =-.194533E-55  mag=    36.0000
```

The transitions use 1140 bands on a 3×2×2 mesh, and are amplified 300000 times. These are VASP's rows round the strongest, with the energy in eV on its own scale and ε₂ along xx, yy and zz, cut of the off-diagonal columns, which aren't used:

```
   2755.496821183325      0.113678013929      0.006001888722      0.148955862677
   2755.523413106325      0.317351138664      0.020303836139      0.416402062630
   2755.550005029325      0.504494011467      0.066984466005      0.665525947704
   2755.576596952325      0.457193934169      0.255935302059      0.621714203397
   2755.603188875325      0.237915931975      0.763509624661      0.383599485188
   2755.629780798325      0.074324372870      1.406334103231      0.233853992539
   2755.656372721325      0.017465743103      1.542962306450      0.180251080168
   2755.682964644325      0.005205930745      1.047673280302      0.124840178109
   2755.709556567325      0.002046633570      0.483192433888      0.066599683978
   2755.736148490325      0.000744451123      0.167761029035      0.027217547307
   2755.762740413325      0.000207367884      0.043788232815      0.007888951567
   2755.789332336326      0.000040496618      0.007755571760      0.001463947801
   2755.815924259326      0.000026082957      0.000863666450      0.000174015333
```

In the strongest row the mean of xx, yy and zz is 0.58, so before any further broadening σ = 2755.7 eV × (0.58/300000) × 1496 Å³/(ħc = 1973.3 eV Å) = 0.404 Mb, as 1 Å² is 100 Mb. The table's scale differs from the bands' by a constant, and on theirs that row is at 4.44 eV.

With the PAW file's arbitrary constant, the hole changes the energy by (-779.581) − (-805.130) = 25.549 eV, and the lowest empty level is at 4.336 eV. So on the scale with that constant, which isn't the photon's energy, the transitions begin at 29.885 eV. This site stands for Cl17.

A hole in Cl18's 1s shell, on a 3×2×2 mesh, with a net moment of 36 μB before it. The net moment is held, since making a hole flips no spin. The settings with the hole are below, and then the last cycles without it and with it.

```
ENCUT = 450
LREAL = Auto
NBANDS = 265
ISMEAR = 0
SIGMA = 0.03
ISPIN = 2
LDAU = True
LDAUL = -1 -1 -1 2 -1 -1
LDAUU = 0.0 0.0 0.0 1.0 0.0 0.0
METAGGA = R2SCAN
ICORELEVEL = 2
CLNT = 1
CLN = 1
CLL = 0
CLZ = 1
NELECT = 476.0
NUPDOWN = 36

       N       E                     dE             d eps       ncg     rms          rms(c)
DAV:  25    -0.805129888098E+03   -0.83824E-04   -0.77511E-04  6700   0.980E-02    0.139E-02
DAV:  26    -0.805129937674E+03   -0.49576E-04   -0.39565E-04  6360   0.866E-02
   1 F= -.80512994E+03 E0= -.80512994E+03  d E =-.116092E-29  mag=    35.9995
the core state eigenenergies are
   1-  1s  -2776.1640  2s   -254.2171  2p   -193.1047

       N       E                     dE             d eps       ncg     rms          rms(c)
DAV:  15    -0.779603627942E+03   -0.12474E-03   -0.28688E-03 15380   0.201E-01    0.160E-01
DAV:  16    -0.779603657973E+03   -0.30031E-04   -0.23422E-04  7100   0.862E-02
   1 F= -.77960366E+03 E0= -.77960366E+03  d E =-.135728E-11  mag=    36.0000
```

The transitions use 1140 bands on a 3×2×2 mesh, and are amplified 300000 times. These are VASP's rows round the strongest, with the energy in eV on its own scale and ε₂ along xx, yy and zz, cut of the off-diagonal columns, which aren't used:

```
   2755.490870115060      0.235655506309      0.020535419103      0.502211914289
   2755.517466534279      0.380401598465      0.033489473092      0.750102962725
   2755.544062953497      0.381711396409      0.052884879858      0.704314084389
   2755.570659372716      0.242485411955      0.166440583317      0.411288187287
   2755.597255791935      0.133280624591      0.567693122673      0.161054201161
   2755.623852211154      0.128421101901      1.216093614999      0.073372635035
   2755.650448630372      0.138956442981      1.510191439965      0.059420745112
   2755.677045049591      0.096387652183      1.085175160579      0.041058074471
   2755.703641468810      0.038892919632      0.456834757937      0.017999680086
   2755.730237888029      0.009337058383      0.119941437426      0.007165191751
   2755.756834307248      0.002665862548      0.040799984855      0.011073091387
   2755.783430726467      0.004932058096      0.059966643945      0.024743781921
   2755.810027145685      0.011501720185      0.091461522670      0.034269398840
```

In the strongest row the mean of xx, yy and zz is 0.57, so before any further broadening σ = 2755.7 eV × (0.57/300000) × 1496 Å³/(ħc = 1973.3 eV Å) = 0.397 Mb, as 1 Å² is 100 Mb. The table's scale differs from the bands' by a constant, and on theirs that row is at 4.43 eV.

With the PAW file's arbitrary constant, the hole changes the energy by (-779.604) − (-805.130) = 25.526 eV, and the lowest empty level is at 4.287 eV. So on the scale with that constant, which isn't the photon's energy, the transitions begin at 29.813 eV. This site stands for Cl12, Cl15, Cl16, Cl18, Cl21, Cl23, Cl24.

A hole in Cl22's 1s shell, on a 3×2×2 mesh, with a net moment of 36 μB before it. The net moment is held, since making a hole flips no spin. The settings with the hole are below, and then the last cycles without it and with it.

```
ENCUT = 450
LREAL = Auto
NBANDS = 265
ISMEAR = 0
SIGMA = 0.03
ISPIN = 2
LDAU = True
LDAUL = -1 -1 -1 2 -1 -1
LDAUU = 0.0 0.0 0.0 1.0 0.0 0.0
METAGGA = R2SCAN
ICORELEVEL = 2
CLNT = 1
CLN = 1
CLL = 0
CLZ = 1
NELECT = 476.0
NUPDOWN = 36

       N       E                     dE             d eps       ncg     rms          rms(c)
DAV:  25    -0.805129140896E+03   -0.71553E-04   -0.63195E-04  6040   0.787E-02    0.147E-02
DAV:  26    -0.805129192317E+03   -0.51421E-04   -0.45734E-04  6390   0.860E-02
   1 F= -.80512919E+03 E0= -.80512919E+03  d E =-.147492E-29  mag=    36.0005
the core state eigenenergies are
   1-  1s  -2776.1978  2s   -254.2440  2p   -193.1323

       N       E                     dE             d eps       ncg     rms          rms(c)
DAV:  15    -0.779702192852E+03   -0.56172E-04   -0.23364E-03 13670   0.220E-01    0.715E-02
DAV:  16    -0.779702194345E+03   -0.14938E-05   -0.14339E-04  6150   0.802E-02
   1 F= -.77970219E+03 E0= -.77970219E+03  d E =-.181613E-15  mag=    36.0000
```

The transitions use 1140 bands on a 3×2×2 mesh, and are amplified 300000 times. These are VASP's rows round the strongest, with the energy in eV on its own scale and ε₂ along xx, yy and zz, cut of the off-diagonal columns, which aren't used:

```
   2756.342235349912      0.228929489179      0.173220972322      0.152872714841
   2756.368829271826      0.231504530293      0.166671117671      0.192550228714
   2756.395423193740      0.270928816627      0.149763890307      0.273713051261
   2756.422017115653      0.345113924021      0.136132940178      0.384271472130
   2756.448611037567      0.464569286122      0.133383156273      0.527214491121
   2756.475204959481      0.649453986927      0.137411966675      0.683633076929
   2756.501798881395      0.802890906401      0.130765118169      0.724160391741
   2756.528392803309      0.808296999629      0.115964773113      0.583987273388
   2756.554986725223      0.701702159553      0.118534822938      0.404365838882
   2756.581580647136      0.591174646884      0.140925302418      0.332612494719
   2756.608174569050      0.537736642209      0.165603953207      0.366907265563
   2756.634768490964      0.518336257895      0.178126875836      0.403427020527
   2756.661362412878      0.479456970960      0.183236963152      0.380137114566
```

In the strongest row the mean of xx, yy and zz is 0.553, so before any further broadening σ = 2756.5 eV × (0.553/300000) × 1496 Å³/(ħc = 1973.3 eV Å) = 0.385 Mb, as 1 Å² is 100 Mb. The table's scale differs from the bands' by a constant, and on theirs that row is at 5.28 eV.

With the PAW file's arbitrary constant, the hole changes the energy by (-779.702) − (-805.129) = 25.427 eV, and the lowest empty level is at 4.346 eV. So on the scale with that constant, which isn't the photon's energy, the transitions begin at 29.773 eV. This site stands for Cl22.

A hole in Cl31's 1s shell, on a 3×2×2 mesh, with a net moment of 36 μB before it. The net moment is held, since making a hole flips no spin. The settings with the hole are below, and then the last cycles without it and with it.

```
ENCUT = 450
LREAL = Auto
NBANDS = 265
ISMEAR = 0
SIGMA = 0.03
ISPIN = 2
LDAU = True
LDAUL = -1 -1 -1 2 -1 -1
LDAUU = 0.0 0.0 0.0 1.0 0.0 0.0
METAGGA = R2SCAN
ICORELEVEL = 2
CLNT = 1
CLN = 1
CLL = 0
CLZ = 1
NELECT = 476.0
NUPDOWN = 36

       N       E                     dE             d eps       ncg     rms          rms(c)
DAV:  25    -0.805129606187E+03   -0.83832E-04   -0.80866E-04  6740   0.101E-01    0.126E-02
DAV:  26    -0.805129657491E+03   -0.51304E-04   -0.44974E-04  6440   0.818E-02
   1 F= -.80512966E+03 E0= -.80512966E+03  d E =-.625236E-30  mag=    35.9992
the core state eigenenergies are
   1-  1s  -2776.1005  2s   -254.1579  2p   -193.0451

       N       E                     dE             d eps       ncg     rms          rms(c)
DAV:  15    -0.779596648480E+03   -0.16865E-03   -0.30928E-03 15490   0.203E-01    0.161E-01
DAV:  16    -0.779596694529E+03   -0.46050E-04   -0.21648E-04  7010   0.820E-02
   1 F= -.77959669E+03 E0= -.77959669E+03  d E =-.488364E-47  mag=    36.0000
```

The transitions use 1140 bands on a 3×2×2 mesh, and are amplified 300000 times. These are VASP's rows round the strongest, with the energy in eV on its own scale and ε₂ along xx, yy and zz, cut of the off-diagonal columns, which aren't used:

```
   2755.463497804422      0.309158812504      0.350993015198      0.193646920754
   2755.490091617995      0.479071458400      0.545723212930      0.300224633161
   2755.516685431568      0.423606129273      0.490045494569      0.268766166015
   2755.543279245141      0.217119479459      0.301866861605      0.164435018478
   2755.569873058714      0.079647852035      0.334396951760      0.178560225340
   2755.596466872286      0.057300299317      0.699161774375      0.366722658809
   2755.623060685859      0.069665270138      1.041776156659      0.530984576366
   2755.649654499432      0.056960247023      0.959701382578      0.453889408954
   2755.676248313005      0.026975732298      0.613493495042      0.238161713456
   2755.702842126578      0.007464233945      0.331982599972      0.089117804969
   2755.729435940151      0.001306349578      0.155479197248      0.029403761983
   2755.756029753723      0.000191865712      0.052297243256      0.008385179508
   2755.782623567296      0.000088104903      0.011873260035      0.001738612491
```

In the strongest row the mean of xx, yy and zz is 0.547, so before any further broadening σ = 2755.6 eV × (0.547/300000) × 1496 Å³/(ħc = 1973.3 eV Å) = 0.381 Mb, as 1 Å² is 100 Mb. The table's scale differs from the bands' by a constant, and on theirs that row is at 4.41 eV.

With the PAW file's arbitrary constant, the hole changes the energy by (-779.597) − (-805.130) = 25.533 eV, and the lowest empty level is at 4.276 eV. So on the scale with that constant, which isn't the photon's energy, the transitions begin at 29.809 eV. This site stands for Cl3, Cl25, Cl26, Cl28, Cl29, Cl30, Cl31, Cl36.

A hole in K2's 1s shell, on a 3×2×2 mesh, with a net moment of 36 μB before it. The net moment is held, since making a hole flips no spin. The settings with the hole are below, and then the last cycles without it and with it.

```
ENCUT = 450
LREAL = Auto
NBANDS = 266
ISMEAR = 0
SIGMA = 0.03
ISPIN = 2
LDAU = True
LDAUL = -1 -1 -1 2 -1 -1
LDAUU = 0.0 0.0 0.0 1.0 0.0 0.0
NELECT = 478.0
METAGGA = R2SCAN
ICORELEVEL = 2
CLNT = 2
CLN = 1
CLL = 0
CLZ = 1
NUPDOWN = 36

       N       E                     dE             d eps       ncg     rms          rms(c)
DAV:  27    -0.807622611078E+03   -0.85645E-04   -0.84439E-04  6720   0.103E-01    0.172E-02
DAV:  28    -0.807622656304E+03   -0.45226E-04   -0.47590E-04  6620   0.683E-02
   1 F= -.80762266E+03 E0= -.80762266E+03  d E =-.290852E-16  mag=    36.0015
the core state eigenenergies are
  37-  1s  -3553.0502  2s   -357.5458  2p   -284.5007

       N       E                     dE             d eps       ncg     rms          rms(c)
DAV:  29    -0.824926815017E+03   -0.95484E-04   -0.55915E-04  7050   0.110E-01    0.102E-01
DAV:  30    -0.824926873147E+03   -0.58130E-04   -0.34230E-04  6300   0.696E-02
   1 F= -.82492687E+03 E0= -.82492687E+03  d E =-.112839E-15  mag=    36.0000
```

The transitions use 1140 bands on a 3×2×2 mesh, and are amplified 500000 times. These are VASP's rows round the strongest, with the energy in eV on its own scale and ε₂ along xx, yy and zz, cut of the off-diagonal columns, which aren't used:

```
   3532.058138739464      0.208926895007      0.657600734250      0.408081378479
   3532.084387784164      0.347353396863      0.558514240679      0.306004738610
   3532.110636828864      0.532716401278      0.532942121597      0.282373497235
   3532.136885873564      0.636723438138      0.547336597150      0.328425493364
   3532.163134918263      0.668810201032      0.574763438753      0.386694532079
   3532.189383962963      0.724039727325      0.604757245831      0.475216190975
   3532.215633007663      0.769416197029      0.582757257059      0.596805761164
   3532.241882052363      0.732263036568      0.514139257128      0.672888265012
   3532.268131097063      0.651964291912      0.448846637016      0.665028895056
   3532.294380141763      0.579263044793      0.387330446921      0.634595222278
   3532.320629186463      0.504190276230      0.316790811191      0.610855872846
   3532.346878231162      0.448253661157      0.241851430498      0.588366485508
   3532.373127275863      0.469783938340      0.184363407565      0.565532937215
```

In the strongest row the mean of xx, yy and zz is 0.65, so before any further broadening σ = 3532.2 eV × (0.65/500000) × 1496 Å³/(ħc = 1973.3 eV Å) = 0.348 Mb, as 1 Å² is 100 Mb. The table's scale differs from the bands' by a constant, and on theirs that row is at 8.00 eV.

With the PAW file's arbitrary constant, the hole changes the energy by (-824.927) − (-807.623) = -17.304 eV, and the lowest empty level is at 4.527 eV. So on the scale with that constant, which isn't the photon's energy, the transitions begin at -12.777 eV. This site stands for K1, K2, K4.

A hole in K3's 1s shell, on a 3×2×2 mesh, with a net moment of 36 μB before it. The net moment is held, since making a hole flips no spin. The settings with the hole are below, and then the last cycles without it and with it.

```
ENCUT = 450
LREAL = Auto
NBANDS = 266
ISMEAR = 0
SIGMA = 0.03
ISPIN = 2
LDAU = True
LDAUL = -1 -1 -1 2 -1 -1
LDAUU = 0.0 0.0 0.0 1.0 0.0 0.0
NELECT = 478.0
METAGGA = R2SCAN
ICORELEVEL = 2
CLNT = 2
CLN = 1
CLL = 0
CLZ = 1
NUPDOWN = 36

       N       E                     dE             d eps       ncg     rms          rms(c)
DAV:  28    -0.807622180659E+03   -0.13459E-03   -0.93831E-04  7440   0.100E-01    0.222E-02
DAV:  29    -0.807622233379E+03   -0.52720E-04   -0.43623E-04  6720   0.790E-02
   1 F= -.80762223E+03 E0= -.80762223E+03  d E =-.608428E-12  mag=    35.9993
the core state eigenenergies are
  37-  1s  -3553.0579  2s   -357.5531  2p   -284.5080

       N       E                     dE             d eps       ncg     rms          rms(c)
DAV:  31    -0.824913258083E+03   -0.79301E-04   -0.43980E-04  6940   0.107E-01    0.575E-02
DAV:  32    -0.824913284215E+03   -0.26132E-04   -0.46145E-04  7280   0.106E-01
   1 F= -.82491328E+03 E0= -.82491328E+03  d E =-.128704E-12  mag=    36.0000
```

The transitions use 1140 bands on a 3×2×2 mesh, and are amplified 500000 times. These are VASP's rows round the strongest, with the energy in eV on its own scale and ε₂ along xx, yy and zz, cut of the off-diagonal columns, which aren't used:

```
   3531.914605906585      0.310812106870      0.279963001473      0.217517924990
   3531.940852142695      0.314035530490      0.418434125934      0.221357903602
   3531.967098378806      0.298172985828      0.596458012063      0.233870172965
   3531.993344614916      0.341940033013      0.730090130376      0.246008007164
   3532.019590851027      0.519866083842      0.825846502621      0.272343807713
   3532.045837087137      0.737472738919      0.875468546211      0.341069984463
   3532.072083323248      0.793453051586      0.794376555308      0.436177310668
   3532.098329559359      0.667926584900      0.683298589717      0.533269036806
   3532.124575795469      0.520571016327      0.686282375555      0.592735640879
   3532.150822031580      0.437889683565      0.675078208298      0.589671603859
   3532.177068267690      0.387355353158      0.532389570640      0.557402736478
   3532.203314503801      0.333809808048      0.377976768549      0.511011188703
   3532.229560739911      0.293298938394      0.327980742344      0.478536505571
```

In the strongest row the mean of xx, yy and zz is 0.675, so before any further broadening σ = 3532.1 eV × (0.675/500000) × 1496 Å³/(ħc = 1973.3 eV Å) = 0.361 Mb, as 1 Å² is 100 Mb. The table's scale differs from the bands' by a constant, and on theirs that row is at 7.86 eV.

With the PAW file's arbitrary constant, the hole changes the energy by (-824.913) − (-807.622) = -17.291 eV, and the lowest empty level is at 4.518 eV. So on the scale with that constant, which isn't the photon's energy, the transitions begin at -12.773 eV. This site stands for K3.

A hole in V1's 1s shell, on a 3×2×2 mesh, with a net moment of 36 μB before it. The atom's own moment goes from 2.48 to 3.40 μB. The net moment is held, since making a hole flips no spin. The hole pulls an empty level down to the valence top or below it, and the gap, which is negative if an empty level of one spin lies under a filled one of the other, goes from 1.96 to 0.02 eV. Electrons flow into that level, and the charge may spread. The settings with the hole are below, and then the last cycles without it and with it.

```
ENCUT = 450
LREAL = Auto
NBANDS = 265
ISMEAR = 0
SIGMA = 0.1
ISPIN = 2
LDAU = True
LDAUL = -1 -1 2 2 -1 -1
LDAUU = 0.0 0.0 1.0 1.0 0.0 0.0
METAGGA = R2SCAN
ICORELEVEL = 2
CLNT = 3
CLN = 1
CLL = 0
CLZ = 1
NELECT = 476.0
NUPDOWN = 36

       N       E                     dE             d eps       ncg     rms          rms(c)
DAV:  25    -0.805131548993E+03   -0.75592E-04   -0.66113E-04  6310   0.810E-02    0.186E-02
DAV:  26    -0.805131603879E+03   -0.54886E-04   -0.55614E-04  6530   0.884E-02
   1 F= -.80513160E+03 E0= -.80513160E+03  d E =-.602141E-11  mag=    36.0001
the core state eigenenergies are
  41-  1s  -5402.4314  2s   -607.5596  2p   -508.7937

       N       E                     dE             d eps       ncg     rms          rms(c)
DAV:  52    -0.955557773894E+03   -0.70184E-04   -0.33714E-04  6470   0.102E-01    0.172E-01
DAV:  53    -0.955557800452E+03   -0.26558E-04   -0.13805E-04  6130   0.824E-02
   1 F= -.95555780E+03 E0= -.95550750E+03  d E =-.100595E+00  mag=    36.0000
```

The transitions use 1140 bands on a 3×2×2 mesh, and are amplified 1e+06 times. These are VASP's rows round the strongest, with the energy in eV on its own scale and ε₂ along xx, yy and zz, cut of the off-diagonal columns, which aren't used:

```
   5370.825996043591      0.290918040690      0.283807404575      0.185979015189
   5370.852191727605      0.271780295407      0.333714655540      0.188957265052
   5370.878387411619      0.236716904755      0.366319808635      0.208384514975
   5370.904583095633      0.223824923426      0.355438086422      0.238394055901
   5370.930778779647      0.256661014914      0.334407278212      0.260770753908
   5370.956974463662      0.305304231902      0.341411023058      0.263134064377
   5370.983170147676      0.329385630215      0.352200283573      0.248928740836
   5371.009365831690      0.313289717243      0.323902457274      0.230248261520
   5371.035561515704      0.276728105751      0.273144130971      0.218640297752
   5371.061757199718      0.256573919486      0.254084472365      0.209544549889
   5371.087952883732      0.256644329413      0.286670215614      0.198595368853
   5371.114148567747      0.252630598630      0.335759678649      0.199507863399
   5371.140344251761      0.238114883127      0.346627154966      0.213465674146
```

In the strongest row the mean of xx, yy and zz is 0.31, so before any further broadening σ = 5371.0 eV × (0.31/1e+06) × 1496 Å³/(ħc = 1973.3 eV Å) = 0.126 Mb, as 1 Å² is 100 Mb. The table's scale differs from the bands' by a constant, and on theirs that row is at 11.66 eV.

With the PAW file's arbitrary constant, the hole changes the energy by (-955.508) − (-805.132) = -150.376 eV, and the lowest empty level is at 2.755 eV. So on the scale with that constant, which isn't the photon's energy, the transitions begin at -147.621 eV. This site stands for V1, V12.

A hole in V3's 1s shell, on a 3×2×2 mesh, with a net moment of 36 μB before it. The atom's own moment goes from 2.48 to 3.40 μB. The net moment is held, since making a hole flips no spin. The hole pulls an empty level down to the valence top or below it, and the gap, which is negative if an empty level of one spin lies under a filled one of the other, goes from 1.96 to 0.03 eV. Electrons flow into that level, and the charge may spread. The settings with the hole are below, and then the last cycles without it and with it.

```
ENCUT = 450
LREAL = Auto
NBANDS = 265
ISMEAR = 0
SIGMA = 0.1
ISPIN = 2
LDAU = True
LDAUL = -1 -1 2 2 -1 -1
LDAUU = 0.0 0.0 1.0 1.0 0.0 0.0
METAGGA = R2SCAN
ICORELEVEL = 2
CLNT = 3
CLN = 1
CLL = 0
CLZ = 1
NELECT = 476.0
NUPDOWN = 36

       N       E                     dE             d eps       ncg     rms          rms(c)
DAV:  25    -0.805131548987E+03   -0.75591E-04   -0.66113E-04  6310   0.810E-02    0.186E-02
DAV:  26    -0.805131603875E+03   -0.54887E-04   -0.55614E-04  6530   0.884E-02
   1 F= -.80513160E+03 E0= -.80513160E+03  d E =-.602141E-11  mag=    36.0001
the core state eigenenergies are
  41-  1s  -5402.4088  2s   -607.5374  2p   -508.7714

       N       E                     dE             d eps       ncg     rms          rms(c)
DAV:  43    -0.955556552418E+03    0.18460E-03   -0.16087E-04  6040   0.918E-02    0.178E-01
DAV:  44    -0.955556602414E+03   -0.49997E-04   -0.68899E-05  5700   0.664E-02
   1 F= -.95555660E+03 E0= -.95550659E+03  d E =-.100035E+00  mag=    36.0000
```

The transitions use 1140 bands on a 3×2×2 mesh, and are amplified 1e+06 times. These are VASP's rows round the strongest, with the energy in eV on its own scale and ε₂ along xx, yy and zz, cut of the off-diagonal columns, which aren't used:

```
   5370.800101625326      0.275470311958      0.318163650954      0.243497225043
   5370.826296070253      0.226047719276      0.317600234311      0.240257123234
   5370.852490515182      0.203112397610      0.309466909290      0.224920126378
   5370.878684960110      0.229323082438      0.315034046518      0.199737918540
   5370.904879405039      0.282316380195      0.338762678056      0.190574227917
   5370.931073849966      0.313948867411      0.363960834422      0.208238634521
   5370.957268294895      0.314781329455      0.368379790040      0.228103070307
   5370.983462739823      0.313372252576      0.352025518170      0.229729981376
   5371.009657184752      0.301054097139      0.325213540431      0.218911325662
   5371.035851629679      0.262104928338      0.301233238227      0.212563522384
   5371.062046074608      0.223621272340      0.287598525105      0.211398427074
   5371.088240519536      0.207155614542      0.273946760530      0.203170092151
   5371.114434964465      0.211348283781      0.257161746274      0.185867000009
```

In the strongest row the mean of xx, yy and zz is 0.304, so before any further broadening σ = 5371.0 eV × (0.304/1e+06) × 1496 Å³/(ħc = 1973.3 eV Å) = 0.124 Mb, as 1 Å² is 100 Mb. The table's scale differs from the bands' by a constant, and on theirs that row is at 11.64 eV.

With the PAW file's arbitrary constant, the hole changes the energy by (-955.507) − (-805.132) = -150.375 eV, and the lowest empty level is at 2.755 eV. So on the scale with that constant, which isn't the photon's energy, the transitions begin at -147.620 eV. This site stands for V2, V3, V7.

A hole in V4's 1s shell, on a 3×2×2 mesh, with a net moment of 36 μB before it. The atom's own moment goes from 2.48 to 3.40 μB. The net moment is held, since making a hole flips no spin. The hole pulls an empty level down to the valence top or below it, and the gap, which is negative if an empty level of one spin lies under a filled one of the other, goes from 1.96 to 0.02 eV. Electrons flow into that level, and the charge may spread. The settings with the hole are below, and then the last cycles without it and with it.

```
ENCUT = 450
LREAL = Auto
NBANDS = 265
ISMEAR = 0
SIGMA = 0.1
ISPIN = 2
LDAU = True
LDAUL = -1 -1 2 2 -1 -1
LDAUU = 0.0 0.0 1.0 1.0 0.0 0.0
METAGGA = R2SCAN
ICORELEVEL = 2
CLNT = 3
CLN = 1
CLL = 0
CLZ = 1
NELECT = 476.0
NUPDOWN = 36

       N       E                     dE             d eps       ncg     rms          rms(c)
DAV:  25    -0.805131548992E+03   -0.75591E-04   -0.66113E-04  6310   0.810E-02    0.186E-02
DAV:  26    -0.805131603879E+03   -0.54887E-04   -0.55614E-04  6530   0.884E-02
   1 F= -.80513160E+03 E0= -.80513160E+03  d E =-.602141E-11  mag=    36.0001
the core state eigenenergies are
  41-  1s  -5402.4609  2s   -607.5883  2p   -508.8225

       N       E                     dE             d eps       ncg     rms          rms(c)
DAV:  32    -0.955700783696E+03   -0.15983E-02   -0.32247E-03 13100   0.226E-01    0.161E+00
DAV:  33    -0.955700798192E+03   -0.14496E-04   -0.21802E-04  6610   0.103E-01
   1 F= -.95570080E+03 E0= -.95567289E+03  d E =-.558150E-01  mag=    36.0000
```

The transitions use 1140 bands on a 3×2×2 mesh, and are amplified 1e+06 times. These are VASP's rows round the strongest, with the energy in eV on its own scale and ε₂ along xx, yy and zz, cut of the off-diagonal columns, which aren't used:

```
   5370.202764122422      0.201714901408      0.165826719010      0.217206839849
   5370.228955049360      0.220807121593      0.171483502568      0.229136968092
   5370.255145976297      0.253831620885      0.188979939745      0.244150549592
   5370.281336903236      0.288896759637      0.204362182180      0.253749154554
   5370.307527830173      0.304070939666      0.202026006440      0.237511372894
   5370.333718757111      0.311689775934      0.196543041043      0.220297340401
   5370.359909684049      0.321302883625      0.200574374777      0.231101005038
   5370.386100610986      0.304915321794      0.194360196060      0.244759145459
   5370.412291537925      0.267489705669      0.168571229437      0.234252809629
   5370.438482464862      0.256236372976      0.145617357488      0.205216723721
   5370.464673391800      0.273238454028      0.139300243345      0.169185063598
   5370.490864318738      0.277691207373      0.150937208310      0.142391904902
   5370.517055245676      0.265611269924      0.185004985561      0.142157578693
```

In the strongest row the mean of xx, yy and zz is 0.251, so before any further broadening σ = 5370.4 eV × (0.251/1e+06) × 1496 Å³/(ħc = 1973.3 eV Å) = 0.102 Mb, as 1 Å² is 100 Mb. The table's scale differs from the bands' by a constant, and on theirs that row is at 11.04 eV.

With the PAW file's arbitrary constant, the hole changes the energy by (-955.673) − (-805.132) = -150.541 eV, and the lowest empty level is at 2.706 eV. So on the scale with that constant, which isn't the photon's energy, the transitions begin at -147.835 eV. This site stands for V4, V5, V6.

A hole in V8's 1s shell, on a 3×2×2 mesh, with a net moment of 36 μB before it. The atom's own moment goes from 2.48 to 3.43 μB. The net moment is held, since making a hole flips no spin. The hole pulls an empty level down to the valence top or below it, and the gap, which is negative if an empty level of one spin lies under a filled one of the other, goes from 1.96 to 0.04 eV. Electrons flow into that level, and the charge may spread. The settings with the hole are below, and then the last cycles without it and with it.

```
ENCUT = 450
LREAL = Auto
NBANDS = 265
ISMEAR = 0
SIGMA = 0.1
ISPIN = 2
LDAU = True
LDAUL = -1 -1 2 2 -1 -1
LDAUU = 0.0 0.0 1.0 1.0 0.0 0.0
METAGGA = R2SCAN
ICORELEVEL = 2
CLNT = 3
CLN = 1
CLL = 0
CLZ = 1
NELECT = 476.0
NUPDOWN = 36

       N       E                     dE             d eps       ncg     rms          rms(c)
DAV:  25    -0.805131548992E+03   -0.75591E-04   -0.66113E-04  6310   0.810E-02    0.186E-02
DAV:  26    -0.805131603879E+03   -0.54887E-04   -0.55614E-04  6530   0.884E-02
   1 F= -.80513160E+03 E0= -.80513160E+03  d E =-.602141E-11  mag=    36.0001
the core state eigenenergies are
  41-  1s  -5402.4231  2s   -607.5530  2p   -508.7869

       N       E                     dE             d eps       ncg     rms          rms(c)
DAV:  32    -0.955685602392E+03   -0.11866E-03   -0.10825E-04  6450   0.926E-02    0.145E-01
DAV:  33    -0.955685656814E+03   -0.54422E-04   -0.13197E-04  6220   0.671E-02
   1 F= -.95568566E+03 E0= -.95565092E+03  d E =-.694742E-01  mag=    36.0000
```

The transitions use 1140 bands on a 3×2×2 mesh, and are amplified 1e+06 times. These are VASP's rows round the strongest, with the energy in eV on its own scale and ε₂ along xx, yy and zz, cut of the off-diagonal columns, which aren't used:

```
   5370.583362004691      0.228516233363      0.203437680114      0.225833876038
   5370.609536058574      0.271381588712      0.222695389408      0.222507847564
   5370.635710112458      0.298215602227      0.248614059262      0.227815076143
   5370.661884166341      0.299347888215      0.272190176611      0.240733003209
   5370.688058220225      0.298583667280      0.292639881709      0.251749116703
   5370.714232274108      0.300173762753      0.322442326014      0.251334216517
   5370.740406327992      0.290936918453      0.363263180868      0.233129711462
   5370.766580381875      0.272780890331      0.387697868468      0.204457343922
   5370.792754435759      0.253274091650      0.367616517223      0.193610106173
   5370.818928489643      0.234230625748      0.321952982877      0.213296422971
   5370.845102543526      0.215587718317      0.297352959884      0.236446640678
   5370.871276597410      0.200224221427      0.298355705007      0.246717063326
   5370.897450651293      0.191983566617      0.303062546911      0.265018196407
```

In the strongest row the mean of xx, yy and zz is 0.296, so before any further broadening σ = 5370.7 eV × (0.296/1e+06) × 1496 Å³/(ħc = 1973.3 eV Å) = 0.12 Mb, as 1 Å² is 100 Mb. The table's scale differs from the bands' by a constant, and on theirs that row is at 11.42 eV.

With the PAW file's arbitrary constant, the hole changes the energy by (-955.651) − (-805.132) = -150.519 eV, and the lowest empty level is at 2.728 eV. So on the scale with that constant, which isn't the photon's energy, the transitions begin at -147.791 eV. This site stands for V8.

A hole in V10's 1s shell, on a 3×2×2 mesh, with a net moment of 36 μB before it. The atom's own moment goes from 2.48 to 3.44 μB. The net moment is held, since making a hole flips no spin. The hole pulls an empty level down to the valence top or below it, and the gap, which is negative if an empty level of one spin lies under a filled one of the other, goes from 1.96 to 0.04 eV. Electrons flow into that level, and the charge may spread. The settings with the hole are below, and then the last cycles without it and with it.

```
ENCUT = 450
LREAL = Auto
NBANDS = 265
ISMEAR = 0
SIGMA = 0.1
ISPIN = 2
LDAU = True
LDAUL = -1 -1 2 2 -1 -1
LDAUU = 0.0 0.0 1.0 1.0 0.0 0.0
METAGGA = R2SCAN
ICORELEVEL = 2
CLNT = 3
CLN = 1
CLL = 0
CLZ = 1
NELECT = 476.0
NUPDOWN = 36

       N       E                     dE             d eps       ncg     rms          rms(c)
DAV:  25    -0.805131548987E+03   -0.75591E-04   -0.66113E-04  6310   0.810E-02    0.186E-02
DAV:  26    -0.805131603875E+03   -0.54887E-04   -0.55614E-04  6530   0.884E-02
   1 F= -.80513160E+03 E0= -.80513160E+03  d E =-.602141E-11  mag=    36.0001
the core state eigenenergies are
  41-  1s  -5402.4001  2s   -607.5304  2p   -508.7643

       N       E                     dE             d eps       ncg     rms          rms(c)
DAV:  36    -0.955693074452E+03   -0.20446E-03   -0.35974E-04  8140   0.942E-02    0.410E-01
DAV:  37    -0.955693080223E+03   -0.57709E-05   -0.89101E-05  5940   0.829E-02
   1 F= -.95569308E+03 E0= -.95566052E+03  d E =-.651297E-01  mag=    36.0000
```

The transitions use 1140 bands on a 3×2×2 mesh, and are amplified 1e+06 times. These are VASP's rows round the strongest, with the energy in eV on its own scale and ε₂ along xx, yy and zz, cut of the off-diagonal columns, which aren't used:

```
   5370.610768867168      0.263039406669      0.246195364970      0.155583970520
   5370.636942980018      0.261540065096      0.225023972074      0.198260003014
   5370.663117092869      0.276530083179      0.211095405148      0.247127803073
   5370.689291205718      0.301416337875      0.228942781881      0.268450530345
   5370.715465318568      0.312153082360      0.272032229496      0.255910384932
   5370.741639431418      0.308833526489      0.320620926223      0.231370897285
   5370.767813544267      0.306116366115      0.340212617337      0.217523559974
   5370.793987657117      0.300816682448      0.319171905667      0.222544393484
   5370.820161769968      0.282257986363      0.292456599815      0.232586651019
   5370.846335882818      0.245181994615      0.282352189324      0.238915390159
   5370.872509995667      0.197618105840      0.279688602848      0.263819574884
   5370.898684108517      0.172444556567      0.280043476577      0.309038275808
   5370.924858221367      0.185116323861      0.280819127627      0.327786218818
```

In the strongest row the mean of xx, yy and zz is 0.288, so before any further broadening σ = 5370.8 eV × (0.288/1e+06) × 1496 Å³/(ħc = 1973.3 eV Å) = 0.117 Mb, as 1 Å² is 100 Mb. The table's scale differs from the bands' by a constant, and on theirs that row is at 11.45 eV.

With the PAW file's arbitrary constant, the hole changes the energy by (-955.661) − (-805.132) = -150.529 eV, and the lowest empty level is at 2.719 eV. So on the scale with that constant, which isn't the photon's energy, the transitions begin at -147.810 eV. This site stands for V9, V10, V11.

The K edge of Rb1 gave nothing, since the electrons didn't settle.

A hole in Rb2's 1s shell, on a 3×2×2 mesh, with a net moment of 36 μB before it. The net moment is held, since making a hole flips no spin. The settings with the hole are below, and then the last cycles without it and with it.

```
ENCUT = 450
LREAL = Auto
NBANDS = 266
ISMEAR = 0
SIGMA = 0.03
ISPIN = 2
LDAU = True
LDAUL = -1 -1 2 -1 -1 -1
LDAUU = 0.0 0.0 1.0 0.0 0.0 0.0
NELECT = 478.0
METAGGA = R2SCAN
ICORELEVEL = 2
CLNT = 4
CLN = 1
CLL = 0
CLZ = 1
NUPDOWN = 36

       N       E                     dE             d eps       ncg     rms          rms(c)
DAV:  11    -0.807413306224E+03    0.11957E-05   -0.64272E-06  5780   0.196E-02    0.896E-02
DAV:  12    -0.807413307714E+03   -0.14896E-05   -0.63803E-06  5760   0.263E-02
   1 F= -.80741331E+03 E0= -.80741331E+03  d E =-.155677E-39  mag=    36.0000
the core state eigenenergies are
  53-  1s -15106.9611  2s  -2029.0276  2p  -1802.7170  3s   -302.8890  3p   -229.0237
       3d   -106.4444

       N       E                     dE             d eps       ncg     rms          rms(c)
DAV:  11    -0.537779330802E+03   -0.10374E-05   -0.54200E-06  5760   0.192E-02    0.372E-02
DAV:  12    -0.537779333185E+03   -0.23826E-05   -0.14713E-05  5800   0.205E-02
   1 F= -.53777933E+03 E0= -.53777933E+03  d E =-.699995E-48  mag=    36.0000
```

The transitions use 1140 bands on a 3×2×2 mesh, and are amplified 9e+06 times. These are VASP's rows round the strongest, with the energy in eV on its own scale and ε₂ along xx, yy and zz, cut of the off-diagonal columns, which aren't used:

```
  15041.430589728154      0.359492035063      0.236508418473      0.399016338103
  15041.455865206291      0.380283113984      0.272700543778      0.454385600270
  15041.481140684431      0.390953681158      0.328543793556      0.544564930014
  15041.506416162571      0.428654059750      0.353319479877      0.594814511682
  15041.531691640708      0.532266203325      0.347373854411      0.607640632713
  15041.556967118848      0.649575136821      0.360267133157      0.629505410845
  15041.582242596985      0.664712504419      0.403889446643      0.643097951818
  15041.607518075125      0.560093361241      0.425899237993      0.604467456326
  15041.632793553264      0.439380983224      0.391050600969      0.536352909283
  15041.658069031402      0.378574119032      0.345072023979      0.495896779264
  15041.683344509542      0.351596413243      0.337974627107      0.464232024430
  15041.708619987681      0.322639212750      0.344117818425      0.388586421073
  15041.733895465819      0.310048770237      0.324836413902      0.300987444447
```

In the strongest row the mean of xx, yy and zz is 0.571, so before any further broadening σ = 15041.6 eV × (0.571/9e+06) × 1496 Å³/(ħc = 1973.3 eV Å) = 0.0723 Mb, as 1 Å² is 100 Mb. The table's scale differs from the bands' by a constant, and on theirs that row is at 8.30 eV.

With the PAW file's arbitrary constant, the hole changes the energy by (-537.779) − (-807.413) = 269.634 eV, and the lowest empty level is at 4.895 eV. So on the scale with that constant, which isn't the photon's energy, the transitions begin at 274.529 eV. This site stands for Rb1, Rb2, Rb3, Rb4.

### KRbTlV3Cl9, polymorph F1, ordering F1-975

Within 0.02 Å its space group is P1, and its cell of 60 atoms has these vectors in Å, which fix x, y and z: a₁ = (9.2632, 0.0821, 0.0957); a₂ = (4.1403, 12.6388, 0.1638); a₃ = (3.0061, 5.0839, 12.8953). Each atom's number in VASP's tables for this cell (a supercell has its own), its site and its fractional coordinates are:

(This output is printed above, under “Field gradients and hyperfine fields at the nuclei of KRbTlV3Cl9, polymorph F1”.)

(This table is printed above, under “Field gradients and hyperfine fields at the nuclei of KRbTlV3Cl9, polymorph F1”.)

Its holes are made in a supercell of 60 atoms, in which a hole's images lie at least 9.3 Å away. The electron leaves the cell, whose charge a uniform background cancels.

With this electronic permittivity, from r²SCAN for independent particles, the images' energy is 0.506 eV.

```
  frequency dependent      REAL DIELECTRIC FUNCTION (independent particle, no local field effects) density-density
     E(ev)        X           Y           Z
  ------------------------------------------------
    0.000000    3.438188    3.405124    3.446910
```

Only the diagonal is shown and used.

A hole in Cl1's 1s shell, on a 3×2×2 mesh, with a net moment of 36 μB before it. The net moment is held, since making a hole flips no spin. The settings with the hole are below, and then the last cycles without it and with it.

```
ENCUT = 450
LREAL = Auto
NBANDS = 265
ISMEAR = 0
SIGMA = 0.03
ISPIN = 2
LDAU = True
LDAUL = -1 -1 -1 2 -1 -1
LDAUU = 0.0 0.0 0.0 1.0 0.0 0.0
METAGGA = R2SCAN
ICORELEVEL = 2
CLNT = 1
CLN = 1
CLL = 0
CLZ = 1
NELECT = 476.0
NUPDOWN = 36

       N       E                     dE             d eps       ncg     rms          rms(c)
DAV:  25    -0.805135692969E+03   -0.93080E-04   -0.82094E-04  6980   0.818E-02    0.147E-02
DAV:  26    -0.805135737299E+03   -0.44330E-04   -0.39632E-04  6400   0.804E-02
   1 F= -.80513574E+03 E0= -.80513574E+03  d E =-.770424E-36  mag=    36.0001
the core state eigenenergies are
   1-  1s  -2776.1999  2s   -254.2448  2p   -193.1331

       N       E                     dE             d eps       ncg     rms          rms(c)
DAV:  15    -0.779657196995E+03   -0.16430E-03   -0.32340E-03 14920   0.198E-01    0.127E-01
DAV:  16    -0.779657232554E+03   -0.35559E-04   -0.31906E-04  8180   0.811E-02
   1 F= -.77965723E+03 E0= -.77965723E+03  d E =-.378625E-31  mag=    36.0000
```

The transitions use 1140 bands on a 3×2×2 mesh, and are amplified 300000 times. These are VASP's rows round the strongest, with the energy in eV on its own scale and ε₂ along xx, yy and zz, cut of the off-diagonal columns, which aren't used:

```
   2756.346752458825      0.397997435588      0.234808504512      0.170812608456
   2756.373354382530      0.368531033214      0.230614032013      0.187986051899
   2756.399956306236      0.320965857274      0.235096347042      0.232922097377
   2756.426558229941      0.297535218267      0.289983240686      0.309950892826
   2756.453160153647      0.316017391931      0.417144334838      0.436615031459
   2756.479762077352      0.343762024687      0.544786135624      0.576137649382
   2756.506364001058      0.319103018757      0.595751780012      0.660767971030
   2756.532965924763      0.242726910583      0.577334740320      0.651278207254
   2756.559567848469      0.171264475742      0.496719989490      0.522683231788
   2756.586169772174      0.141220562833      0.382418235442      0.338406201899
   2756.612771695879      0.145128028209      0.283697004219      0.209468061565
   2756.639373619585      0.156285892269      0.206777143149      0.152680142331
   2756.665975543291      0.166311675301      0.160598255263      0.134476476430
```

In the strongest row the mean of xx, yy and zz is 0.525, so before any further broadening σ = 2756.5 eV × (0.525/300000) × 1496 Å³/(ħc = 1973.3 eV Å) = 0.366 Mb, as 1 Å² is 100 Mb. The table's scale differs from the bands' by a constant, and on theirs that row is at 5.29 eV.

With the PAW file's arbitrary constant, the hole changes the energy by (-779.657) − (-805.136) = 25.479 eV, and the lowest empty level is at 4.234 eV. So on the scale with that constant, which isn't the photon's energy, the transitions begin at 29.712 eV. This site stands for Cl1, Cl3, Cl28, Cl29, Cl30, Cl32, Cl36.

A hole in Cl10's 1s shell, on a 3×2×2 mesh, with a net moment of 36 μB before it. The net moment is held, since making a hole flips no spin. The settings with the hole are below, and then the last cycles without it and with it.

```
ENCUT = 450
LREAL = Auto
NBANDS = 265
ISMEAR = 0
SIGMA = 0.03
ISPIN = 2
LDAU = True
LDAUL = -1 -1 -1 2 -1 -1
LDAUU = 0.0 0.0 0.0 1.0 0.0 0.0
METAGGA = R2SCAN
ICORELEVEL = 2
CLNT = 1
CLN = 1
CLL = 0
CLZ = 1
NELECT = 476.0
NUPDOWN = 36

       N       E                     dE             d eps       ncg     rms          rms(c)
DAV:  25    -0.805136209963E+03   -0.78865E-04   -0.69309E-04  6480   0.820E-02    0.135E-02
DAV:  26    -0.805136244910E+03   -0.34947E-04   -0.34052E-04  5980   0.824E-02
   1 F= -.80513624E+03 E0= -.80513624E+03  d E =-.305807E-37  mag=    36.0000
the core state eigenenergies are
   1-  1s  -2776.1108  2s   -254.1636  2p   -193.0512

       N       E                     dE             d eps       ncg     rms          rms(c)
DAV:  15    -0.779597925918E+03   -0.48705E-04   -0.17283E-03 14410   0.167E-01    0.132E-01
DAV:  16    -0.779597926921E+03   -0.10032E-05   -0.15476E-04  6630   0.812E-02
   1 F= -.77959793E+03 E0= -.77959793E+03  d E =-.322294E-14  mag=    36.0000
```

The transitions use 1140 bands on a 3×2×2 mesh, and are amplified 300000 times. These are VASP's rows round the strongest, with the energy in eV on its own scale and ε₂ along xx, yy and zz, cut of the off-diagonal columns, which aren't used:

```
   2755.439499275581      0.157256927591      0.176399516697      0.107852129821
   2755.466098400801      0.356980403671      0.400907784559      0.245546462011
   2755.492697526020      0.463652548397      0.530657319811      0.324098700251
   2755.519296651240      0.348547138474      0.471254094110      0.276620650907
   2755.545895776459      0.167335650760      0.511004259404      0.259928047110
   2755.572494901678      0.084883704112      0.833507373937      0.385024052141
   2755.599094026898      0.068628140088      1.053578917732      0.471178962972
   2755.625693152117      0.047229207896      0.840159528173      0.355606045286
   2755.652292277336      0.020164784991      0.496468747467      0.174286736202
   2755.678891402556      0.005735692252      0.323033687100      0.077791758649
   2755.705490527775      0.001652784127      0.223771453804      0.042457967670
   2755.732089652994      0.000601908713      0.111044167223      0.019921919832
   2755.758688778214      0.000178319859      0.033230036427      0.005913948071
```

In the strongest row the mean of xx, yy and zz is 0.531, so before any further broadening σ = 2755.6 eV × (0.531/300000) × 1496 Å³/(ħc = 1973.3 eV Å) = 0.37 Mb, as 1 Å² is 100 Mb. The table's scale differs from the bands' by a constant, and on theirs that row is at 4.38 eV.

With the PAW file's arbitrary constant, the hole changes the energy by (-779.598) − (-805.136) = 25.538 eV, and the lowest empty level is at 4.268 eV. So on the scale with that constant, which isn't the photon's energy, the transitions begin at 29.806 eV. This site stands for Cl9, Cl10, Cl12, Cl15, Cl18, Cl20, Cl24, Cl26.

A hole in Cl11's 1s shell, on a 3×2×2 mesh, with a net moment of 36 μB before it. The net moment is held, since making a hole flips no spin. The settings with the hole are below, and then the last cycles without it and with it.

```
ENCUT = 450
LREAL = Auto
NBANDS = 265
ISMEAR = 0
SIGMA = 0.03
ISPIN = 2
LDAU = True
LDAUL = -1 -1 -1 2 -1 -1
LDAUU = 0.0 0.0 0.0 1.0 0.0 0.0
METAGGA = R2SCAN
ICORELEVEL = 2
CLNT = 1
CLN = 1
CLL = 0
CLZ = 1
NELECT = 476.0
NUPDOWN = 36

       N       E                     dE             d eps       ncg     rms          rms(c)
DAV:  25    -0.805135927492E+03   -0.90846E-04   -0.79895E-04  6760   0.779E-02    0.140E-02
DAV:  26    -0.805135973177E+03   -0.45685E-04   -0.42263E-04  6480   0.795E-02
   1 F= -.80513597E+03 E0= -.80513597E+03  d E =-.502277E-37  mag=    36.0001
the core state eigenenergies are
   1-  1s  -2776.1744  2s   -254.2226  2p   -193.1106

       N       E                     dE             d eps       ncg     rms          rms(c)
DAV:  16    -0.779600064906E+03    0.22554E-03   -0.35921E-03 15050   0.309E-01    0.122E-01
DAV:  17    -0.779600094289E+03   -0.29383E-04   -0.20611E-04  6950   0.824E-02
   1 F= -.77960009E+03 E0= -.77960009E+03  d E =-.944542E-15  mag=    36.0000
```

The transitions use 1140 bands on a 3×2×2 mesh, and are amplified 300000 times. These are VASP's rows round the strongest, with the energy in eV on its own scale and ε₂ along xx, yy and zz, cut of the off-diagonal columns, which aren't used:

```
   2758.978722715205      0.151758803305      0.156760114188      0.300641841710
   2759.005321985209      0.184036863751      0.171977076563      0.353396769631
   2759.031921255213      0.249751091391      0.184070481972      0.401934500758
   2759.058520525217      0.348649694472      0.195637022693      0.369553971483
   2759.085119795222      0.477710045885      0.241531902710      0.293691758563
   2759.111719065225      0.646343831256      0.333819302184      0.266095736050
   2759.138318335230      0.771742772402      0.406443826914      0.293747652759
   2759.164917605234      0.700887033738      0.382249793331      0.293082235597
   2759.191516875238      0.463170196417      0.282526006263      0.239611801460
   2759.218116145242      0.266540818998      0.205395319574      0.201524741975
   2759.244715415246      0.201079854483      0.182386500970      0.197552733213
   2759.271314685250      0.214344736739      0.170772448605      0.185151588870
   2759.297913955254      0.266492122511      0.161525517226      0.168984249807
```

In the strongest row the mean of xx, yy and zz is 0.491, so before any further broadening σ = 2759.1 eV × (0.491/300000) × 1496 Å³/(ħc = 1973.3 eV Å) = 0.342 Mb, as 1 Å² is 100 Mb. The table's scale differs from the bands' by a constant, and on theirs that row is at 7.92 eV.

With the PAW file's arbitrary constant, the hole changes the energy by (-779.600) − (-805.136) = 25.536 eV, and the lowest empty level is at 4.237 eV. So on the scale with that constant, which isn't the photon's energy, the transitions begin at 29.772 eV. This site stands for Cl2, Cl4, Cl6, Cl7, Cl11, Cl19, Cl22, Cl33.

A hole in Cl17's 1s shell, on a 3×2×2 mesh, with a net moment of 36 μB before it. The net moment is held, since making a hole flips no spin. The settings with the hole are below, and then the last cycles without it and with it.

```
ENCUT = 450
LREAL = Auto
NBANDS = 265
ISMEAR = 0
SIGMA = 0.03
ISPIN = 2
LDAU = True
LDAUL = -1 -1 -1 2 -1 -1
LDAUU = 0.0 0.0 0.0 1.0 0.0 0.0
METAGGA = R2SCAN
ICORELEVEL = 2
CLNT = 1
CLN = 1
CLL = 0
CLZ = 1
NELECT = 476.0
NUPDOWN = 36

       N       E                     dE             d eps       ncg     rms          rms(c)
DAV:  25    -0.805136566635E+03   -0.87384E-04   -0.76193E-04  6760   0.783E-02    0.141E-02
DAV:  26    -0.805136609571E+03   -0.42937E-04   -0.39275E-04  6440   0.802E-02
   1 F= -.80513661E+03 E0= -.80513661E+03  d E =-.442668E-37  mag=    36.0003
the core state eigenenergies are
   1-  1s  -2776.1326  2s   -254.1899  2p   -193.0771

       N       E                     dE             d eps       ncg     rms          rms(c)
DAV:  15    -0.779569237994E+03   -0.32896E-03   -0.42203E-03 14870   0.267E-01    0.148E-01
DAV:  16    -0.779569274029E+03   -0.36035E-04   -0.37999E-04  8730   0.849E-02
   1 F= -.77956927E+03 E0= -.77956927E+03  d E =-.120596E-53  mag=    36.0000
```

The transitions use 1140 bands on a 3×2×2 mesh, and are amplified 300000 times. These are VASP's rows round the strongest, with the energy in eV on its own scale and ε₂ along xx, yy and zz, cut of the off-diagonal columns, which aren't used:

```
   2755.499802785722      0.188915768662      0.017807532527      0.225322590828
   2755.526394992495      0.406894142141      0.042725512421      0.488367385851
   2755.552987199269      0.514321274900      0.091551414499      0.625490297748
   2755.579579406041      0.380560106146      0.273465150383      0.494522507861
   2755.606171612814      0.164526297102      0.779296130666      0.310820927260
   2755.632763819588      0.041816726934      1.438011866389      0.259843846029
   2755.659356026360      0.006641519368      1.596083015633      0.240242707147
   2755.685948233133      0.000930551335      1.085316395629      0.158545017221
   2755.712540439906      0.000236611996      0.475727526117      0.068978496115
   2755.739132646680      0.000186691179      0.142824598019      0.020762595596
   2755.765724853452      0.000557986215      0.030298026392      0.005043907365
   2755.792317060225      0.001526153862      0.005181119202      0.002599321811
   2755.818909266998      0.002746275807      0.003377771662      0.003480934133
```

In the strongest row the mean of xx, yy and zz is 0.614, so before any further broadening σ = 2755.7 eV × (0.614/300000) × 1496 Å³/(ħc = 1973.3 eV Å) = 0.428 Mb, as 1 Å² is 100 Mb. The table's scale differs from the bands' by a constant, and on theirs that row is at 4.44 eV.

With the PAW file's arbitrary constant, the hole changes the energy by (-779.569) − (-805.137) = 25.567 eV, and the lowest empty level is at 4.318 eV. So on the scale with that constant, which isn't the photon's energy, the transitions begin at 29.886 eV. This site stands for Cl17.

A hole in Cl21's 1s shell, on a 3×2×2 mesh, with a net moment of 36 μB before it. The net moment is held, since making a hole flips no spin. The settings with the hole are below, and then the last cycles without it and with it.

```
ENCUT = 450
LREAL = Auto
NBANDS = 265
ISMEAR = 0
SIGMA = 0.03
ISPIN = 2
LDAU = True
LDAUL = -1 -1 -1 2 -1 -1
LDAUU = 0.0 0.0 0.0 1.0 0.0 0.0
METAGGA = R2SCAN
ICORELEVEL = 2
CLNT = 1
CLN = 1
CLL = 0
CLZ = 1
NELECT = 476.0
NUPDOWN = 36

       N       E                     dE             d eps       ncg     rms          rms(c)
DAV:  25    -0.805136217971E+03   -0.82433E-04   -0.73594E-04  6700   0.875E-02    0.137E-02
DAV:  26    -0.805136261842E+03   -0.43872E-04   -0.40662E-04  6400   0.818E-02
   1 F= -.80513626E+03 E0= -.80513626E+03  d E =-.693337E-37  mag=    36.0000
the core state eigenenergies are
   1-  1s  -2776.1471  2s   -254.1975  2p   -193.0853

       N       E                     dE             d eps       ncg     rms          rms(c)
DAV:  15    -0.779613679806E+03   -0.27400E-04   -0.17617E-03 14450   0.175E-01    0.153E-01
DAV:  16    -0.779613641493E+03    0.38314E-04   -0.14561E-04  6560   0.791E-02
   1 F= -.77961364E+03 E0= -.77961364E+03  d E =-.704402E-12  mag=    36.0000
```

The transitions use 1140 bands on a 3×2×2 mesh, and are amplified 300000 times. These are VASP's rows round the strongest, with the energy in eV on its own scale and ε₂ along xx, yy and zz, cut of the off-diagonal columns, which aren't used:

```
   2755.412274934961      0.028981837577      0.009975004386      0.042708877714
   2755.438874000642      0.121955520761      0.042723666819      0.179757420784
   2755.465473066323      0.304368816173      0.111057553205      0.442846304619
   2755.492072132004      0.478199861128      0.197632864184      0.646466115260
   2755.518671197684      0.578647340864      0.316341848393      0.585410723430
   2755.545270263365      0.721777244635      0.512404636031      0.385666411407
   2755.571869329046      0.845117953152      0.657965539883      0.245622805512
   2755.598468394726      0.698103569642      0.568034858226      0.152276832690
   2755.625067460407      0.375417313424      0.360326615828      0.071054103248
   2755.651666526088      0.158724652809      0.245696135397      0.024189030858
   2755.678265591769      0.081015103248      0.200014787922      0.008828223285
   2755.704864657449      0.044854276520      0.128604017213      0.004226288775
   2755.731463723130      0.017575800857      0.051766483649      0.001647829047
```

In the strongest row the mean of xx, yy and zz is 0.583, so before any further broadening σ = 2755.6 eV × (0.583/300000) × 1496 Å³/(ħc = 1973.3 eV Å) = 0.406 Mb, as 1 Å² is 100 Mb. The table's scale differs from the bands' by a constant, and on theirs that row is at 4.35 eV.

With the PAW file's arbitrary constant, the hole changes the energy by (-779.614) − (-805.136) = 25.523 eV, and the lowest empty level is at 4.266 eV. So on the scale with that constant, which isn't the photon's energy, the transitions begin at 29.789 eV. This site stands for Cl5, Cl8, Cl13, Cl14, Cl16, Cl21, Cl23, Cl25, Cl27, Cl31, Cl34, Cl35.

A hole in K2's 1s shell, on a 3×2×2 mesh, with a net moment of 36 μB before it. The net moment is held, since making a hole flips no spin. The settings with the hole are below, and then the last cycles without it and with it.

```
ENCUT = 450
LREAL = Auto
NBANDS = 266
ISMEAR = 0
SIGMA = 0.03
ISPIN = 2
LDAU = True
LDAUL = -1 -1 -1 2 -1 -1
LDAUU = 0.0 0.0 0.0 1.0 0.0 0.0
NELECT = 478.0
METAGGA = R2SCAN
ICORELEVEL = 2
CLNT = 2
CLN = 1
CLL = 0
CLZ = 1
NUPDOWN = 36

       N       E                     dE             d eps       ncg     rms          rms(c)
DAV:  27    -0.807626379068E+03   -0.88262E-04   -0.87770E-04  6720   0.966E-02    0.211E-02
DAV:  28    -0.807626435451E+03   -0.56384E-04   -0.52040E-04  6660   0.675E-02
   1 F= -.80762644E+03 E0= -.80762644E+03  d E =-.377491E-14  mag=    35.9997
the core state eigenenergies are
  37-  1s  -3553.1149  2s   -357.6089  2p   -284.5639

       N       E                     dE             d eps       ncg     rms          rms(c)
DAV:  32    -0.824841602486E+03   -0.72004E-04   -0.47634E-04  7100   0.858E-02    0.419E-02
DAV:  33    -0.824841657287E+03   -0.54801E-04   -0.35908E-04  6760   0.107E-01
   1 F= -.82484166E+03 E0= -.82484166E+03  d E =-.240357E-13  mag=    36.0000
```

The transitions use 1140 bands on a 3×2×2 mesh, and are amplified 500000 times. These are VASP's rows round the strongest, with the energy in eV on its own scale and ε₂ along xx, yy and zz, cut of the off-diagonal columns, which aren't used:

```
   3532.002686504880      0.658770014116      0.160964262309      0.399905169831
   3532.028939160392      0.392063356480      0.168984713041      0.304149142668
   3532.055191815903      0.267582607805      0.276396696181      0.381415879296
   3532.081444471415      0.292260681975      0.417068065371      0.644210597075
   3532.107697126926      0.358312528732      0.542528537888      0.902990096235
   3532.133949782437      0.410188004049      0.659887561212      0.978036223600
   3532.160202437949      0.470173563271      0.724776548698      0.858889909062
   3532.186455093460      0.579172987865      0.689899678288      0.678653540261
   3532.212707748971      0.720070717807      0.613783305934      0.564007545252
   3532.238960404482      0.807865649342      0.548704110772      0.508200454743
   3532.265213059994      0.823323052642      0.460779873791      0.446175616578
   3532.291465715505      0.772678638953      0.339022959714      0.351023940913
   3532.317718371017      0.610505598898      0.250537983666      0.242840374213
```

In the strongest row the mean of xx, yy and zz is 0.685, so before any further broadening σ = 3532.2 eV × (0.685/500000) × 1496 Å³/(ħc = 1973.3 eV Å) = 0.367 Mb, as 1 Å² is 100 Mb. The table's scale differs from the bands' by a constant, and on theirs that row is at 7.95 eV.

With the PAW file's arbitrary constant, the hole changes the energy by (-824.842) − (-807.626) = -17.215 eV, and the lowest empty level is at 4.458 eV. So on the scale with that constant, which isn't the photon's energy, the transitions begin at -12.758 eV. This site stands for K1, K2, K3.

A hole in K4's 1s shell, on a 3×2×2 mesh, with a net moment of 36 μB before it. The net moment is held, since making a hole flips no spin. The settings with the hole are below, and then the last cycles without it and with it.

```
ENCUT = 450
LREAL = Auto
NBANDS = 266
ISMEAR = 0
SIGMA = 0.03
ISPIN = 2
LDAU = True
LDAUL = -1 -1 -1 2 -1 -1
LDAUU = 0.0 0.0 0.0 1.0 0.0 0.0
NELECT = 478.0
METAGGA = R2SCAN
ICORELEVEL = 2
CLNT = 2
CLN = 1
CLL = 0
CLZ = 1
NUPDOWN = 36

       N       E                     dE             d eps       ncg     rms          rms(c)
DAV:  27    -0.807629858816E+03   -0.94211E-04   -0.97625E-04  6720   0.904E-02    0.161E-02
DAV:  28    -0.807629911297E+03   -0.52481E-04   -0.55767E-04  6720   0.643E-02
   1 F= -.80762991E+03 E0= -.80762991E+03  d E =-.870740E-14  mag=    35.9997
the core state eigenenergies are
  37-  1s  -3553.0270  2s   -357.5231  2p   -284.4779

       N       E                     dE             d eps       ncg     rms          rms(c)
DAV:  25    -0.824964042541E+03   -0.81495E-04   -0.13019E-03 12310   0.131E-01    0.284E-01
DAV:  26    -0.824964043240E+03   -0.69891E-06   -0.24578E-04  6630   0.806E-02
   1 F= -.82496404E+03 E0= -.82496404E+03  d E =-.102411E-12  mag=    36.0000
```

The transitions use 1140 bands on a 3×2×2 mesh, and are amplified 500000 times. These are VASP's rows round the strongest, with the energy in eV on its own scale and ε₂ along xx, yy and zz, cut of the off-diagonal columns, which aren't used:

```
   3532.002674274153      0.434705926823      0.487332235840      0.434593959104
   3532.028925015593      0.404350590764      0.499469702714      0.444227126296
   3532.055175757033      0.365142626858      0.475182916350      0.335222261752
   3532.081426498473      0.411830617075      0.447647505612      0.244556537433
   3532.107677239913      0.567783262367      0.532165046466      0.243509536162
   3532.133927981353      0.755595139859      0.782011888118      0.306655633944
   3532.160178722793      0.838701147926      1.034485791967      0.377927562006
   3532.186429464233      0.738055218663      1.057358734759      0.423196700470
   3532.212680205673      0.553025440095      0.868846366335      0.447592387413
   3532.238930947113      0.410582188607      0.644802942682      0.464637580614
   3532.265181688553      0.325910536745      0.480464427503      0.471782242827
   3532.291432429993      0.277421641890      0.412626296621      0.464260909255
   3532.317683171434      0.280669744021      0.462993005145      0.489919605050
```

In the strongest row the mean of xx, yy and zz is 0.75, so before any further broadening σ = 3532.2 eV × (0.75/500000) × 1496 Å³/(ħc = 1973.3 eV Å) = 0.402 Mb, as 1 Å² is 100 Mb. The table's scale differs from the bands' by a constant, and on theirs that row is at 7.95 eV.

With the PAW file's arbitrary constant, the hole changes the energy by (-824.964) − (-807.630) = -17.334 eV, and the lowest empty level is at 4.538 eV. So on the scale with that constant, which isn't the photon's energy, the transitions begin at -12.796 eV. This site stands for K4.

A hole in V3's 1s shell, on a 3×2×2 mesh, with a net moment of 36 μB before it. The atom's own moment goes from 2.48 to 3.40 μB. The net moment is held, since making a hole flips no spin. The hole pulls an empty level down to the valence top or below it, and the gap, which is negative if an empty level of one spin lies under a filled one of the other, goes from 1.98 to 0.03 eV. Electrons flow into that level, and the charge may spread. The settings with the hole are below, and then the last cycles without it and with it.

```
ENCUT = 450
LREAL = Auto
NBANDS = 265
ISMEAR = 0
SIGMA = 0.1
ISPIN = 2
LDAU = True
LDAUL = -1 -1 2 2 -1 -1
LDAUU = 0.0 0.0 1.0 1.0 0.0 0.0
METAGGA = R2SCAN
ICORELEVEL = 2
CLNT = 3
CLN = 1
CLL = 0
CLZ = 1
NELECT = 476.0
NUPDOWN = 36

       N       E                     dE             d eps       ncg     rms          rms(c)
DAV:  25    -0.805137977660E+03   -0.83640E-04   -0.74058E-04  6500   0.832E-02    0.122E-02
DAV:  26    -0.805138021754E+03   -0.44094E-04   -0.40352E-04  6400   0.830E-02
   1 F= -.80513802E+03 E0= -.80513802E+03  d E =-.336511E-12  mag=    35.9996
the core state eigenenergies are
  41-  1s  -5402.4443  2s   -607.5727  2p   -508.8067

       N       E                     dE             d eps       ncg     rms          rms(c)
DAV:  41    -0.955556533883E+03   -0.15438E-03   -0.16524E-04  6080   0.932E-02    0.131E-01
DAV:  42    -0.955556527211E+03    0.66713E-05   -0.35419E-04  6420   0.814E-02
   1 F= -.95555653E+03 E0= -.95550564E+03  d E =-.101768E+00  mag=    36.0000
```

The transitions use 1140 bands on a 3×2×2 mesh, and are amplified 1e+06 times. These are VASP's rows round the strongest, with the energy in eV on its own scale and ε₂ along xx, yy and zz, cut of the off-diagonal columns, which aren't used:

```
   5370.521305287480      0.173407630425      0.207207785474      0.226283618204
   5370.547500179698      0.201955021486      0.201682515868      0.215538274214
   5370.573695071917      0.239465419386      0.218558416614      0.214631984524
   5370.599889964135      0.276934222554      0.242219256307      0.214513019882
   5370.626084856354      0.314285682191      0.262579773814      0.205597372161
   5370.652279748573      0.347545966826      0.277561475245      0.203385435319
   5370.678474640792      0.366803869307      0.275608736842      0.216619262348
   5370.704669533010      0.364760124187      0.249075915854      0.215263539417
   5370.730864425229      0.348096816376      0.224596946830      0.191178524751
   5370.757059317448      0.321441981305      0.228638627959      0.178773987982
   5370.783254209667      0.279990624620      0.258244146217      0.188867575565
   5370.809449101886      0.235507376537      0.296636263561      0.201650857368
   5370.835643994104      0.210570301026      0.316493933298      0.210922157687
```

In the strongest row the mean of xx, yy and zz is 0.286, so before any further broadening σ = 5370.7 eV × (0.286/1e+06) × 1496 Å³/(ħc = 1973.3 eV Å) = 0.117 Mb, as 1 Å² is 100 Mb. The table's scale differs from the bands' by a constant, and on theirs that row is at 11.36 eV.

With the PAW file's arbitrary constant, the hole changes the energy by (-955.506) − (-805.138) = -150.368 eV, and the lowest empty level is at 2.758 eV. So on the scale with that constant, which isn't the photon's energy, the transitions begin at -147.610 eV. This site stands for V2, V3, V7.

A hole in V5's 1s shell, on a 3×2×2 mesh, with a net moment of 36 μB before it. The atom's own moment goes from 2.48 to 3.45 μB. The net moment is held, since making a hole flips no spin. The hole pulls an empty level down to the valence top or below it, and the gap, which is negative if an empty level of one spin lies under a filled one of the other, goes from 1.98 to 0.04 eV. Electrons flow into that level, and the charge may spread. The settings with the hole are below, and then the last cycles without it and with it.

```
ENCUT = 450
LREAL = Auto
NBANDS = 265
ISMEAR = 0
SIGMA = 0.1
ISPIN = 2
LDAU = True
LDAUL = -1 -1 2 2 -1 -1
LDAUU = 0.0 0.0 1.0 1.0 0.0 0.0
METAGGA = R2SCAN
ICORELEVEL = 2
CLNT = 3
CLN = 1
CLL = 0
CLZ = 1
NELECT = 476.0
NUPDOWN = 36

       N       E                     dE             d eps       ncg     rms          rms(c)
DAV:  25    -0.805137977655E+03   -0.83640E-04   -0.74058E-04  6500   0.832E-02    0.122E-02
DAV:  26    -0.805138021749E+03   -0.44094E-04   -0.40352E-04  6400   0.830E-02
   1 F= -.80513802E+03 E0= -.80513802E+03  d E =-.336511E-12  mag=    35.9996
the core state eigenenergies are
  41-  1s  -5402.4222  2s   -607.5516  2p   -508.7856

       N       E                     dE             d eps       ncg     rms          rms(c)
DAV:  28    -0.955691620533E+03    0.37843E-03   -0.25781E-03 13210   0.196E-01    0.764E-01
DAV:  29    -0.955691664927E+03   -0.44395E-04   -0.37369E-04  6840   0.123E-01
   1 F= -.95569166E+03 E0= -.95565676E+03  d E =-.698176E-01  mag=    36.0000
```

The transitions use 1140 bands on a 3×2×2 mesh, and are amplified 1e+06 times. These are VASP's rows round the strongest, with the energy in eV on its own scale and ε₂ along xx, yy and zz, cut of the off-diagonal columns, which aren't used:

```
   5370.606397035109      0.287698606276      0.261867418811      0.165893390339
   5370.632564680744      0.263465568620      0.216663358871      0.156640977765
   5370.658732326379      0.234120802158      0.184009604359      0.179343687582
   5370.684899972014      0.213747192329      0.187594304809      0.216603741293
   5370.711067617649      0.208500744141      0.220876299279      0.238269005813
   5370.737235263285      0.224770153771      0.274338745527      0.241264772769
   5370.763402908919      0.253198548308      0.317186395216      0.236270969378
   5370.789570554554      0.268469517783      0.307578128777      0.221997439423
   5370.815738200189      0.261688565336      0.256331283104      0.206730334137
   5370.841905845825      0.242571545912      0.213504125904      0.204384965001
   5370.868073491460      0.214562216625      0.210373676622      0.204426728230
   5370.894241137094      0.185179970271      0.241050004188      0.193754168655
   5370.920408782729      0.174738839856      0.273630164850      0.189613730023
```

In the strongest row the mean of xx, yy and zz is 0.269, so before any further broadening σ = 5370.8 eV × (0.269/1e+06) × 1496 Å³/(ħc = 1973.3 eV Å) = 0.109 Mb, as 1 Å² is 100 Mb. The table's scale differs from the bands' by a constant, and on theirs that row is at 11.44 eV.

With the PAW file's arbitrary constant, the hole changes the energy by (-955.657) − (-805.138) = -150.519 eV, and the lowest empty level is at 2.717 eV. So on the scale with that constant, which isn't the photon's energy, the transitions begin at -147.801 eV. This site stands for V4, V5, V8.

A hole in V9's 1s shell, on a 3×2×2 mesh, with a net moment of 36 μB before it. The atom's own moment goes from 2.48 to 3.41 μB. The net moment is held, since making a hole flips no spin. The hole pulls an empty level down to the valence top or below it, and the gap, which is negative if an empty level of one spin lies under a filled one of the other, goes from 1.98 to 0.01 eV. Electrons flow into that level, and the charge may spread. The settings with the hole are below, and then the last cycles without it and with it.

```
ENCUT = 450
LREAL = Auto
NBANDS = 265
ISMEAR = 0
SIGMA = 0.1
ISPIN = 2
LDAU = True
LDAUL = -1 -1 2 2 -1 -1
LDAUU = 0.0 0.0 1.0 1.0 0.0 0.0
METAGGA = R2SCAN
ICORELEVEL = 2
CLNT = 3
CLN = 1
CLL = 0
CLZ = 1
NELECT = 476.0
NUPDOWN = 36

       N       E                     dE             d eps       ncg     rms          rms(c)
DAV:  25    -0.805137977655E+03   -0.83640E-04   -0.74058E-04  6500   0.832E-02    0.122E-02
DAV:  26    -0.805138021749E+03   -0.44094E-04   -0.40352E-04  6400   0.830E-02
   1 F= -.80513802E+03 E0= -.80513802E+03  d E =-.336511E-12  mag=    35.9996
the core state eigenenergies are
  41-  1s  -5402.4546  2s   -607.5809  2p   -508.8152

       N       E                     dE             d eps       ncg     rms          rms(c)
DAV:  37    -0.955564072281E+03    0.11678E-03   -0.18866E-04  6490   0.773E-02    0.189E-01
DAV:  38    -0.955564073860E+03   -0.15796E-05   -0.15624E-04  5820   0.724E-02
   1 F= -.95556407E+03 E0= -.95551338E+03  d E =-.101397E+00  mag=    36.0000
```

The transitions use 1140 bands on a 3×2×2 mesh, and are amplified 1e+06 times. These are VASP's rows round the strongest, with the energy in eV on its own scale and ε₂ along xx, yy and zz, cut of the off-diagonal columns, which aren't used:

```
   5370.623425177390      0.200642003667      0.232875519477      0.294833192529
   5370.649622450293      0.196701676632      0.223834056581      0.321207407679
   5370.675819723196      0.198823734832      0.242989349000      0.322850858339
   5370.702016996099      0.218118320812      0.270388501748      0.299802167874
   5370.728214269001      0.251868224187      0.300539392374      0.281959748321
   5370.754411541904      0.278960215893      0.331037568364      0.279436849212
   5370.780608814806      0.281748421484      0.340299926362      0.274879815092
   5370.806806087709      0.257540906161      0.321195966712      0.255951802442
   5370.833003360612      0.222757218430      0.295586441654      0.232374901653
   5370.859200633514      0.200449890164      0.277046716953      0.219181536165
   5370.885397906417      0.198102281103      0.261554728057      0.219716591408
   5370.911595179319      0.209511004662      0.246584707102      0.230743341802
   5370.937792452222      0.227349690734      0.232346764127      0.250949720981
```

In the strongest row the mean of xx, yy and zz is 0.299, so before any further broadening σ = 5370.8 eV × (0.299/1e+06) × 1496 Å³/(ħc = 1973.3 eV Å) = 0.122 Mb, as 1 Å² is 100 Mb. The table's scale differs from the bands' by a constant, and on theirs that row is at 11.46 eV.

With the PAW file's arbitrary constant, the hole changes the energy by (-955.513) − (-805.138) = -150.375 eV, and the lowest empty level is at 2.757 eV. So on the scale with that constant, which isn't the photon's energy, the transitions begin at -147.618 eV. This site stands for V9, V10.

A hole in V11's 1s shell, on a 3×2×2 mesh, with a net moment of 36 μB before it. The atom's own moment goes from 2.48 to 3.42 μB. The net moment is held, since making a hole flips no spin. The hole pulls an empty level down to the valence top or below it, and the gap, which is negative if an empty level of one spin lies under a filled one of the other, goes from 1.98 to 0.04 eV. Electrons flow into that level, and the charge may spread. The settings with the hole are below, and then the last cycles without it and with it.

```
ENCUT = 450
LREAL = Auto
NBANDS = 265
ISMEAR = 0
SIGMA = 0.1
ISPIN = 2
LDAU = True
LDAUL = -1 -1 2 2 -1 -1
LDAUU = 0.0 0.0 1.0 1.0 0.0 0.0
METAGGA = R2SCAN
ICORELEVEL = 2
CLNT = 3
CLN = 1
CLL = 0
CLZ = 1
NELECT = 476.0
NUPDOWN = 36

       N       E                     dE             d eps       ncg     rms          rms(c)
DAV:  25    -0.805137977660E+03   -0.83640E-04   -0.74058E-04  6500   0.832E-02    0.122E-02
DAV:  26    -0.805138021754E+03   -0.44094E-04   -0.40352E-04  6400   0.830E-02
   1 F= -.80513802E+03 E0= -.80513802E+03  d E =-.336511E-12  mag=    35.9996
the core state eigenenergies are
  41-  1s  -5402.4069  2s   -607.5373  2p   -508.7712

       N       E                     dE             d eps       ncg     rms          rms(c)
DAV:  88    -0.955665981937E+03    0.93137E-04   -0.40376E-04  9440   0.979E-02    0.217E-01
DAV:  89    -0.955665957464E+03    0.24473E-04   -0.73783E-05  6060   0.674E-02
   1 F= -.95566596E+03 E0= -.95563111E+03  d E =-.696972E-01  mag=    36.0000
```

The transitions use 1140 bands on a 3×2×2 mesh, and are amplified 1e+06 times. These are VASP's rows round the strongest, with the energy in eV on its own scale and ε₂ along xx, yy and zz, cut of the off-diagonal columns, which aren't used:

```
   5370.376146592435      0.222461268528      0.215179150794      0.245887050782
   5370.402329520733      0.210171498215      0.194002535510      0.256927846070
   5370.428512449032      0.206393865113      0.179673941083      0.231768000286
   5370.454695377330      0.230009027647      0.193943492562      0.201560724068
   5370.480878305628      0.270448450697      0.249632986363      0.208588324649
   5370.507061233926      0.297245188389      0.332169062598      0.245317433901
   5370.533244162224      0.298131302613      0.389537029117      0.270133833236
   5370.559427090522      0.280337098471      0.381686187444      0.262396742103
   5370.585610018820      0.251147833777      0.333184367054      0.243517619527
   5370.611792947119      0.219663829969      0.296424961141      0.238923038590
   5370.637975875417      0.206939881256      0.297505267213      0.240522186148
   5370.664158803716      0.230232863928      0.326291142991      0.239098321574
   5370.690341732014      0.262889223583      0.342425390927      0.237610275279
```

In the strongest row the mean of xx, yy and zz is 0.319, so before any further broadening σ = 5370.5 eV × (0.319/1e+06) × 1496 Å³/(ħc = 1973.3 eV Å) = 0.13 Mb, as 1 Å² is 100 Mb. The table's scale differs from the bands' by a constant, and on theirs that row is at 11.21 eV.

With the PAW file's arbitrary constant, the hole changes the energy by (-955.631) − (-805.138) = -150.493 eV, and the lowest empty level is at 2.735 eV. So on the scale with that constant, which isn't the photon's energy, the transitions begin at -147.758 eV. This site stands for V1, V6, V11, V12.

The K edge of Rb1 gave nothing, since the electrons didn't settle.

The K edge of Rb3 gave nothing, since the electrons didn't settle.

### KVCl3, a competing phase

Within 0.02 Å its space group is Pnma, and its cell of 20 atoms has these vectors in Å, which fix x, y and z: a₁ = (0.0000, -3.7746, 0.0000); a₂ = (-8.5941, 0.0000, 0.0000); a₃ = (0.0000, 0.0000, -14.1764). Each atom's number in VASP's tables for this cell (a supercell has its own), its site and its fractional coordinates are:

(This output is printed above, under “Field gradients and hyperfine fields at the nuclei of KRbTlV3Cl9, polymorph F1”.)

(This table is printed above, under “Field gradients and hyperfine fields at the nuclei of KRbTlV3Cl9, polymorph F1”.)

Its holes are made in a supercell of 60 atoms, in which a hole's images lie at least 9.4 Å away. The electron leaves the cell, whose charge a uniform background cancels.

With this electronic permittivity, from r²SCAN for independent particles, the images' energy is 0.529 eV.

(This output is printed above, under “Core-level photoemission of KRbTlV3Cl9, polymorph F1”.)

A hole in Cl1's 1s shell, on a 2×2×2 mesh, with a net moment of 36 μB before it. The net moment is held, since making a hole flips no spin. The settings with the hole are below, and then the last cycles without it and with it.

```
ENCUT = 450
LREAL = Auto
NBANDS = 273
ISMEAR = 0
SIGMA = 0.03
ISPIN = 2
LDAU = True
LDAUL = -1 -1 -1 2
LDAUU = 0.0 0.0 0.0 1.0
METAGGA = R2SCAN
ICORELEVEL = 2
CLNT = 1
CLN = 1
CLL = 0
CLZ = 1
NELECT = 492.0
NUPDOWN = 36

       N       E                     dE             d eps       ncg     rms          rms(c)
DAV:  20    -0.592894369412E+03   -0.66281E-04   -0.24087E-04  7845   0.721E-02    0.248E-02
DAV:  21    -0.592894365304E+03    0.41077E-05   -0.93884E-05  6990   0.766E-02
   1 F= -.59289437E+03 E0= -.59289437E+03  d E =-.274151E-49  mag=    35.9995
the core state eigenenergies are
   1-  1s  -2776.6887  2s   -254.7399  2p   -193.6277

       N       E                     dE             d eps       ncg     rms          rms(c)
DAV:  16    -0.566822313906E+03   -0.86825E-04   -0.19453E-03 13485   0.138E-01    0.128E-01
DAV:  17    -0.566822270637E+03    0.43269E-04   -0.86502E-05  6825   0.640E-02
   1 F= -.56682227E+03 E0= -.56682227E+03  d E =-.275414E-17  mag=    36.0000
```

The transitions use 1080 bands on a 3×3×2 mesh, and are amplified 300000 times. These are VASP's rows round the strongest, with the energy in eV on its own scale and ε₂ along xx, yy and zz, cut of the off-diagonal columns, which aren't used:

```
   2755.404287373515      0.463350004607      0.992679348401      0.128581962008
   2755.430880613652      0.243888076742      1.236289729512      0.081295627719
   2755.457473853788      0.115532762483      1.150341010351      0.050290781130
   2755.484067093924      0.079755430525      0.794767199934      0.080809827000
   2755.510660334061      0.194788230502      0.385223884096      0.286596474100
   2755.537253574197      0.459769047738      0.122081058557      0.691788788227
   2755.563846814333      0.640827882187      0.026764611211      0.960697627838
   2755.590440054470      0.509659489395      0.006158608609      0.760198780080
   2755.617033294606      0.230846863641      0.001884000333      0.342571371366
   2755.643626534742      0.059539710714      0.000461476361      0.087909232652
   2755.670219774879      0.008744356274      0.000068451982      0.012846170123
   2755.696813015015      0.000740153807      0.000006553016      0.001074257196
   2755.723406255151      0.000140673532      0.000014955325      0.000113554986
```

In the strongest row the mean of xx, yy and zz is 0.543, so before any further broadening σ = 2755.6 eV × (0.543/300000) × 1380 Å³/(ħc = 1973.3 eV Å) = 0.349 Mb, as 1 Å² is 100 Mb. The table's scale differs from the bands' by a constant, and on theirs that row is at 4.35 eV.

With the PAW file's arbitrary constant, the hole changes the energy by (-566.822) − (-592.894) = 26.072 eV, and the lowest empty level is at 4.118 eV. So on the scale with that constant, which isn't the photon's energy, the transitions begin at 30.190 eV. This site stands for Cl1.

A hole in Cl2's 1s shell, on a 2×2×2 mesh, with a net moment of 36 μB before it. The net moment is held, since making a hole flips no spin. The settings with the hole are below, and then the last cycles without it and with it.

```
ENCUT = 450
LREAL = Auto
NBANDS = 273
ISMEAR = 0
SIGMA = 0.03
ISPIN = 2
LDAU = True
LDAUL = -1 -1 -1 2
LDAUU = 0.0 0.0 0.0 1.0
METAGGA = R2SCAN
ICORELEVEL = 2
CLNT = 1
CLN = 1
CLL = 0
CLZ = 1
NELECT = 492.0
NUPDOWN = 36

       N       E                     dE             d eps       ncg     rms          rms(c)
DAV:  20    -0.592895155062E+03   -0.66008E-04   -0.23286E-04  7935   0.704E-02    0.246E-02
DAV:  21    -0.592895152031E+03    0.30313E-05   -0.11855E-04  7350   0.762E-02
   1 F= -.59289515E+03 E0= -.59289515E+03  d E =-.213252E-11  mag=    35.9995
the core state eigenenergies are
   1-  1s  -2776.2359  2s   -254.2926  2p   -193.1798

       N       E                     dE             d eps       ncg     rms          rms(c)
DAV:  18    -0.567189971816E+03    0.14038E-03   -0.10721E-03 13215   0.130E-01    0.685E-02
DAV:  19    -0.567190000046E+03   -0.28230E-04   -0.47232E-04 10920   0.772E-02
   1 F= -.56719000E+03 E0= -.56719000E+03  d E =-.328130E-12  mag=    36.0000
```

The transitions use 1080 bands on a 3×3×2 mesh, and are amplified 300000 times. These are VASP's rows round the strongest, with the energy in eV on its own scale and ε₂ along xx, yy and zz, cut of the off-diagonal columns, which aren't used:

```
   2755.180129932733      0.012570008772      0.005819897253      0.004679271351
   2755.206729689091      0.071760642319      0.037437295674      0.026578139263
   2755.233329445449      0.246031771911      0.143924386982      0.090553443049
   2755.259929201808      0.511902955566      0.346391810991      0.187053490372
   2755.286528958166      0.665129731077      0.586784692829      0.241233277333
   2755.313128714524      0.586781201415      0.843135360126      0.211554030770
   2755.339728470882      0.410867686422      1.107013589591      0.147820540359
   2755.366328227241      0.246192376646      1.209880407878      0.088574608879
   2755.392927983599      0.110686269179      1.010622233984      0.039754915493
   2755.419527739957      0.032180610207      0.601045128466      0.011514279606
   2755.446127496316      0.005728204700      0.233747245441      0.002038902574
   2755.472727252674      0.000634872009      0.055508318994      0.000224577258
   2755.499327009032      0.000046640359      0.007745690062      0.000016391404
```

In the strongest row the mean of xx, yy and zz is 0.555, so before any further broadening σ = 2755.3 eV × (0.555/300000) × 1380 Å³/(ħc = 1973.3 eV Å) = 0.357 Mb, as 1 Å² is 100 Mb. The table's scale differs from the bands' by a constant, and on theirs that row is at 4.12 eV.

With the PAW file's arbitrary constant, the hole changes the energy by (-567.190) − (-592.895) = 25.705 eV, and the lowest empty level is at 4.047 eV. So on the scale with that constant, which isn't the photon's energy, the transitions begin at 29.752 eV. This site stands for Cl2, Cl3.

A hole in K1's 1s shell, on a 2×2×2 mesh, with a net moment of 36 μB before it. The net moment is held, since making a hole flips no spin. The settings with the hole are below, and then the last cycles without it and with it.

```
ENCUT = 450
LREAL = Auto
NBANDS = 274
ISMEAR = 0
SIGMA = 0.03
ISPIN = 2
LDAU = True
LDAUL = -1 -1 -1 2
LDAUU = 0.0 0.0 0.0 1.0
NELECT = 494.0
METAGGA = R2SCAN
ICORELEVEL = 2
CLNT = 2
CLN = 1
CLL = 0
CLZ = 1
NUPDOWN = 36

       N       E                     dE             d eps       ncg     rms          rms(c)
DAV:  20    -0.595413111232E+03   -0.11318E-03   -0.15995E-03 10425   0.126E-01    0.299E-02
DAV:  21    -0.595413162083E+03   -0.50851E-04   -0.53724E-04  7620   0.984E-02
   1 F= -.59541316E+03 E0= -.59541316E+03  d E =-.111590E-42  mag=    35.9995
the core state eigenenergies are
  37-  1s  -3552.5690  2s   -357.0813  2p   -284.0344

       N       E                     dE             d eps       ncg     rms          rms(c)
DAV:  24    -0.613399991424E+03   -0.71910E-04   -0.36910E-04  8160   0.100E-01    0.125E-01
DAV:  25    -0.613400005830E+03   -0.14406E-04   -0.56380E-04 10170   0.119E-01
   1 F= -.61340001E+03 E0= -.61340001E+03  d E =-.867801E-15  mag=    36.0000
```

The transitions use 1080 bands on a 3×3×2 mesh, and are amplified 500000 times. These are VASP's rows round the strongest, with the energy in eV on its own scale and ε₂ along xx, yy and zz, cut of the off-diagonal columns, which aren't used:

```
   3531.513770645731      0.001819574264      0.083066675829      0.051731202172
   3531.540010617312      0.003110780639      0.186663590164      0.044876544257
   3531.566250588894      0.010158185961      0.383514054532      0.039768944296
   3531.592490560475      0.025648096517      0.653994016792      0.040641026698
   3531.618730532057      0.042028587362      1.061893000739      0.039200522789
   3531.644970503638      0.045622216866      1.487237772212      0.031162895347
   3531.671210475220      0.042624176179      1.555665444106      0.020277357818
   3531.697450446802      0.051568729455      1.184017283341      0.011690472231
   3531.723690418383      0.064013760796      0.715190532375      0.007917496357
   3531.749930389965      0.059972307992      0.425099544574      0.011530687257
   3531.776170361547      0.053389609631      0.286541706017      0.030170779788
   3531.802410333128      0.067779485089      0.196202555825      0.074176638903
   3531.828650304710      0.092959504739      0.189291831600      0.134269949862
```

In the strongest row the mean of xx, yy and zz is 0.54, so before any further broadening σ = 3531.7 eV × (0.54/500000) × 1380 Å³/(ħc = 1973.3 eV Å) = 0.266 Mb, as 1 Å² is 100 Mb. The table's scale differs from the bands' by a constant, and on theirs that row is at 7.46 eV.

With the PAW file's arbitrary constant, the hole changes the energy by (-613.400) − (-595.413) = -17.987 eV, and the lowest empty level is at 4.816 eV. So on the scale with that constant, which isn't the photon's energy, the transitions begin at -13.171 eV. This site stands for K1.

A hole in V1's 1s shell, on a 2×2×2 mesh, with a net moment of 36 μB before it. The atom's own moment goes from 2.47 to 3.37 μB. The net moment is held, since making a hole flips no spin. The hole pulls an empty level down to the valence top or below it, and the gap, which is negative if an empty level of one spin lies under a filled one of the other, goes from 2.99 to 0.84 eV. Electrons flow into that level, and the charge may spread. The settings with the hole are below, and then the last cycles without it and with it.

```
ENCUT = 450
LREAL = Auto
NBANDS = 273
ISMEAR = 0
SIGMA = 0.1
ISPIN = 2
LDAU = True
LDAUL = -1 -1 2 2
LDAUU = 0.0 0.0 1.0 1.0
METAGGA = R2SCAN
ICORELEVEL = 2
CLNT = 3
CLN = 1
CLL = 0
CLZ = 1
NELECT = 492.0
NUPDOWN = 36

       N       E                     dE             d eps       ncg     rms          rms(c)
DAV:  20    -0.592896205073E+03   -0.65253E-04   -0.24193E-04  8130   0.720E-02    0.256E-02
DAV:  21    -0.592896200243E+03    0.48300E-05   -0.10929E-04  7170   0.744E-02
   1 F= -.59289620E+03 E0= -.59289620E+03  d E =-.165429E-14  mag=    35.9994
the core state eigenenergies are
  49-  1s  -5402.6404  2s   -607.7578  2p   -508.9929

       N       E                     dE             d eps       ncg     rms          rms(c)
DAV:  21    -0.742947916573E+03   -0.23096E-03   -0.76728E-04 11880   0.155E-01    0.118E-01
DAV:  22    -0.742947917315E+03   -0.74238E-06   -0.15213E-04  7680   0.972E-02
   1 F= -.74294792E+03 E0= -.74289961E+03  d E =-.966058E-01  mag=    36.0000
```

The transitions use 1080 bands on a 3×3×2 mesh, and are amplified 1e+06 times. These are VASP's rows round the strongest, with the energy in eV on its own scale and ε₂ along xx, yy and zz, cut of the off-diagonal columns, which aren't used:

```
   5370.721862176157      0.288048921532      0.291274626053      0.269540752554
   5370.748054130536      0.261704490998      0.276154308641      0.268351464651
   5370.774246084915      0.271357386295      0.259609464854      0.267008501396
   5370.800438039294      0.314056626066      0.242074267191      0.294125690896
   5370.826629993673      0.378124276893      0.239809644962      0.370063135420
   5370.852821948052      0.422423166710      0.267375154542      0.448668937062
   5370.879013902431      0.405828509598      0.303754135914      0.467889995485
   5370.905205856810      0.347934086852      0.321471425617      0.426089962710
   5370.931397811190      0.292258254198      0.317734287456      0.364465247139
   5370.957589765570      0.249777892006      0.301993391216      0.331046350924
   5370.983781719949      0.210112776316      0.292556220369      0.325158425510
   5371.009973674328      0.179336765270      0.308781057429      0.304955630965
   5371.036165628707      0.169162544701      0.337297254484      0.261798838464
```

In the strongest row the mean of xx, yy and zz is 0.392, so before any further broadening σ = 5370.9 eV × (0.392/1e+06) × 1380 Å³/(ħc = 1973.3 eV Å) = 0.147 Mb, as 1 Å² is 100 Mb. The table's scale differs from the bands' by a constant, and on theirs that row is at 11.56 eV.

With the PAW file's arbitrary constant, the hole changes the energy by (-742.900) − (-592.896) = -150.003 eV, and the lowest empty level is at 2.951 eV. So on the scale with that constant, which isn't the photon's energy, the transitions begin at -147.052 eV. This site stands for V1.

### RbVCl3, a competing phase

Within 0.02 Å its space group is C2/m, and its cell of 10 atoms has these vectors in Å, which fix x, y and z: a₁ = (0.3559, 0.0000, -6.1072); a₂ = (0.0000, -6.9443, 0.0000); a₃ = (-6.0162, 3.4721, 0.0318). Each atom's number in VASP's tables for this cell (a supercell has its own), its site and its fractional coordinates are:

(This output is printed above, under “Field gradients and hyperfine fields at the nuclei of KRbTlV3Cl9, polymorph F1”.)

(This table is printed above, under “Field gradients and hyperfine fields at the nuclei of KRbTlV3Cl9, polymorph F1”.)

Its holes are made in a supercell of 50 atoms, in which a hole's images lie at least 9.5 Å away. The electron leaves the cell, whose charge a uniform background cancels.

With this electronic permittivity, from r²SCAN for independent particles, the images' energy is 0.586 eV.

(This output is printed above, under “Core-level photoemission of KRbTlV3Cl9, polymorph F1”.)

A hole in Cl1's 1s shell, on a 3×2×2 mesh, with a net moment of 30 μB before it. The net moment is held, since making a hole flips no spin. The settings with the hole are below, and then the last cycles without it and with it.

```
ENCUT = 450
LREAL = Auto
NBANDS = 228
ISMEAR = 0
SIGMA = 0.03
ISPIN = 2
LDAU = True
LDAUL = -1 -1 2 -1
LDAUU = 0.0 0.0 1.0 0.0
METAGGA = R2SCAN
ICORELEVEL = 2
CLNT = 1
CLN = 1
CLL = 0
CLZ = 1
NELECT = 410.0
NUPDOWN = 30

       N       E                     dE             d eps       ncg     rms          rms(c)
DAV:  23    -0.574216609350E+03   -0.56445E-04   -0.69868E-04  5660   0.805E-02    0.196E-02
DAV:  24    -0.574216657573E+03   -0.48222E-04   -0.26576E-04  5700   0.872E-02
   1 F= -.57421666E+03 E0= -.57421666E+03  d E =-.306999E-14  mag=    30.0006
the core state eigenenergies are
   1-  1s  -2776.6489  2s   -254.6997  2p   -193.5875

       N       E                     dE             d eps       ncg     rms          rms(c)
DAV:  15    -0.548177414254E+03   -0.10163E-03   -0.71650E-04  9930   0.126E-01    0.780E-02
DAV:  16    -0.548177423334E+03   -0.90800E-05   -0.62173E-05  5180   0.840E-02
   1 F= -.54817742E+03 E0= -.54817742E+03  d E =-.403431E-15  mag=    30.0000
```

The transitions use 960 bands on a 3×3×3 mesh, and are amplified 300000 times. These are VASP's rows round the strongest, with the energy in eV on its own scale and ε₂ along xx, yy and zz, cut of the off-diagonal columns, which aren't used:

```
   2754.981377159279      0.002932221346      0.004753183308      0.094371440788
   2755.007970645589      0.011879144088      0.018546557735      0.382412186670
   2755.034564131900      0.029751832988      0.046901534996      0.913475100473
   2755.061157618210      0.056422159547      0.109079939691      1.286580933453
   2755.087751104521      0.124005679263      0.328744271288      1.072589910974
   2755.114344590831      0.291427754290      0.874740057663      0.547895660442
   2755.140938077142      0.481643768303      1.478382711184      0.204032028246
   2755.167531563452      0.490463144515      1.505052790817      0.081049452653
   2755.194125049763      0.325612635283      0.993787043292      0.034525779624
   2755.220718536073      0.169949661625      0.516429343859      0.011688487786
   2755.247312022384      0.080437174412      0.244847018497      0.003308364262
   2755.273905508694      0.030249935743      0.092495623545      0.000912526466
   2755.300498995004      0.007466970721      0.022909301267      0.000205684380
```

In the strongest row the mean of xx, yy and zz is 0.721, so before any further broadening σ = 2755.1 eV × (0.721/300000) × 1275 Å³/(ħc = 1973.3 eV Å) = 0.428 Mb, as 1 Å² is 100 Mb. The table's scale differs from the bands' by a constant, and on theirs that row is at 3.92 eV.

With the PAW file's arbitrary constant, the hole changes the energy by (-548.177) − (-574.217) = 26.039 eV, and the lowest empty level is at 3.832 eV. So on the scale with that constant, which isn't the photon's energy, the transitions begin at 29.871 eV. This site stands for Cl1, Cl2.

A hole in V1's 1s shell, on a 3×2×2 mesh, with a net moment of 30 μB before it. The atom's own moment goes from 2.49 to 3.40 μB. The net moment is held, since making a hole flips no spin. The hole pulls an empty level down to the valence top or below it, and the gap, which is negative if an empty level of one spin lies under a filled one of the other, goes from 1.92 to 0.07 eV. Electrons flow into that level, and the charge may spread. The settings with the hole are below, and then the last cycles without it and with it.

```
ENCUT = 450
LREAL = Auto
NBANDS = 228
ISMEAR = 0
SIGMA = 0.1
ISPIN = 2
LDAU = True
LDAUL = -1 2 2 -1
LDAUU = 0.0 1.0 1.0 0.0
METAGGA = R2SCAN
ICORELEVEL = 2
CLNT = 2
CLN = 1
CLL = 0
CLZ = 1
NELECT = 410.0
NUPDOWN = 30

       N       E                     dE             d eps       ncg     rms          rms(c)
DAV:  23    -0.574218068575E+03   -0.51407E-04   -0.68021E-04  5590   0.766E-02    0.224E-02
DAV:  24    -0.574218109411E+03   -0.40836E-04   -0.24334E-04  5560   0.810E-02
   1 F= -.57421811E+03 E0= -.57421811E+03  d E =-.383488E-15  mag=    30.0007
the core state eigenenergies are
  31-  1s  -5402.9344  2s   -608.0633  2p   -509.2972

       N       E                     dE             d eps       ncg     rms          rms(c)
DAV:  64    -0.724146992928E+03   -0.24106E-03   -0.24500E-04  6210   0.973E-02    0.526E-01
DAV:  65    -0.724147005907E+03   -0.12979E-04   -0.28387E-04  5920   0.854E-02
   1 F= -.72414701E+03 E0= -.72409946E+03  d E =-.950962E-01  mag=    30.0000
```

The transitions use 960 bands on a 3×3×3 mesh, and are amplified 1e+06 times. These are VASP's rows round the strongest, with the energy in eV on its own scale and ε₂ along xx, yy and zz, cut of the off-diagonal columns, which aren't used:

```
   5370.373027141428      0.391737169489      0.379655270424      0.159712466348
   5370.399232499337      0.379672570461      0.401567675577      0.154783807965
   5370.425437857246      0.366289836757      0.402823816447      0.171530199366
   5370.451643215154      0.358343514844      0.383660644838      0.216273780994
   5370.477848573063      0.373209544104      0.368261687022      0.276208374993
   5370.504053930971      0.389173757482      0.378800264815      0.335937668887
   5370.530259288880      0.399450953948      0.376589832361      0.368263912923
   5370.556464646788      0.410392192012      0.328449716896      0.357105475620
   5370.582670004697      0.403305327767      0.280260487055      0.327462792325
   5370.608875362605      0.385675134957      0.270741885078      0.316983677708
   5370.635080720514      0.389640192173      0.279826515276      0.328814406140
   5370.661286078423      0.412600355380      0.293727257541      0.331701054072
   5370.687491436332      0.428698424760      0.319030170252      0.310217473803
```

In the strongest row the mean of xx, yy and zz is 0.381, so before any further broadening σ = 5370.5 eV × (0.381/1e+06) × 1275 Å³/(ħc = 1973.3 eV Å) = 0.132 Mb, as 1 Å² is 100 Mb. The table's scale differs from the bands' by a constant, and on theirs that row is at 11.21 eV.

With the PAW file's arbitrary constant, the hole changes the energy by (-724.099) − (-574.218) = -149.881 eV, and the lowest empty level is at 2.237 eV. So on the scale with that constant, which isn't the photon's energy, the transitions begin at -147.645 eV. This site stands for V1.

A hole in V2's 1s shell, on a 3×2×2 mesh, with a net moment of 30 μB before it. The atom's own moment goes from 2.49 to 3.45 μB. The net moment is held, since making a hole flips no spin. The hole pulls an empty level down to the valence top or below it, and the gap, which is negative if an empty level of one spin lies under a filled one of the other, goes from 1.92 to 0.06 eV. Electrons flow into that level, and the charge may spread. The settings with the hole are below, and then the last cycles without it and with it.

```
ENCUT = 450
LREAL = Auto
NBANDS = 228
ISMEAR = 0
SIGMA = 0.1
ISPIN = 2
LDAU = True
LDAUL = -1 2 2 -1
LDAUU = 0.0 1.0 1.0 0.0
METAGGA = R2SCAN
ICORELEVEL = 2
CLNT = 2
CLN = 1
CLL = 0
CLZ = 1
NELECT = 410.0
NUPDOWN = 30

       N       E                     dE             d eps       ncg     rms          rms(c)
DAV:  22    -0.574218723954E+03   -0.99721E-04   -0.83761E-04  5600   0.955E-02    0.201E-02
DAV:  23    -0.574218769299E+03   -0.45345E-04   -0.46165E-04  5390   0.658E-02
   1 F= -.57421877E+03 E0= -.57421877E+03  d E =-.418966E-16  mag=    30.0003
the core state eigenenergies are
  31-  1s  -5402.9339  2s   -608.0625  2p   -509.2965

       N       E                     dE             d eps       ncg     rms          rms(c)
DAV:  23    -0.724279823987E+03   -0.27955E-03   -0.12829E-03 11380   0.210E-01    0.927E-02
DAV:  24    -0.724279774399E+03    0.49588E-04   -0.17517E-04  6740   0.130E-01
   1 F= -.72427977E+03 E0= -.72425060E+03  d E =-.583408E-01  mag=    30.0000
```

The transitions use 960 bands on a 3×3×3 mesh, and are amplified 1e+06 times. These are VASP's rows round the strongest, with the energy in eV on its own scale and ε₂ along xx, yy and zz, cut of the off-diagonal columns, which aren't used:

```
   5370.358356193131      0.385764467313      0.353364411982      0.167101730518
   5370.384534510576      0.371227381152      0.375230189392      0.174668068723
   5370.410712828019      0.338260933452      0.402812112450      0.188912635106
   5370.436891145464      0.319048504122      0.418682826751      0.215730318106
   5370.463069462908      0.329514748634      0.436216801575      0.257520394231
   5370.489247780352      0.363758401522      0.468926283519      0.311616580124
   5370.515426097796      0.402306958019      0.487088208849      0.351634365712
   5370.541604415241      0.412842545318      0.446841914311      0.345166904650
   5370.567782732684      0.388699602128      0.376349906850      0.308861408578
   5370.593961050129      0.352901948591      0.338285177357      0.281500640531
   5370.620139367573      0.324140978171      0.326895281277      0.268347990165
   5370.646317685017      0.313027867755      0.317157417288      0.264910700387
   5370.672496002461      0.323403638033      0.330606660350      0.279611144017
```

In the strongest row the mean of xx, yy and zz is 0.414, so before any further broadening σ = 5370.5 eV × (0.414/1e+06) × 1275 Å³/(ħc = 1973.3 eV Å) = 0.144 Mb, as 1 Å² is 100 Mb. The table's scale differs from the bands' by a constant, and on theirs that row is at 11.19 eV.

With the PAW file's arbitrary constant, the hole changes the energy by (-724.251) − (-574.219) = -150.032 eV, and the lowest empty level is at 2.207 eV. So on the scale with that constant, which isn't the photon's energy, the transitions begin at -147.825 eV. This site stands for V2.

A hole in Rb1's 1s shell, on a 3×2×2 mesh, with a net moment of 30 μB before it. The net moment is held, since making a hole flips no spin. The settings with the hole are below, and then the last cycles without it and with it.

```
ENCUT = 450
LREAL = Auto
NBANDS = 229
ISMEAR = 0
SIGMA = 0.03
ISPIN = 2
LDAU = True
LDAUL = -1 2 -1 -1
LDAUU = 0.0 1.0 0.0 0.0
NELECT = 412.0
METAGGA = R2SCAN
ICORELEVEL = 2
CLNT = 3
CLN = 1
CLL = 0
CLZ = 1
NUPDOWN = 30

       N       E                     dE             d eps       ncg     rms          rms(c)
DAV:   4    -0.576492661115E+03   -0.12683E-05   -0.13208E-05  4880   0.353E-02    0.133E-02
DAV:   5    -0.576492662039E+03   -0.92497E-06   -0.98631E-06  4880   0.345E-02
   1 F= -.57649266E+03 E0= -.57649266E+03  d E =-.159549E-59  mag=    30.0000
the core state eigenenergies are
  41-  1s -15107.6144  2s  -2029.6779  2p  -1803.3678  3s   -303.5330  3p   -229.6676
       3d   -107.0881

       N       E                     dE             d eps       ncg     rms          rms(c)
DAV:  26    -0.306195344702E+03   -0.90527E-04   -0.16079E-03 10380   0.198E-01    0.169E+00
DAV:  27    -0.306195387308E+03   -0.42607E-04   -0.47794E-04  6770   0.109E-01
   1 F= -.30619539E+03 E0= -.30619539E+03  d E =-.420924E-15  mag=    30.0000
```

The transitions use 960 bands on a 3×3×3 mesh, and are amplified 9e+06 times. These are VASP's rows round the strongest, with the energy in eV on its own scale and ε₂ along xx, yy and zz, cut of the off-diagonal columns, which aren't used:

```
  15040.814839464929      0.385562141276      0.332353859852      0.313751038739
  15040.840112253434      0.473443817400      0.445562011532      0.369371270729
  15040.865385041940      0.540920226656      0.517272950687      0.415443849384
  15040.890657830447      0.580461274030      0.541863766592      0.454710122076
  15040.915930618952      0.660750851318      0.596726096199      0.486074859585
  15040.941203407458      0.779971515495      0.680560347557      0.519134681225
  15040.966476195963      0.800477145583      0.687221907702      0.565330846008
  15040.991748984468      0.658858963186      0.584251189091      0.585822462749
  15041.017021772974      0.461926985782      0.468858376444      0.531923162252
  15041.042294561479      0.331920090904      0.421928194621      0.433265426619
  15041.067567349985      0.297560402563      0.442600457583      0.356497395923
  15041.092840138490      0.334276845046      0.493312718381      0.319840068099
  15041.118112926995      0.403564090738      0.540087317165      0.296716928503
```

In the strongest row the mean of xx, yy and zz is 0.684, so before any further broadening σ = 15041.0 eV × (0.684/9e+06) × 1275 Å³/(ħc = 1973.3 eV Å) = 0.0739 Mb, as 1 Å² is 100 Mb. The table's scale differs from the bands' by a constant, and on theirs that row is at 7.68 eV.

With the PAW file's arbitrary constant, the hole changes the energy by (-306.195) − (-576.493) = 270.297 eV, and the lowest empty level is at 4.508 eV. So on the scale with that constant, which isn't the photon's energy, the transitions begin at 274.805 eV. This site stands for Rb1.

### TlVCl3, a competing phase

Within 0.02 Å its space group is Pnma, and its cell of 20 atoms has these vectors in Å, which fix x, y and z: a₁ = (0.0000, -3.7383, 0.0000); a₂ = (-8.7298, 0.0000, 0.0000); a₃ = (0.0000, 0.0000, -14.6116). Each atom's number in VASP's tables for this cell (a supercell has its own), its site and its fractional coordinates are:

(This output is printed above, under “Field gradients and hyperfine fields at the nuclei of KRbTlV3Cl9, polymorph F1”.)

(This table is printed above, under “Field gradients and hyperfine fields at the nuclei of KRbTlV3Cl9, polymorph F1”.)

Its holes are made in a supercell of 60 atoms, in which a hole's images lie at least 9.5 Å away. The electron leaves the cell, whose charge a uniform background cancels.

With this electronic permittivity, from r²SCAN for independent particles, the images' energy is 0.409 eV.

(This output is printed above, under “Core-level photoemission of KRbTlV3Cl9, polymorph F1”.)

A hole in Cl2's 1s shell, on a 3×2×2 mesh, with a net moment of 36 μB before it. The net moment is held, since making a hole flips no spin. The settings with the hole are below, and then the last cycles without it and with it.

```
ENCUT = 450
LREAL = Auto
NBANDS = 249
ISMEAR = 0
SIGMA = 0.03
ISPIN = 2
LDAU = True
LDAUL = -1 -1 2 -1
LDAUU = 0.0 0.0 1.0 0.0
METAGGA = R2SCAN
ICORELEVEL = 2
CLNT = 1
CLN = 1
CLL = 0
CLZ = 1
NELECT = 444.0
NUPDOWN = 36

       N       E                     dE             d eps       ncg     rms          rms(c)
DAV:  24    -0.113543952694E+04   -0.70466E-04   -0.70810E-04  6740   0.873E-02    0.162E-02
DAV:  25    -0.113543956474E+04   -0.37795E-04   -0.32732E-04  6620   0.784E-02
   1 F= -.11354396E+04 E0= -.11354396E+04  d E =-.955367E-13  mag=    36.0009
the core state eigenenergies are
   1-  1s  -2775.0235  2s   -253.0698  2p   -191.9580

       N       E                     dE             d eps       ncg     rms          rms(c)
DAV:  18    -0.111121170086E+04    0.14079E-03   -0.22378E-03 13070   0.201E-01    0.775E-02
DAV:  19    -0.111121171632E+04   -0.15462E-04   -0.13260E-04  6140   0.105E-01
   1 F= -.11112117E+04 E0= -.11112117E+04  d E =-.284039E-58  mag=    36.0000
```

The transitions use 1080 bands on a 3×3×2 mesh, and are amplified 300000 times. These are VASP's rows round the strongest, with the energy in eV on its own scale and ε₂ along xx, yy and zz, cut of the off-diagonal columns, which aren't used:

```
   2756.603459703941      0.179071084225      0.044785208875      0.030329811883
   2756.629972744913      0.263056628819      0.108434463908      0.042690155873
   2756.656485785884      0.285738133177      0.258355437140      0.064320314027
   2756.682998826856      0.243196831473      0.508052912884      0.079318353901
   2756.709511867828      0.195123468909      0.768515317594      0.092856635396
   2756.736024908800      0.203989151225      0.896450153066      0.128637001470
   2756.762537949772      0.229807315956      0.884216426787      0.173192672403
   2756.789050990744      0.188448775694      0.820397694755      0.171708116650
   2756.815564031715      0.101273548940      0.643398904438      0.117880579936
   2756.842077072688      0.051984055316      0.347584738328      0.078995477663
   2756.868590113659      0.061154019286      0.117436528511      0.098053036199
   2756.895103154631      0.080791400888      0.027077010695      0.127544543854
   2756.921616195603      0.066613753202      0.007172439989      0.104982081516
```

In the strongest row the mean of xx, yy and zz is 0.429, so before any further broadening σ = 2756.8 eV × (0.429/300000) × 1431 Å³/(ħc = 1973.3 eV Å) = 0.286 Mb, as 1 Å² is 100 Mb. The table's scale differs from the bands' by a constant, and on theirs that row is at 5.55 eV.

With the PAW file's arbitrary constant, the hole changes the energy by (-1111.212) − (-1135.440) = 24.228 eV, and the lowest empty level is at 5.203 eV. So on the scale with that constant, which isn't the photon's energy, the transitions begin at 29.431 eV. This site stands for Cl1, Cl2.

A hole in Cl3's 1s shell, on a 3×2×2 mesh, with a net moment of 36 μB before it. The net moment is held, since making a hole flips no spin. The settings with the hole are below, and then the last cycles without it and with it.

```
ENCUT = 450
LREAL = Auto
NBANDS = 249
ISMEAR = 0
SIGMA = 0.03
ISPIN = 2
LDAU = True
LDAUL = -1 -1 2 -1
LDAUU = 0.0 0.0 1.0 0.0
METAGGA = R2SCAN
ICORELEVEL = 2
CLNT = 1
CLN = 1
CLL = 0
CLZ = 1
NELECT = 444.0
NUPDOWN = 36

       N       E                     dE             d eps       ncg     rms          rms(c)
DAV:  23    -0.113543928301E+04   -0.86894E-04   -0.74075E-04  6400   0.111E-01    0.196E-02
DAV:  24    -0.113543934223E+04   -0.59227E-04   -0.57979E-04  6500   0.823E-02
   1 F= -.11354393E+04 E0= -.11354393E+04  d E =-.467530E-14  mag=    36.0013
the core state eigenenergies are
   1-  1s  -2775.4514  2s   -253.4932  2p   -192.3818

       N       E                     dE             d eps       ncg     rms          rms(c)
DAV:  20    -0.111069766033E+04   -0.53899E-04   -0.61161E-04 10180   0.937E-02    0.634E-02
DAV:  21    -0.111069766134E+04   -0.10061E-05   -0.37885E-05  5440   0.776E-02
   1 F= -.11106977E+04 E0= -.11106977E+04  d E =-.457534E-12  mag=    36.0000
```

The transitions use 1080 bands on a 3×3×2 mesh, and are amplified 300000 times. These are VASP's rows round the strongest, with the energy in eV on its own scale and ε₂ along xx, yy and zz, cut of the off-diagonal columns, which aren't used:

```
   2757.773396066364      0.099357285880      0.155937349809      0.119464461904
   2757.799896951663      0.126548892363      0.165227804429      0.134614821349
   2757.826397836962      0.182591561951      0.172983344142      0.162549018964
   2757.852898722261      0.272823976259      0.217212790689      0.195271759148
   2757.879399607561      0.409065332747      0.331206159069      0.222685999826
   2757.905900492859      0.600028705159      0.425099414693      0.250742799235
   2757.932401378159      0.767363296658      0.399130736047      0.294272500852
   2757.958902263458      0.802009498899      0.304464106880      0.337181982100
   2757.985403148757      0.697683547982      0.236182943850      0.346405401380
   2758.011904034056      0.521929785778      0.202657396543      0.313596210139
   2758.038404919355      0.358320958157      0.176681560936      0.257250967282
   2758.064905804654      0.269981477279      0.150418645007      0.214498252192
   2758.091406689954      0.231823331453      0.128557292196      0.193353528594
```

In the strongest row the mean of xx, yy and zz is 0.487, so before any further broadening σ = 2757.9 eV × (0.487/300000) × 1431 Å³/(ħc = 1973.3 eV Å) = 0.325 Mb, as 1 Å² is 100 Mb. The table's scale differs from the bands' by a constant, and on theirs that row is at 6.72 eV.

With the PAW file's arbitrary constant, the hole changes the energy by (-1110.698) − (-1135.439) = 24.742 eV, and the lowest empty level is at 5.273 eV. So on the scale with that constant, which isn't the photon's energy, the transitions begin at 30.014 eV. This site stands for Cl3.

A hole in V1's 1s shell, on a 3×2×2 mesh, with a net moment of 36 μB before it. The atom's own moment goes from 2.47 to 3.37 μB. The net moment is held, since making a hole flips no spin. The hole pulls an empty level down to the valence top or below it, and the gap, which is negative if an empty level of one spin lies under a filled one of the other, goes from 1.64 to 0.01 eV. Electrons flow into that level, and the charge may spread. The settings with the hole are below, and then the last cycles without it and with it.

```
ENCUT = 450
LREAL = Auto
NBANDS = 249
ISMEAR = 0
SIGMA = 0.1
ISPIN = 2
LDAU = True
LDAUL = -1 2 2 -1
LDAUU = 0.0 1.0 1.0 0.0
METAGGA = R2SCAN
ICORELEVEL = 2
CLNT = 2
CLN = 1
CLL = 0
CLZ = 1
NELECT = 444.0
NUPDOWN = 36

       N       E                     dE             d eps       ncg     rms          rms(c)
DAV:  24    -0.113544120217E+04   -0.72859E-04   -0.58053E-04  6340   0.810E-02    0.203E-02
DAV:  25    -0.113544125994E+04   -0.57769E-04   -0.53184E-04  7350   0.878E-02
   1 F= -.11354413E+04 E0= -.11354413E+04  d E =-.634187E-20  mag=    36.0013
the core state eigenenergies are
  37-  1s  -5401.3877  2s   -606.5073  2p   -507.7422

       N       E                     dE             d eps       ncg     rms          rms(c)
DAV:  57    -0.128678168694E+04    0.49442E-04   -0.88075E-04 10680   0.124E-01    0.510E-02
DAV:  58    -0.128678173543E+04   -0.48481E-04   -0.15962E-04  7160   0.613E-02
   1 F= -.12867817E+04 E0= -.12867418E+04  d E =-.798189E-01  mag=    36.0000
```

The transitions use 1080 bands on a 3×3×2 mesh, and are amplified 1e+06 times. These are VASP's rows round the strongest, with the energy in eV on its own scale and ε₂ along xx, yy and zz, cut of the off-diagonal columns, which aren't used:

```
   5371.769144546834      0.105667297589      0.176338035200      0.164007075042
   5371.795289030888      0.115011633233      0.195223589365      0.200415605406
   5371.821433514942      0.120545680633      0.207805634488      0.222980211032
   5371.847577998996      0.132980169318      0.229651221535      0.226180543441
   5371.873722483050      0.152056942676      0.320322686318      0.226488142023
   5371.899866967104      0.171687024106      0.473830497472      0.214823386430
   5371.926011451158      0.197068217243      0.552460961571      0.186947481864
   5371.952155935212      0.236561081008      0.469820642136      0.167922043138
   5371.978300419266      0.285094954942      0.337398904404      0.171855385910
   5372.004444903319      0.319553232221      0.284106270144      0.187831278740
   5372.030589387374      0.327723322080      0.302046628882      0.208283918114
   5372.056733871427      0.324563198417      0.312952434107      0.229152434672
   5372.082878355482      0.310293509439      0.289481799172      0.229845534968
```

In the strongest row the mean of xx, yy and zz is 0.312, so before any further broadening σ = 5371.9 eV × (0.312/1e+06) × 1431 Å³/(ħc = 1973.3 eV Å) = 0.122 Mb, as 1 Å² is 100 Mb. The table's scale differs from the bands' by a constant, and on theirs that row is at 12.61 eV.

With the PAW file's arbitrary constant, the hole changes the energy by (-1286.742) − (-1135.441) = -151.301 eV, and the lowest empty level is at 3.436 eV. So on the scale with that constant, which isn't the photon's energy, the transitions begin at -147.865 eV. This site stands for V1.

### The spectra

Each is the mean over directions and sites, broadened by a Gaussian of 0.7 eV and a Lorentzian of 0.4 eV. Energies are counted from where the reference's curve first reaches half its greatest height. Two crystals' maxima need not be the same features. So the reference's whole curve is moved, in steps of 0.01 eV up to 4 either way, and scaled, until it fits the other best by least squares, leaving out the last 4 eV. The misfit is the root mean square of what is left, as a share of the curve's own, and the shift is given only where that is under 15%. Transitions are kept up to 20 eV above the lowest empty level, or until bands run out, so an edge with weak low states ends soon after its main peak. A charged cell's images would raise a tightly bound final state by their energy and lower a free one by as much, so they aren't corrected for. The error bar is the largest of the difference between two crystals' image energies, the fit's own uncertainty, taken as half the range of shifts whose misfit is within a tenth of the best, and the spectra's step of 0.05 eV. Rb's edge is without F1-975, for which it has no result (at Rb1 and Rb3 the electrons didn't settle). Tl's edge in KRbTlV3Cl9 wasn't calculated, as past barium the hole's short life blurs a K edge too much. Rb's curve in F1-1996 rests only on Rb2 (of 4 sites). No edge came from Rb1, which may differ. In F1-1996 these sites' edges stand in for their element's other sites: Cl2, Cl4, Cl5, Cl17, Cl18, Cl22 and Cl31 (of 36 sites); K2 and K3 (of 4 sites); V1, V3, V4, V8 and V10 (of 12 sites). In F1-975 these sites' edges stand in for their element's other sites: Cl1, Cl10, Cl11, Cl17 and Cl21 (of 36 sites); K2 and K4 (of 4 sites); V3, V5, V9 and V11 (of 12 sites). The polymorph's curves are means of F1-1996 and F1-975, weighted by their shares at 300 K, where each has a result. A hole on V closes or all but closes the gap in F1-1996, F1-975, KVCl3, RbVCl3 and TlVCl3, so its charge may spread there. For scale, the shifts' largest ± is 27% of the Gaussian's width of 0.7 eV.

#### Cl

The curves' zero, the half height of KVCl3's, lies at 33.05 eV on the scale with the file's constant. The cross-sections are in Mb per atom.

| Energy (eV) | KRbTlV3Cl9 (F1) | KVCl3 | RbVCl3 | TlVCl3 |
| --- | --- | --- | --- | --- |
| -6.60 | 0.000862 | 0.000693 | 0.000689 | 0.00101 |
| -6.35 | 0.001 | 0.0008 | 0.000811 | 0.00117 |
| -6.10 | 0.00118 | 0.00095 | 0.000965 | 0.00136 |
| -5.85 | 0.00142 | 0.00115 | 0.00121 | 0.0016 |
| -5.60 | 0.00175 | 0.00142 | 0.00153 | 0.0019 |
| -5.35 | 0.00217 | 0.00176 | 0.00193 | 0.00232 |
| -5.10 | 0.00272 | 0.00222 | 0.00242 | 0.00286 |
| -4.85 | 0.00348 | 0.00286 | 0.00308 | 0.00365 |
| -4.60 | 0.00462 | 0.00385 | 0.00406 | 0.00487 |
| -4.35 | 0.00658 | 0.00554 | 0.00568 | 0.00706 |
| -4.10 | 0.0106 | 0.00898 | 0.00894 | 0.0117 |
| -3.85 | 0.0196 | 0.0166 | 0.0164 | 0.0212 |
| -3.60 | 0.0368 | 0.0303 | 0.0321 | 0.0365 |
| -3.35 | 0.0581 | 0.0466 | 0.054 | 0.0533 |
| -3.10 | 0.0718 | 0.0579 | 0.0679 | 0.0669 |
| -2.85 | 0.0773 | 0.0631 | 0.0656 | 0.0793 |
| -2.60 | 0.0862 | 0.0678 | 0.0623 | 0.0934 |
| -2.35 | 0.0986 | 0.0751 | 0.0705 | 0.108 |
| -2.10 | 0.102 | 0.0806 | 0.078 | 0.118 |
| -1.85 | 0.0926 | 0.0778 | 0.071 | 0.121 |
| -1.60 | 0.0761 | 0.0678 | 0.057 | 0.115 |
| -1.35 | 0.0625 | 0.0558 | 0.0492 | 0.103 |
| -1.10 | 0.0556 | 0.0466 | 0.0496 | 0.0885 |
| -0.85 | 0.0546 | 0.0436 | 0.056 | 0.0754 |
| -0.60 | 0.0604 | 0.0499 | 0.0709 | 0.0662 |
| -0.35 | 0.0753 | 0.066 | 0.098 | 0.0621 |
| -0.10 | 0.0985 | 0.0882 | 0.133 | 0.064 |
| +0.15 | 0.122 | 0.111 | 0.164 | 0.0722 |
| +0.40 | 0.138 | 0.13 | 0.176 | 0.0838 |
| +0.65 | 0.143 | 0.147 | 0.172 | 0.0943 |
| +0.90 | 0.145 | 0.164 | 0.161 | 0.103 |
| +1.15 | 0.145 | 0.179 | 0.151 | 0.113 |
| +1.40 | 0.144 | 0.187 | 0.147 | 0.125 |
| +1.65 | 0.141 | 0.185 | 0.147 | 0.138 |
| +1.90 | 0.137 | 0.177 | 0.149 | 0.145 |
| +2.15 | 0.133 | 0.169 | 0.148 | 0.142 |
| +2.40 | 0.13 | 0.162 | 0.145 | 0.132 |
| +2.65 | 0.126 | 0.158 | 0.141 | 0.122 |
| +2.90 | 0.124 | 0.153 | 0.137 | 0.114 |
| +3.15 | 0.123 | 0.148 | 0.133 | 0.109 |
| +3.40 | 0.121 | 0.141 | 0.129 | 0.106 |
| +3.65 | 0.118 | 0.135 | 0.125 | 0.104 |
| +3.90 | 0.113 | 0.129 | 0.119 | 0.101 |
| +4.15 | 0.105 | 0.123 | 0.109 | 0.0972 |
| +4.40 | 0.0966 | 0.118 | 0.0959 | 0.0936 |
| +4.65 | 0.0879 | 0.112 | 0.0832 | 0.0916 |
| +4.90 | 0.0805 | 0.106 | 0.0732 | 0.0918 |
| +5.15 | 0.0748 | 0.0974 | 0.0661 | 0.0932 |
| +5.40 | 0.0708 | 0.088 | 0.0601 | 0.0944 |
| +5.65 | 0.0683 | 0.0778 | 0.0541 | 0.0933 |
| +5.90 | 0.0664 | 0.0679 | 0.0484 | 0.0888 |
| +6.15 | 0.064 | 0.0588 | 0.0434 | 0.0812 |
| +6.40 | 0.0609 | 0.0512 | 0.0397 | 0.0724 |
| +6.65 | 0.0578 | 0.0455 | 0.0381 | 0.0644 |
| +6.90 | 0.0557 | 0.0422 | 0.0387 | 0.0588 |
| +7.15 | 0.0551 | 0.0409 | 0.041 | 0.0554 |
| +7.40 | 0.0561 | 0.0409 | 0.0444 | 0.0535 |
| +7.65 | 0.0582 | 0.0412 | 0.0489 | 0.053 |
| +7.90 | 0.061 | 0.0414 | 0.0547 | 0.0538 |
| +8.15 | 0.0638 | 0.0422 | 0.0612 | 0.0555 |
| +8.40 | 0.066 | 0.0439 | 0.0673 | 0.0573 |
| +8.65 | 0.0673 | 0.0466 | 0.0716 | 0.0591 |
| +8.90 | 0.0678 | 0.0496 | 0.0744 | 0.0617 |
| +9.15 | 0.0678 | 0.0521 | 0.0762 | 0.0654 |
| +9.40 | 0.0674 | 0.0539 | 0.077 | 0.0697 |
| +9.65 | 0.067 | 0.0554 | 0.0766 | 0.0732 |
| +9.90 | 0.0671 | 0.0571 | 0.0757 | 0.0754 |
| +10.15 | 0.0684 | 0.0593 | 0.0748 | 0.0775 |
| +10.40 | 0.0717 | 0.0616 | 0.0747 | 0.081 |
| +10.65 | 0.0775 | 0.0634 | 0.0763 | 0.0857 |
| +10.90 | 0.0858 | 0.0649 | 0.0793 | 0.0904 |
| +11.15 | 0.0959 | 0.0666 | 0.0826 | 0.0942 |
| +11.40 | 0.106 | 0.0685 | 0.0855 | 0.0971 |
| +11.65 | 0.113 | 0.0707 | 0.088 | 0.0993 |
| +11.90 | 0.116 | 0.074 | 0.09 | 0.101 |
| +12.15 | 0.116 | 0.0798 | 0.0915 | 0.102 |
| +12.40 | 0.115 | 0.0888 | 0.0932 | 0.106 |
| +12.65 | 0.115 | 0.0997 | 0.097 | 0.113 |
| +12.90 | 0.116 | 0.11 | 0.104 | 0.122 |
| +13.15 | 0.117 | 0.117 | 0.113 | 0.132 |
| +13.40 | 0.117 | 0.122 | 0.122 | 0.141 |
| +13.65 | 0.116 | 0.126 | 0.13 | 0.149 |
| +13.90 | 0.115 | 0.131 | 0.135 | 0.154 |
| +14.15 | 0.115 | 0.136 | 0.138 | 0.156 |
| +14.40 | 0.116 | 0.14 | 0.139 | 0.153 |
| +14.65 | 0.117 | 0.142 | 0.14 | 0.148 |
| +14.90 | 0.117 | 0.14 | 0.141 | 0.14 |
| +15.15 | 0.118 | 0.136 | 0.141 | 0.131 |
| +15.40 | 0.119 | 0.131 | 0.14 |  |
| +15.65 |  |  | 0.135 |  |

#### K

The curves' zero, the half height of KVCl3's, lies at -10.96 eV on the scale with the file's constant. The cross-sections are in Mb per atom.

| Energy (eV) | KRbTlV3Cl9 (F1) | KVCl3 |
| --- | --- | --- |
| -5.20 | 0 | 0.000265 |
| -4.95 | 0 | 0.000342 |
| -4.70 | 0.000261 | 0.000436 |
| -4.45 | 0.000394 | 0.000557 |
| -4.20 | 0.000566 | 0.000691 |
| -3.95 | 0.000754 | 0.000829 |
| -3.70 | 0.000929 | 0.000994 |
| -3.45 | 0.00111 | 0.00119 |
| -3.20 | 0.00131 | 0.00146 |
| -2.95 | 0.00155 | 0.00183 |
| -2.70 | 0.00186 | 0.00244 |
| -2.45 | 0.0023 | 0.0035 |
| -2.20 | 0.00297 | 0.00532 |
| -1.95 | 0.00401 | 0.00791 |
| -1.70 | 0.00564 | 0.0106 |
| -1.45 | 0.0083 | 0.0126 |
| -1.20 | 0.0123 | 0.0145 |
| -0.95 | 0.0176 | 0.0175 |
| -0.70 | 0.0235 | 0.0229 |
| -0.45 | 0.0299 | 0.0315 |
| -0.20 | 0.0362 | 0.0451 |
| +0.05 | 0.0411 | 0.0644 |
| +0.30 | 0.0459 | 0.0852 |
| +0.55 | 0.0562 | 0.1 |
| +0.80 | 0.0791 | 0.108 |
| +1.05 | 0.116 | 0.112 |
| +1.30 | 0.156 | 0.115 |
| +1.55 | 0.183 | 0.112 |
| +1.80 | 0.186 | 0.105 |
| +2.05 | 0.166 | 0.0993 |
| +2.30 | 0.136 | 0.0981 |
| +2.55 | 0.111 | 0.101 |
| +2.80 | 0.0946 | 0.107 |
| +3.05 | 0.0867 | 0.11 |
| +3.30 | 0.0843 | 0.109 |
| +3.55 | 0.0835 | 0.101 |
| +3.80 | 0.0816 | 0.091 |
| +4.05 | 0.0775 | 0.081 |
| +4.30 | 0.0715 | 0.0733 |
| +4.55 | 0.0648 | 0.0678 |
| +4.80 | 0.0591 | 0.0632 |
| +5.05 | 0.0547 | 0.059 |
| +5.30 | 0.0512 | 0.0555 |
| +5.55 | 0.0478 | 0.053 |
| +5.80 | 0.0441 | 0.0516 |
| +6.05 | 0.0406 | 0.0512 |
| +6.30 | 0.0374 | 0.0508 |
| +6.55 | 0.0348 | 0.0498 |
| +6.80 | 0.0331 | 0.0483 |
| +7.05 | 0.0322 | 0.0472 |
| +7.30 | 0.0325 | 0.0469 |
| +7.55 | 0.0332 | 0.047 |
| +7.80 | 0.0338 | 0.0463 |
| +8.05 | 0.0339 | 0.0451 |
| +8.30 | 0.0338 | 0.0444 |
| +8.55 | 0.0341 | 0.045 |
| +8.80 | 0.0347 | 0.0468 |
| +9.05 | 0.0356 | 0.0488 |
| +9.30 | 0.0367 | 0.0499 |
| +9.55 | 0.0379 | 0.0501 |
| +9.80 | 0.0397 | 0.0503 |
| +10.05 | 0.0424 | 0.0509 |
| +10.30 | 0.0462 | 0.0512 |
| +10.55 | 0.0507 | 0.0512 |
| +10.80 | 0.0554 | 0.0521 |
| +11.05 | 0.0598 | 0.054 |
| +11.30 | 0.0642 | 0.0555 |
| +11.55 | 0.0692 | 0.0558 |
| +11.80 | 0.0756 | 0.0546 |
| +12.05 | 0.0834 | 0.0527 |
| +12.30 | 0.0909 | 0.0516 |
| +12.55 | 0.0952 | 0.0524 |
| +12.80 | 0.0948 | 0.0557 |
| +13.05 | 0.091 | 0.0607 |
| +13.30 | 0.0865 | 0.0665 |
| +13.55 | 0.0837 | 0.0715 |
| +13.80 | 0.083 | 0.0755 |
| +14.05 | 0.0838 | 0.0793 |
| +14.30 | 0.0847 | 0.0832 |
| +14.55 | 0.0847 | 0.0866 |
| +14.80 | 0.0836 | 0.0879 |
| +15.05 | 0.0818 | 0.0861 |
| +15.30 | 0.0795 | 0.0821 |
| +15.55 | 0.0767 | 0.0774 |
| +15.80 | 0.0735 | 0.0731 |
| +16.05 | 0.07 | 0.0693 |
| +16.30 | 0.0666 | 0.0653 |
| +16.55 | 0.0638 | 0.0614 |
| +16.80 | 0.0614 |  |
| +17.05 | 0.0588 |  |

#### V

The curves' zero, the half height of KVCl3's, lies at -140.03 eV on the scale with the file's constant. The cross-sections are in Mb per atom.

| Energy (eV) | KRbTlV3Cl9 (F1) | KVCl3 | RbVCl3 | TlVCl3 |
| --- | --- | --- | --- | --- |
| -10.85 | 0 | 0 | 0 | 0 |
| -10.60 | 0 | 0 | 0 | 0 |
| -10.35 | 0 | 0 | 0 | 0 |
| -10.10 | 0 | 0 | 0 | 0 |
| -9.85 | 0 | 0 | 0 | 0 |
| -9.60 | 0 | 0 | 0 | 0 |
| -9.35 | 0 | 0 | 0 | 0 |
| -9.10 | 0 | 0 | 0 | 0 |
| -8.85 | 0 | 0 | 0 | 0 |
| -8.60 | 0 | 0 | 0 | 0 |
| -8.35 | 0 | 0 | 0 | 0 |
| -8.10 | 0 | 0 | 0 | 0.00012 |
| -7.85 | 0.0000897 | 0.000117 | 0 | 0.000168 |
| -7.60 | 0.000117 | 0.000209 | 0.000105 | 0.00024 |
| -7.35 | 0.000148 | 0.000352 | 0.000128 | 0.000347 |
| -7.10 | 0.000183 | 0.000475 | 0.000158 | 0.000433 |
| -6.85 | 0.000229 | 0.000485 | 0.000196 | 0.00044 |
| -6.60 | 0.000292 | 0.000414 | 0.000245 | 0.000415 |
| -6.35 | 0.000391 | 0.000367 | 0.000311 | 0.000464 |
| -6.10 | 0.000569 | 0.000384 | 0.000406 | 0.000619 |
| -5.85 | 0.000894 | 0.000467 | 0.000553 | 0.000881 |
| -5.60 | 0.00143 | 0.000634 | 0.000783 | 0.00131 |
| -5.35 | 0.00214 | 0.000949 | 0.00111 | 0.00197 |
| -5.10 | 0.00287 | 0.00137 | 0.00152 | 0.00274 |
| -4.85 | 0.00355 | 0.00172 | 0.00199 | 0.00343 |
| -4.60 | 0.00423 | 0.00188 | 0.00258 | 0.00404 |
| -4.35 | 0.00486 | 0.00203 | 0.00327 | 0.00475 |
| -4.10 | 0.00517 | 0.00234 | 0.00393 | 0.00561 |
| -3.85 | 0.00509 | 0.00276 | 0.00446 | 0.00644 |
| -3.60 | 0.00497 | 0.00318 | 0.00515 | 0.00691 |
| -3.35 | 0.00527 | 0.00371 | 0.00657 | 0.00692 |
| -3.10 | 0.00637 | 0.00481 | 0.00936 | 0.00673 |
| -2.85 | 0.00866 | 0.00729 | 0.0137 | 0.0067 |
| -2.60 | 0.0123 | 0.0122 | 0.019 | 0.00723 |
| -2.35 | 0.0167 | 0.0199 | 0.0237 | 0.00891 |
| -2.10 | 0.0213 | 0.0294 | 0.0267 | 0.0123 |
| -1.85 | 0.0254 | 0.0378 | 0.0282 | 0.0173 |
| -1.60 | 0.029 | 0.0424 | 0.0296 | 0.0237 |
| -1.35 | 0.032 | 0.043 | 0.0316 | 0.0308 |
| -1.10 | 0.035 | 0.0416 | 0.0344 | 0.0383 |
| -0.85 | 0.0384 | 0.0405 | 0.0374 | 0.046 |
| -0.60 | 0.0426 | 0.0404 | 0.0405 | 0.0535 |
| -0.35 | 0.0482 | 0.0418 | 0.044 | 0.0602 |
| -0.10 | 0.0557 | 0.0451 | 0.0489 | 0.0654 |
| +0.15 | 0.065 | 0.0507 | 0.0564 | 0.069 |
| +0.40 | 0.0748 | 0.0583 | 0.0663 | 0.0714 |
| +0.65 | 0.083 | 0.0666 | 0.0772 | 0.0735 |
| +0.90 | 0.088 | 0.0746 | 0.0871 | 0.0764 |
| +1.15 | 0.0892 | 0.0826 | 0.0928 | 0.0807 |
| +1.40 | 0.0868 | 0.0896 | 0.0919 | 0.0848 |
| +1.65 | 0.0816 | 0.0932 | 0.0847 | 0.0855 |
| +1.90 | 0.075 | 0.0923 | 0.0752 | 0.0817 |
| +2.15 | 0.0683 | 0.0875 | 0.0675 | 0.0751 |
| +2.40 | 0.0624 | 0.0799 | 0.0622 | 0.068 |
| +2.65 | 0.0575 | 0.0709 | 0.0579 | 0.062 |
| +2.90 | 0.0538 | 0.0616 | 0.0533 | 0.057 |
| +3.15 | 0.0508 | 0.0527 | 0.0484 | 0.0526 |
| +3.40 | 0.0481 | 0.045 | 0.0436 | 0.0486 |
| +3.65 | 0.0451 | 0.0391 | 0.0399 | 0.0446 |
| +3.90 | 0.0423 | 0.0348 | 0.0384 | 0.0408 |
| +4.15 | 0.0405 | 0.0321 | 0.0398 | 0.0375 |
| +4.40 | 0.0404 | 0.0309 | 0.0432 | 0.0354 |
| +4.65 | 0.0417 | 0.0308 | 0.0474 | 0.0347 |
| +4.90 | 0.0437 | 0.0311 | 0.0508 | 0.0349 |
| +5.15 | 0.0456 | 0.0313 | 0.0521 | 0.0353 |
| +5.40 | 0.0463 | 0.0319 | 0.0511 | 0.0361 |
| +5.65 | 0.0455 | 0.0343 | 0.0484 | 0.0368 |
| +5.90 | 0.0437 | 0.0386 | 0.0454 | 0.0371 |
| +6.15 | 0.0415 | 0.0428 | 0.0431 | 0.038 |
| +6.40 | 0.0391 | 0.0449 | 0.0412 | 0.0397 |
| +6.65 | 0.0365 | 0.0449 | 0.0388 | 0.0415 |
| +6.90 | 0.034 | 0.0434 | 0.0356 | 0.0423 |
| +7.15 | 0.0317 | 0.041 | 0.0322 | 0.0413 |
| +7.40 | 0.0298 | 0.0379 | 0.0292 | 0.0387 |
| +7.65 | 0.0285 | 0.0355 | 0.0274 | 0.0354 |
| +7.90 | 0.0276 | 0.0348 | 0.0267 | 0.0328 |
| +8.15 | 0.0274 | 0.0352 | 0.0268 | 0.0316 |
| +8.40 | 0.0276 | 0.0359 | 0.0269 | 0.0312 |
| +8.65 | 0.028 | 0.0361 | 0.0268 | 0.0312 |
| +8.90 | 0.0287 | 0.0353 | 0.0265 | 0.0316 |
| +9.15 | 0.0297 | 0.0339 | 0.0265 | 0.0328 |
| +9.40 | 0.0309 | 0.0329 | 0.0266 | 0.0346 |
| +9.65 | 0.0319 | 0.0333 | 0.027 | 0.0363 |
| +9.90 | 0.0328 | 0.0354 | 0.028 | 0.0374 |
| +10.15 | 0.0339 | 0.0381 | 0.03 | 0.038 |
| +10.40 | 0.0353 | 0.0402 | 0.033 | 0.0387 |
| +10.65 | 0.0368 | 0.0413 | 0.0363 | 0.04 |
| +10.90 | 0.0384 | 0.0419 | 0.0394 | 0.0419 |
| +11.15 |  | 0.0427 |  |  |
| +11.40 |  | 0.0441 |  |  |
| +11.65 |  | 0.046 |  |  |

#### Rb

The curves' zero, the half height of RbVCl3's, lies at 277.21 eV on the scale with the file's constant. The cross-sections are in Mb per atom.

| Energy (eV) | KRbTlV3Cl9 (F1) | RbVCl3 |
| --- | --- | --- |
| -5.70 | 0.0000481 | 0.0000393 |
| -5.45 | 0.0000665 | 0.0000638 |
| -5.20 | 0.000099 | 0.0000937 |
| -4.95 | 0.000134 | 0.000128 |
| -4.70 | 0.000172 | 0.000162 |
| -4.45 | 0.000214 | 0.000197 |
| -4.20 | 0.00026 | 0.000236 |
| -3.95 | 0.000314 | 0.000278 |
| -3.70 | 0.000386 | 0.000329 |
| -3.45 | 0.00049 | 0.000393 |
| -3.20 | 0.000665 | 0.000479 |
| -2.95 | 0.000985 | 0.000604 |
| -2.70 | 0.00153 | 0.000812 |
| -2.45 | 0.00231 | 0.00118 |
| -2.20 | 0.0032 | 0.00177 |
| -1.95 | 0.00403 | 0.00257 |
| -1.70 | 0.00481 | 0.00349 |
| -1.45 | 0.00557 | 0.00456 |
| -1.20 | 0.00624 | 0.0058 |
| -0.95 | 0.00671 | 0.00705 |
| -0.70 | 0.00725 | 0.00841 |
| -0.45 | 0.00863 | 0.0107 |
| -0.20 | 0.0119 | 0.0149 |
| +0.05 | 0.0179 | 0.0216 |
| +0.30 | 0.0258 | 0.0296 |
| +0.55 | 0.0332 | 0.0357 |
| +0.80 | 0.0373 | 0.0376 |
| +1.05 | 0.0372 | 0.0356 |
| +1.30 | 0.0343 | 0.0316 |
| +1.55 | 0.0307 | 0.0277 |
| +1.80 | 0.0276 | 0.0244 |
| +2.05 | 0.0256 | 0.0223 |
| +2.30 | 0.0246 | 0.0214 |
| +2.55 | 0.0242 | 0.0213 |
| +2.80 | 0.0238 | 0.0215 |
| +3.05 | 0.0228 | 0.0221 |
| +3.30 | 0.0211 | 0.0231 |
| +3.55 | 0.0191 | 0.0238 |
| +3.80 | 0.0172 | 0.0233 |
| +4.05 | 0.0157 | 0.0212 |
| +4.30 | 0.0145 | 0.0182 |
| +4.55 | 0.0134 | 0.015 |
| +4.80 | 0.0123 | 0.0125 |
| +5.05 | 0.0111 | 0.0108 |
| +5.30 | 0.00998 | 0.00959 |
| +5.55 | 0.00921 | 0.00863 |
| +5.80 | 0.00886 | 0.00774 |
| +6.05 | 0.00879 | 0.00702 |
| +6.30 | 0.00874 | 0.00651 |
| +6.55 | 0.00862 | 0.00616 |
| +6.80 | 0.00841 | 0.00592 |
| +7.05 | 0.00818 | 0.00584 |
| +7.30 | 0.00796 | 0.00599 |
| +7.55 | 0.00776 | 0.00639 |
| +7.80 | 0.00764 | 0.00696 |
| +8.05 | 0.00766 | 0.00756 |
| +8.30 | 0.00784 | 0.00808 |
| +8.55 | 0.00814 | 0.00857 |
| +8.80 | 0.00856 | 0.00913 |
| +9.05 | 0.00911 | 0.00979 |
| +9.30 | 0.00977 | 0.0105 |
| +9.55 | 0.0105 | 0.0111 |
| +9.80 | 0.0111 | 0.0115 |
| +10.05 | 0.0117 | 0.0118 |
| +10.30 | 0.0124 | 0.012 |
| +10.55 | 0.0133 | 0.0124 |
| +10.80 | 0.0147 | 0.0131 |
| +11.05 | 0.0162 | 0.0141 |
| +11.30 | 0.0178 | 0.0151 |
| +11.55 | 0.0194 | 0.016 |
| +11.80 | 0.0205 | 0.0169 |
| +12.05 | 0.0208 | 0.0182 |
| +12.30 | 0.0205 | 0.0195 |
| +12.55 | 0.0202 | 0.0204 |
| +12.80 | 0.0202 | 0.0208 |
| +13.05 | 0.0206 | 0.0212 |
| +13.30 | 0.0213 | 0.0219 |
| +13.55 | 0.0221 | 0.0229 |
| +13.80 | 0.023 | 0.0237 |
| +14.05 | 0.0233 | 0.0244 |
| +14.30 | 0.0227 | 0.0247 |
| +14.55 | 0.0212 | 0.0243 |
| +14.80 | 0.0196 | 0.0231 |
| +15.05 | 0.0181 | 0.0215 |
| +15.30 | 0.0169 | 0.0199 |
| +15.55 | 0.0159 | 0.0184 |
| +15.80 | 0.015 | 0.0172 |
| +16.05 | 0.014 | 0.016 |
| +16.30 |  | 0.0148 |

| Element | Phase | Fitted shift (eV) | The fit's uncertainty (eV) | Difference of image energies (eV) |
| --- | --- | --- | --- | --- |
| Cl | RbVCl3 | -0.51 | 0.19 | 0.06 |
| Rb | KRbTlV3Cl9 (F1) | +0.08 | 0.12 | 0.08 |

| Element | Phase | Reference | Up to five most prominent maxima, in eV (height in Mb) | Misfit to the reference (%) | Shift that aligns them (eV) |
| --- | --- | --- | --- | --- | --- |
| Cl | KRbTlV3Cl9 (F1) | KVCl3 | -2.1 (0.103), +1.1 (0.145) | 18.9 | shapes differ |
| Cl | KVCl3 | KVCl3 | -2.0 (0.0808), +1.4 (0.188), +14.6 (0.142) | the reference |  |
| Cl | RbVCl3 | KVCl3 | -3.0 (0.0685), -2.1 (0.078), +0.4 (0.177), +15.1 (0.141) | 14.1 | -0.51 ± 0.19 |
| Cl | TlVCl3 | KVCl3 | -1.9 (0.121), +1.9 (0.145), +14.1 (0.156) | 29.1 | shapes differ |
| K | KRbTlV3Cl9 (F1) | KVCl3 | +1.7 (0.188), +12.6 (0.0956) | 29.9 | shapes differ |
| K | KVCl3 | KVCl3 | +1.3 (0.115), +3.1 (0.11), +11.5 (0.0559), +14.8 (0.0879) | the reference |  |
| V | KRbTlV3Cl9 (F1) | KVCl3 | +1.1 (0.0893), +5.4 (0.0463) | 16.7 | shapes differ |
| V | KVCl3 | KVCl3 | -1.4 (0.0431), +1.7 (0.0934), +6.5 (0.0451) | the reference |  |
| V | RbVCl3 | KVCl3 | +1.2 (0.0933), +5.1 (0.0521) | 16.2 | shapes differ |
| V | TlVCl3 | KVCl3 | +1.5 (0.0858), +6.9 (0.0423) | 18.0 | shapes differ |
| Rb | KRbTlV3Cl9 (F1) | RbVCl3 | +0.9 (0.0377), +14.0 (0.0233) | 12.8 | +0.08 ± 0.12 |
| Rb | RbVCl3 | RbVCl3 | +0.8 (0.0376), +3.6 (0.0238), +14.3 (0.0247) | the reference |  |

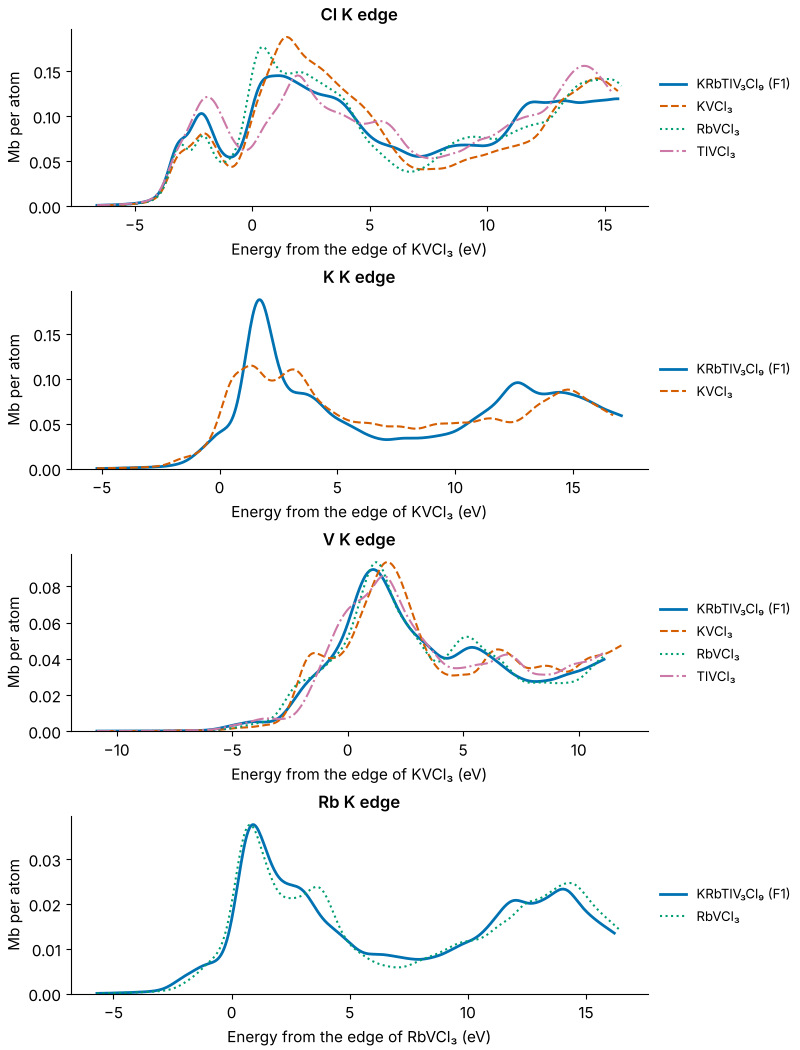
The K edges of a powder of KRbTlV3Cl9 (F1) and of its competing phases, with a whole core hole, in r²SCAN+U. Lines are broadened by a Gaussian of 0.7 eV and a Lorentzian of 0.4 eV. The hole's lifetime isn't included, and would blur a heavy element's edge much more. The polymorph's curves are means of F1-1996 and F1-975, weighted by their shares at 300 K, where each has a result.

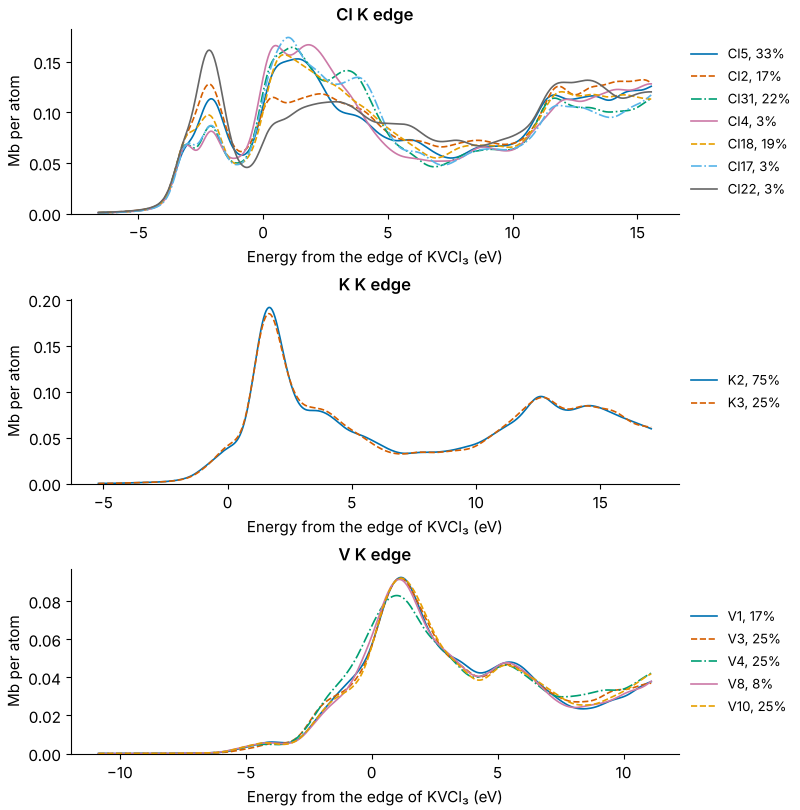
The K edges of single sites of KRbTlV3Cl9 (F1-1996), each with the share of the element's atoms that it stands for.

Compared with F1's first set of K edges, this one adds Cl31's in F1-1996, whose run had stalled and was made again, so only Cl's curve changes, and slightly.

### Wall times

Each is the whole time from the start to the converged result. Like runs can differ several times over from one machine to another.

```
VASP, r²SCAN+U, ground state, a hole in Cl2's 1s and its K edge, KRbTlV3Cl9 (F1-1996), 60 atoms, 450 eV, 3×2×2 k-points, then 1140 bands on 3×2×2: 47.5 min on 60 virtual CPU cores (Intel(R) Xeon(R) Processor)
VASP, r²SCAN+U, ground state, a hole in Cl4's 1s and its K edge, KRbTlV3Cl9 (F1-1996), 60 atoms, 450 eV, 3×2×2 k-points, then 1140 bands on 3×2×2: 37.0 min on 60 virtual CPU cores (AMD EPYC)
VASP, r²SCAN+U, ground state, a hole in Cl5's 1s and its K edge, KRbTlV3Cl9 (F1-1996), 60 atoms, 450 eV, 3×2×2 k-points, then 1140 bands on 3×2×2: 32.4 min on 60 virtual CPU cores (Intel(R) Xeon(R) Processor)
VASP, r²SCAN+U, ground state, a hole in Cl17's 1s and its K edge, KRbTlV3Cl9 (F1-1996), 60 atoms, 450 eV, 3×2×2 k-points, then 1140 bands on 3×2×2: 38.5 min on 60 virtual CPU cores (Intel(R) Xeon(R) Processor)
VASP, r²SCAN+U, ground state, a hole in Cl18's 1s and its K edge, KRbTlV3Cl9 (F1-1996), 60 atoms, 450 eV, 3×2×2 k-points, then 1140 bands on 3×2×2: 65.6 min on 60 virtual CPU cores (Intel(R) Xeon(R) Processor)
VASP, r²SCAN+U, ground state, a hole in Cl22's 1s and its K edge, KRbTlV3Cl9 (F1-1996), 60 atoms, 450 eV, 3×2×2 k-points, then 1140 bands on 3×2×2: 37.8 min on 60 virtual CPU cores (Intel(R) Xeon(R) Processor)
VASP, r²SCAN+U, ground state, a hole in Cl31's 1s and its K edge, KRbTlV3Cl9 (F1-1996), 60 atoms, 450 eV, 3×2×2 k-points, then 1140 bands on 3×2×2: 95.8 min on 60 virtual CPU cores (AMD EPYC)
VASP, r²SCAN+U, ground state, a hole in K2's 1s and its K edge, KRbTlV3Cl9 (F1-1996), 60 atoms, 450 eV, 3×2×2 k-points, then 1140 bands on 3×2×2: 80.3 min on 60 virtual CPU cores (Intel(R) Xeon(R) Processor)
VASP, r²SCAN+U, ground state, a hole in K3's 1s and its K edge, KRbTlV3Cl9 (F1-1996), 60 atoms, 450 eV, 3×2×2 k-points, then 1140 bands on 3×2×2: 95.8 min on 60 virtual CPU cores (Intel(R) Xeon(R) Processor)
VASP, r²SCAN+U, ground state, a hole in V1's 1s and its K edge, KRbTlV3Cl9 (F1-1996), 60 atoms, 450 eV, 3×2×2 k-points, then 1140 bands on 3×2×2: 292.5 min on 60 virtual CPU cores (Intel(R) Xeon(R) Processor)
VASP, r²SCAN+U, ground state, a hole in V3's 1s and its K edge, KRbTlV3Cl9 (F1-1996), 60 atoms, 450 eV, 3×2×2 k-points, then 1140 bands on 3×2×2: 49.5 min on 60 virtual CPU cores (AMD EPYC)
VASP, r²SCAN+U, ground state, a hole in V4's 1s and its K edge, KRbTlV3Cl9 (F1-1996), 60 atoms, 450 eV, 3×2×2 k-points, then 1140 bands on 3×2×2: 253.5 min on 60 virtual CPU cores (Intel(R) Xeon(R) Processor)
VASP, r²SCAN+U, ground state, a hole in V8's 1s and its K edge, KRbTlV3Cl9 (F1-1996), 60 atoms, 450 eV, 3×2×2 k-points, then 1140 bands on 3×2×2: 49.4 min on 60 virtual CPU cores (Intel(R) Xeon(R) Processor)
VASP, r²SCAN+U, ground state, a hole in V10's 1s and its K edge, KRbTlV3Cl9 (F1-1996), 60 atoms, 450 eV, 3×2×2 k-points, then 1140 bands on 3×2×2: 91.6 min on 60 virtual CPU cores (AMD EPYC)
VASP, r²SCAN+U, ground state, a hole in Rb2's 1s and its K edge, KRbTlV3Cl9 (F1-1996), 60 atoms, 450 eV, 3×2×2 k-points, then 1140 bands on 3×2×2: 222.6 min on 60 virtual CPU cores (Intel(R) Xeon(R) Processor)
VASP, r²SCAN+U, ground state, a hole in Cl1's 1s and its K edge, KRbTlV3Cl9 (F1-975), 60 atoms, 450 eV, 3×2×2 k-points, then 1140 bands on 3×2×2: 51.9 min on 60 virtual CPU cores (Intel(R) Xeon(R) Processor)
VASP, r²SCAN+U, ground state, a hole in Cl10's 1s and its K edge, KRbTlV3Cl9 (F1-975), 60 atoms, 450 eV, 3×2×2 k-points, then 1140 bands on 3×2×2: 28.5 min on 60 virtual CPU cores (Intel(R) Xeon(R) Processor)
VASP, r²SCAN+U, ground state, a hole in Cl11's 1s and its K edge, KRbTlV3Cl9 (F1-975), 60 atoms, 450 eV, 3×2×2 k-points, then 1140 bands on 3×2×2: 56.4 min on 60 virtual CPU cores (AMD EPYC)
VASP, r²SCAN+U, ground state, a hole in Cl17's 1s and its K edge, KRbTlV3Cl9 (F1-975), 60 atoms, 450 eV, 3×2×2 k-points, then 1140 bands on 3×2×2: 34.6 min on 60 virtual CPU cores (Intel(R) Xeon(R) Processor)
VASP, r²SCAN+U, ground state, a hole in Cl21's 1s and its K edge, KRbTlV3Cl9 (F1-975), 60 atoms, 450 eV, 3×2×2 k-points, then 1140 bands on 3×2×2: 32.8 min on 60 virtual CPU cores (Intel(R) Xeon(R) Processor)
VASP, r²SCAN+U, ground state, a hole in K2's 1s and its K edge, KRbTlV3Cl9 (F1-975), 60 atoms, 450 eV, 3×2×2 k-points, then 1140 bands on 3×2×2: 85.3 min on 60 virtual CPU cores (Intel(R) Xeon(R) Processor)
VASP, r²SCAN+U, ground state, a hole in K4's 1s and its K edge, KRbTlV3Cl9 (F1-975), 60 atoms, 450 eV, 3×2×2 k-points, then 1140 bands on 3×2×2: 61.1 min on 60 virtual CPU cores (AMD EPYC)
VASP, r²SCAN+U, ground state, a hole in V3's 1s and its K edge, KRbTlV3Cl9 (F1-975), 60 atoms, 450 eV, 3×2×2 k-points, then 1140 bands on 3×2×2: 124.0 min on 60 virtual CPU cores (Intel(R) Xeon(R) Processor)
VASP, r²SCAN+U, ground state, a hole in V5's 1s and its K edge, KRbTlV3Cl9 (F1-975), 60 atoms, 450 eV, 3×2×2 k-points, then 1140 bands on 3×2×2: 53.0 min on 60 virtual CPU cores (AMD EPYC)
VASP, r²SCAN+U, ground state, a hole in V9's 1s and its K edge, KRbTlV3Cl9 (F1-975), 60 atoms, 450 eV, 3×2×2 k-points, then 1140 bands on 3×2×2: 68.3 min on 60 virtual CPU cores (AMD EPYC)
VASP, r²SCAN+U, ground state, a hole in V11's 1s and its K edge, KRbTlV3Cl9 (F1-975), 60 atoms, 450 eV, 3×2×2 k-points, then 1140 bands on 3×2×2: 102.8 min on 60 virtual CPU cores (Intel(R) Xeon(R) Processor)
VASP, r²SCAN+U, ground state, a hole in Cl1's 1s and its K edge, KVCl3, 60 atoms, 450 eV, 2×2×2 k-points, then 1080 bands on 3×3×2: 46.1 min on 60 virtual CPU cores (Intel(R) Xeon(R) Processor)
VASP, r²SCAN+U, ground state, a hole in Cl2's 1s and its K edge, KVCl3, 60 atoms, 450 eV, 2×2×2 k-points, then 1080 bands on 3×3×2: 44.2 min on 60 virtual CPU cores (Intel(R) Xeon(R) Processor)
VASP, r²SCAN+U, ground state, a hole in K1's 1s and its K edge, KVCl3, 60 atoms, 450 eV, 2×2×2 k-points, then 1080 bands on 3×3×2: 104.3 min on 60 virtual CPU cores (Intel(R) Xeon(R) Processor)
VASP, r²SCAN+U, ground state, a hole in V1's 1s and its K edge, KVCl3, 60 atoms, 450 eV, 2×2×2 k-points, then 1080 bands on 3×3×2: 138.2 min on 60 virtual CPU cores (AMD EPYC)
VASP, r²SCAN+U, ground state, a hole in Cl1's 1s and its K edge, RbVCl3, 50 atoms, 450 eV, 3×2×2 k-points, then 960 bands on 3×3×3: 229.6 min on 60 virtual CPU cores (Intel(R) Xeon(R) Processor)
VASP, r²SCAN+U, ground state, a hole in V1's 1s and its K edge, RbVCl3, 50 atoms, 450 eV, 3×2×2 k-points, then 960 bands on 3×3×3: 75.6 min on 60 virtual CPU cores (AMD EPYC)
VASP, r²SCAN+U, ground state, a hole in V2's 1s and its K edge, RbVCl3, 50 atoms, 450 eV, 3×2×2 k-points, then 960 bands on 3×3×3: 57.9 min on 60 virtual CPU cores (Intel(R) Xeon(R) Processor)
VASP, r²SCAN+U, ground state, a hole in Rb1's 1s and its K edge, RbVCl3, 50 atoms, 450 eV, 3×2×2 k-points, then 960 bands on 3×3×3: 105.0 min on 60 virtual CPU cores (Intel(R) Xeon(R) Processor)
VASP, r²SCAN+U, ground state, a hole in Cl2's 1s and its K edge, TlVCl3, 60 atoms, 450 eV, 3×2×2 k-points, then 1080 bands on 3×3×2: 59.9 min on 60 virtual CPU cores (Intel(R) Xeon(R) Processor)
VASP, r²SCAN+U, ground state, a hole in Cl3's 1s and its K edge, TlVCl3, 60 atoms, 450 eV, 3×2×2 k-points, then 1080 bands on 3×3×2: 60.3 min on 60 virtual CPU cores (AMD EPYC)
VASP, r²SCAN+U, ground state, a hole in V1's 1s and its K edge, TlVCl3, 60 atoms, 450 eV, 3×2×2 k-points, then 1080 bands on 3×3×2: 49.9 min on 60 virtual CPU cores (Intel(R) Xeon(R) Processor)
```

## Surface energies, cleavage and equilibrium shape of KRbTlV₃Cl₉, polymorph F1

### Set-up

The slabs are cut from F1-1996, the ordering of polymorph F1 that stands for the most weight at 300 K, 44%. All the spins start parallel. No other order or filling of the orbitals was tried in the slabs. Here U is 1 eV on V, as calculated for polymorph F2. The crystal's cell and atoms were relaxed without U, and are kept. Miller indices refer to the conventional P1 cell with a = 9.261, b = 13.255 and c = 14.188 Å, α = 65.6°, β = 77.0° and γ = 71.6°.

A face's energy γ is what it costs to make a unit of its area, found from a slab with two faces: γ = (E_slab − N e_crystal)/2A, where the slab has N atoms and A is the area of one side. It sets which faces a crystal shows, where it cleaves, and how much small particles or thin films pay for their surface.

The many faces and cuts are ranked first in PET-OMat, an open machine-learned potential trained on PBE and PBE+U, with the D3 dispersion correction added. The faces tried are the lattice's densest planes and those whose planes of atoms lie furthest apart. Each is cut between every two planes of atoms, through a plane whose atoms can be shared between the two sides, and along the path that breaks the weakest bonds, which needn't be flat. Every slab has the crystal's own composition. The lowest cuts are relaxed with their middle held, first in their own symmetry and then after a random shake of 0.1 Å.

### The ranking in PET-OMat

| Face | Spacing of lattice planes (Å) | Widest empty space between planes of atoms (Å) | Faces of its kind, with their opposites |
| --- | --- | --- | --- |
| (001) | 12.85 | 0.75 | 2 |
| (010) | 11.68 | 1.93 | 2 |
| (011) | 10.87 | 0.52 | 2 |
| (100) | 8.73 | 0.89 | 2 |
| (111) | 8.25 | 0.47 | 2 |
| (110) | 8.03 | 0.71 | 2 |
| (101) | 7.62 | 0.34 | 2 |
| (0 1 −1) | 7.39 | 0.37 | 2 |
| (1 0 −1) | 6.88 | 1.62 | 2 |
| (012) | 6.79 | 0.45 | 2 |
| (1 1 −1) | 5.93 | 1.91 | 2 |
| (−1 1 1) | 5.93 | 1.89 | 2 |
| (1 3 −1) | 3.39 | 1.57 | 2 |

For the cuts that were relaxed the program returned the following, with energies in J/m². Each relaxation has at most 90 steps, and a shake is kept only if it gains over 0.02 J/m² and 4%. A result is rejected if an atom moves over 3 Å, atoms come too close, the slab swells by 2.4 Å or its surface energy falls below −0.03 J/m², which may also drop a real reconstruction. Broken bonds are counted for one surface cell, whose area is given. A bond's cutoff is put in the widest gap among that pair's distances in the crystal, between 1.15 and 1.4 times the shortest, which gives 3.89 Å for K–Cl, 4.37 Å for Rb–Cl, 3.88 Å for Tl–Cl and 3.14 Å for V–Cl.

| Face | Atoms | Area (Å²) | Like sides | Broken bonds | Largest move (Å) | As cut | Relaxed | Shaken |
| --- | --- | --- | --- | --- | --- | --- | --- | --- |
| (1 1 −1) | 120 | 252.2 | no | 12 Tl–Cl, 16 Rb–Cl, 12 K–Cl | 0.32 | 0.200 | 0.188 | 0.188 |
| (−1 1 1) | 120 | 252.3 | no | 16 Rb–Cl, 12 Tl–Cl, 12 K–Cl | 0.31 | 0.200 | 0.189 | 0.189 |
| (010) | 60 | 128.0 | no | 9 Tl–Cl, 4 Rb–Cl, 6 K–Cl | 0.36 | 0.203 | 0.189 | 0.189 |
| (010) | 60 | 128.0 | no | 12 Rb–Cl, 6 K–Cl, 3 Tl–Cl | 0.31 | 0.207 | 0.193 | 0.193 |
| (1 3 −1) | 180 | 441.3 | no | 30 Tl–Cl, 24 Rb–Cl, 24 K–Cl | 0.39 | 0.267 | 0.254 | 0.254 |
| (1 0 −1) | 120 | 217.3 | no | 12 Tl–Cl, 16 Rb–Cl, 12 K–Cl | 0.44 | 0.307 | 0.260 | 0.260 |
| (1 0 −1) | 120 | 217.3 | no | 12 Tl–Cl, 12 K–Cl, 16 Rb–Cl | 0.43 | 0.307 | 0.260 | 0.260 |
| (1 3 −1) | 180 | 441.3 | no | 40 Rb–Cl, 24 K–Cl, 18 Tl–Cl | 0.36 | 0.275 | 0.262 | 0.262 |
| (110) | 120 | 186.3 | no | 6 V–Cl, 11 Rb–Cl, 6 Tl–Cl, 9 K–Cl | 0.85 | 0.413 | 0.360 | 0.360 |
| (110) | 120 | 186.3 | no | 6 V–Cl, 8 Tl–Cl, 13 Rb–Cl, 6 K–Cl | 0.73 | 0.414 | 0.362 | 0.362 |
| (010) | 60 | 128.0 | no | 3 Rb–Cl, 8 K–Cl, 4 V–Cl, 9 Tl–Cl | 1.43 | 0.462 | 0.378 | 0.378 |
| (100) | 120 | 171.3 | no | 8 Tl–Cl, 6 V–Cl, 9 K–Cl, 8 Rb–Cl | 0.96 | 0.443 | 0.381 | 0.381 |
| (110) | 120 | 186.3 | no | 6 V–Cl, 10 Tl–Cl, 13 Rb–Cl, 5 K–Cl | 1.04 | 0.437 | 0.382 | 0.382 |
| (0 1 −1) | 120 | 202.4 | no | 18 Tl–Cl, 6 V–Cl, 8 Rb–Cl, 7 K–Cl | 0.96 | 0.432 | 0.387 | 0.387 |
| (0 1 −1) | 120 | 202.4 | no | 6 V–Cl, 14 Rb–Cl, 9 K–Cl, 10 Tl–Cl | 0.77 | 0.448 | 0.387 | 0.387 |
| (0 1 −1) | 120 | 202.4 | no | 10 Rb–Cl, 6 V–Cl, 11 K–Cl, 13 Tl–Cl | 1.00 | 0.458 | 0.388 | 0.388 |
| (100) | 120 | 171.3 | no | 7 Tl–Cl, 6 V–Cl, 12 Rb–Cl, 6 K–Cl | 0.64 | 0.449 | 0.392 | 0.392 |
| (011) | 120 | 275.2 | no | 10 Rb–Cl, 12 V–Cl, 18 Tl–Cl, 10 K–Cl | 1.15 | 0.479 | 0.403 | 0.403 |
| (011) | 60 | 137.6 | no | 5 Rb–Cl, 6 V–Cl, 9 Tl–Cl, 5 K–Cl | 1.15 | 0.479 | 0.403 | 0.403 |
| (100) | 120 | 171.3 | no | 6 V–Cl, 11 Tl–Cl, 7 K–Cl, 7 Rb–Cl | 0.79 | 0.475 | 0.404 | 0.404 |
| (011) | 60 | 137.6 | no | 6 V–Cl, 3 K–Cl, 12 Rb–Cl, 4 Tl–Cl | 0.97 | 0.487 | 0.427 | 0.426 |
| (0 1 −1) | 120 | 202.4 | no | 6 V–Cl, 16 Rb–Cl, 9 K–Cl, 11 Tl–Cl | 0.72 | 0.503 | 0.428 | 0.428 |
| (001) | 60 | 116.5 | no | 6 V–Cl, 10 Rb–Cl, 4 Tl–Cl, 1 K–Cl | 0.84 | 0.514 | 0.437 | 0.437 |
| (010) | 60 | 128.0 | no | 6 V–Cl, 10 Tl–Cl, 6 Rb–Cl, 4 K–Cl | 2.85 | 0.505 | 0.440 | rejected |
| (001) | 60 | 116.5 | no | 6 V–Cl, 4 Rb–Cl, 4 K–Cl, 4 Tl–Cl | 0.89 | 0.518 | 0.443 | 0.443 |
| (001) | 60 | 116.5 | no | 5 Tl–Cl, 6 V–Cl, 2 K–Cl, 8 Rb–Cl | 2.49 | 0.533 | 0.448 | 0.448 |
| (001) | 60 | 116.5 | no | 5 K–Cl, 6 V–Cl, 1 Tl–Cl, 8 Rb–Cl | 0.58 | 0.524 | 0.451 | 0.451 |
| (012) | 120 | 220.4 | no | 12 V–Cl, 10 Rb–Cl, 8 Tl–Cl, 6 K–Cl | 1.09 | 0.541 | 0.466 | 0.466 |
| (001) | 60 | 116.5 | no | 6 V–Cl, 4 Rb–Cl, 2 K–Cl, 7 Tl–Cl | 0.97 | 0.559 | 0.466 | 0.466 |
| (012) | 120 | 220.4 | no | 12 V–Cl, 6 Tl–Cl, 13 Rb–Cl, 8 K–Cl | 0.99 | 0.547 | 0.467 | 0.468 |
| (1 1 −1) | 120 | 252.2 | no | 20 Rb–Cl, 12 V–Cl, 12 Tl–Cl, 10 K–Cl | 1.36 | 0.517 | 0.470 | 0.470 |
| (−1 1 1) | 120 | 252.3 | no | 12 V–Cl, 20 Rb–Cl, 10 K–Cl, 12 Tl–Cl | 1.19 | 0.516 | 0.474 | 0.474 |
| (100) | 120 | 171.3 | no | 6 V–Cl, 16 Rb–Cl, 8 K–Cl, 7 Tl–Cl | 0.50 | 0.622 | 0.517 | 0.517 |
| (012) | 120 | 220.4 | no | 16 Rb–Cl, 8 Tl–Cl, 12 V–Cl, 5 K–Cl | 0.75 | 0.624 | 0.526 | 0.526 |
| (101) | 120 | 196.4 | no | 12 V–Cl, 10 K–Cl, 9 Tl–Cl, 6 Rb–Cl | 1.61 | 0.658 | 0.527 | 0.527 |
| (111) | 120 | 181.4 | no | 9 Rb–Cl, 7 Tl–Cl, 12 V–Cl, 6 K–Cl | 1.64 | 0.662 | 0.530 | 0.530 |
| (111) | 120 | 181.4 | no | 12 V–Cl, 7 Tl–Cl, 10 Rb–Cl, 4 K–Cl | 1.65 | 0.655 | 0.531 | 0.531 |
| (101) | 120 | 196.4 | no | 12 V–Cl, 5 Tl–Cl, 19 Rb–Cl, 3 K–Cl | 1.61 | 0.658 | 0.532 | 0.532 |
| (011) | 60 | 137.6 | no | 6 V–Cl, 4 K–Cl, 14 Rb–Cl, 5 Tl–Cl | 0.45 | 0.616 | 0.534 | 0.534 |
| (101) | 120 | 196.4 | no | 15 Rb–Cl, 4 K–Cl, 12 V–Cl, 7 Tl–Cl | 1.03 | 0.695 | 0.571 | 0.571 |
| (012) | 120 | 220.4 | no | 18 Rb–Cl, 12 V–Cl, 9 Tl–Cl, 7 K–Cl | 0.56 | 0.718 | 0.608 | 0.608 |
| (111) | 120 | 181.4 | no | 12 V–Cl, 5 Tl–Cl, 12 Rb–Cl, 5 K–Cl | 0.67 | 0.783 | 0.644 | 0.644 |
| (111) | 120 | 181.4 | no | 12 V–Cl, 6 Tl–Cl, 11 Rb–Cl, 4 K–Cl | 1.24 | 0.800 | 0.646 | 0.646 |
| (1 3 −1) | 180 | 441.3 | no | 24 V–Cl, 24 Rb–Cl, 20 Tl–Cl, 20 K–Cl | 2.55 | 0.925 | 0.707 | 0.706 |

A face's best cut is its lowest, though a tie within 5% goes to one with like sides, and then to the one with fewest atoms. The whole ranking took 8 minutes on a machine with 16 CPU cores.

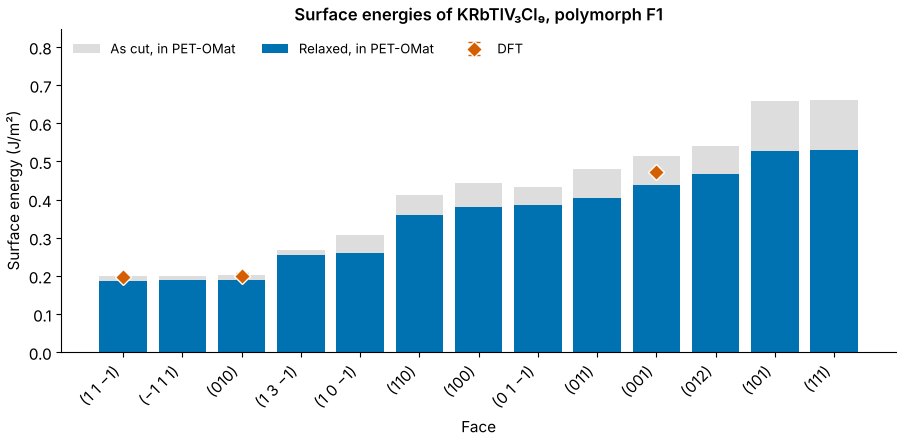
The energy of each face's best cut, before and after relaxing in PET-OMat, and in DFT for the faces that were run there, with their numerical errors where those are larger than the markers.

### The equilibrium shape

By Wulff's construction, the shape of least surface energy for its volume has each face at a distance from the centre in proportion to its γ. A face whose plane lies outside the others' doesn't appear. Where a slab's sides differ, both get their mean energy.

| Face | γ (J/m²) | Share of the area |
| --- | --- | --- |
| (1 1 −1) | 0.188 | 25% |
| (−1 1 1) | 0.189 | 25% |
| (010) | 0.189 | 27% |
| (1 3 −1) | 0.254 | none |
| (1 0 −1) | 0.260 | none |
| (110) | 0.360 | 2% |
| (100) | 0.381 | 2% |
| (0 1 −1) | 0.387 | none |
| (011) | 0.403 | 4% |
| (001) | 0.437 | 6% |
| (012) | 0.466 | 2% |
| (101) | 0.527 | 2% |
| (111) | 0.530 | 5% |

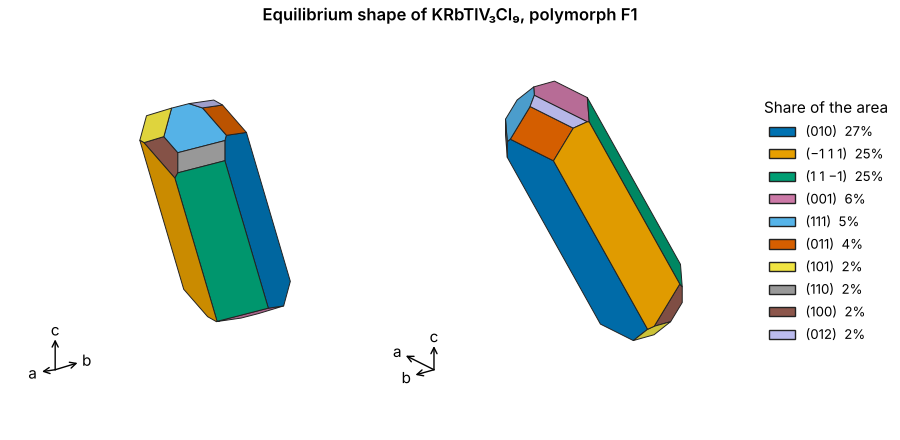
The equilibrium shape by Wulff's construction from PET-OMat's surface energies, seen from two directions. Faces that symmetry makes equal share a colour with their opposites, and the arrows are the cell's edges.

The mean over the area is Σ share × γ = 0.249 J/m², and the faces' spread about it is 46% of that. With the distances in units of γ, the shape has an area of 1.555 and a volume of 0.1289, so its shape factor A/V^(2/3) is 6.10, against (36π)^(1/3) = 4.84 for a sphere. The crystal has 24.93 Å³ an atom, so a particle whose volume is that of a cube of side L has a surface energy per atom of 15.52 meV/Å² × 6.10 × 24.93 Å³/L, which is 47 meV for 5 nm, 12 meV for 20 nm and 2 meV for 100 nm.

### Slabs in DFT

The faces (1 1 −1), (010) and (001) are calculated in r²SCAN+rVV10+U, in VASP with a 600 eV cutoff. Each run starts from PET-OMat's slab. After each DFT point, the next geometry is the least of PET-OMat's energy with its slope corrected to DFT's forces, within 0.2 Å.

#### The (1 1 −1) face

The slab has 120 atoms in 2 repeats of the crystal, and as cut is 10.0 Å thick between its outermost atoms, with 15.9 Å of vacuum. Its surface cell is 13.559 by 18.602 Å at 89.7°, with an area of 252.22 Å², and its k-mesh is 2×1×1. The cut breaks 12 Tl–Cl bonds, 16 Rb–Cl bonds and 12 K–Cl bonds in each surface cell. For speed the projectors are applied in real space, here and in the crystal's run. Its two sides differ, so a dipole correction is applied, and the energy is the mean of the two. The 48 atoms nearest the middle are held.

The crystal itself is calculated first, in a cell with the same surface vectors and a 2×1×3 mesh, so that errors of the mesh cancel. VASP printed:

```
  FREE ENERGIE OF THE ION-ELECTRON SYSTEM (eV)
  ---------------------------------------------------
  free  energy   TOTEN  =      -808.14824863 eV

  energy  without entropy=     -808.14824863  energy(sigma->0) =     -808.14824863

 POSITION                                       TOTAL-FORCE (eV/Angst)
 -----------------------------------------------------------------------------------
      5.00722      4.16567      3.88725        -0.079041     -0.005313      0.046086
      8.48660     19.67741      1.99776         0.082928      0.001286     -0.040375
      1.70486     20.65740      2.02830         0.080000     -0.001097     -0.038942
      6.70792      4.17355      1.01125         0.000681     -0.002024     -0.083742
      5.14260     19.66693      1.95860        -0.082340     -0.000085     -0.043663
      1.61063      5.17764      3.95173         0.076318     -0.005084      0.050101
      8.37786      4.18087      3.91762         0.078580     -0.002823      0.050812
      6.81472     19.68070      4.89998        -0.001794      0.001767      0.087963
     -1.75371      5.15967      3.91206        -0.077551      0.001080      0.044671
     11.80466      2.10051      1.98609        -0.078621     -0.003996     -0.045781
     -0.05039      5.15822      1.03546         0.000581     -0.000848     -0.084056
     -0.00652     20.63958      4.90435        -0.000377      0.002011      0.093502
      5.10974     16.61041      3.94487        -0.077607     -0.000225      0.040388
      8.46581     13.45765      2.05583         0.078971      0.001572     -0.047759
      1.63054     14.42871      1.99354         0.076074      0.004093     -0.044598
      6.78523     16.56781      1.04137         0.000045     -0.004646     -0.093947
      5.09977     13.51400      2.01587        -0.080523     -0.002522     -0.049904
      1.63623     17.52967      3.90772         0.081907      0.005651      0.045149
      8.45339     16.57918      3.95885         0.088494      0.000233      0.047571
      6.77007     13.47698      4.93452        -0.002302      0.004064      0.090044
     -1.72863     17.57683      3.87187        -0.084288      0.003693      0.044736
     11.83434     14.46696      1.97103        -0.085869      0.000086     -0.054289
     -0.02284     17.55214      1.00816        -0.002728      0.000495     -0.095556
     -0.07424     14.46468      4.88616         0.000801      0.006519      0.089896
      5.03138     10.39352      3.93412        -0.077439      0.001170      0.042242
      8.39081      7.26858      2.02152         0.078351      0.000953     -0.039869
      1.62648      8.26360      2.02962         0.080680      0.003040     -0.043891
      6.75271     10.40373      1.04276        -0.000879      0.000130     -0.094368
      5.01566      7.27171      1.99130        -0.075341      0.001481     -0.046672
      1.57418     11.36093      3.96255         0.081816      0.004180      0.045955
      8.37222     10.36405      3.96582         0.082475     -0.004867      0.050045
      6.66243      7.27029      4.89974         0.003098     -0.002233      0.089936
     -1.76941     11.35502      3.91886        -0.082337      0.000588      0.044278
     11.82283      8.27364      1.98440        -0.076265     -0.003991     -0.046488
     -0.09559     11.35657      1.02454         0.003424      0.001222     -0.092474
     -0.04410      8.26871      4.91351        -0.002384      0.000536      0.088143
      3.31971      4.70156      0.97457        -0.003456     -0.006740      0.001740
     10.14873     10.85064      0.98663         0.000334      0.005711     -0.006688
     10.10627      4.64187      0.98485         0.004518     -0.003775      0.006471
      3.31309      7.74084      4.95592        -0.001217     -0.003359      0.007985
      6.79926     21.23291      2.95178        -0.002028     -0.011396      0.001131
     -0.06364      3.60650      2.98062         0.005728      0.003440      0.001614
      6.69074      5.73070      2.95674         0.002017     -0.010602      0.001382
     -0.01581     19.10452      2.94230        -0.002862      0.004260      0.000654
      6.78651     15.04057      2.99470        -0.003162     -0.000223     -0.004636
     -0.04837     15.99611      2.93702         0.000610      0.008265      0.000747
      6.80218     18.13786      2.96088         0.001600     -0.003948      0.005392
     -0.08064     12.89935      2.96216         0.000030      0.008548     -0.007878
      6.70069      8.83454      2.96790        -0.004614     -0.007815      0.001149
     -0.07087      9.80368      2.96949         0.000051      0.006048      0.000497
      6.74262     11.94104      2.99251        -0.001155      0.002996     -0.003701
     -0.06312      6.71007      2.97022        -0.005873      0.000780      0.001863
     10.11889      7.84609      4.97247         0.002728     -0.009654      0.009440
      3.42208     20.05759      4.97530        -0.002842      0.001439     -0.003217
      3.35236     13.91487      4.96642        -0.003659      0.008906     -0.010636
      3.30714     10.97976      0.95518        -0.004034      0.005000     -0.011177
     10.14823     17.01338      0.95387         0.001070      0.002453      0.001417
     10.15455     20.23711      4.95224         0.004651     -0.002714     -0.001513
      3.38724     17.10000      0.96206         0.001520     -0.003124      0.002850
     10.13352     14.02750      4.97741         0.002513     -0.000594     -0.000026
 -----------------------------------------------------------------------------------
    total drift:                               -0.001602      0.005063     -0.004750
```

Its 60 atoms have −808.1482 eV, or −13.46914 eV each, and its largest force is 0.102 eV/Å. Those leftover forces are taken off the slab's, and the work that they do is added back to its energy, so that only the face moves the atoms.

The slab's point 1:

```
       N       E                     dE             d eps       ncg     rms          rms(c)
DAV:   1    -0.160930530786E+04   -0.16093E+04   -0.28127E+01  8145   0.149E+01    0.764E+00
DAV:   2    -0.160958845311E+04   -0.28315E+00   -0.35635E+00 10680   0.630E+00    0.455E+01
DAV:   3    -0.160961671033E+04   -0.28257E-01   -0.33116E-01 10755   0.202E+00    0.463E+01
DAV:   4    -0.160960805548E+04    0.86549E-02   -0.63732E-02 10935   0.778E-01    0.435E+01
DAV:   5    -0.160958921158E+04    0.18844E-01   -0.16439E-01  9990   0.797E-01    0.198E+01
DAV:   6    -0.160962174618E+04   -0.32535E-01   -0.43678E-01  9975   0.125E+00    0.156E+01
DAV:   7    -0.160966480610E+04   -0.43060E-01   -0.17736E-01 10785   0.936E-01    0.207E+01
DAV:   8    -0.160968149236E+04   -0.16686E-01   -0.63573E-02 10560   0.606E-01    0.220E+01
DAV:   9    -0.160967799246E+04    0.34999E-02   -0.43675E-02 10320   0.500E-01    0.180E+01
DAV:  10    -0.160966990822E+04    0.80842E-02   -0.42266E-02  9930   0.546E-01    0.107E+01
DAV:  11    -0.160966444574E+04    0.54625E-02   -0.54013E-02 10050   0.531E-01    0.175E+00
DAV:  12    -0.160966880823E+04   -0.43625E-02   -0.22291E-02  9930   0.403E-01    0.196E+00
DAV:  13    -0.160966916931E+04   -0.36108E-03   -0.43484E-03 10245   0.145E-01    0.768E-01
DAV:  14    -0.160966972915E+04   -0.55984E-03   -0.14631E-03  8640   0.823E-02    0.712E-01
DAV:  15    -0.160967127945E+04   -0.15503E-02   -0.11416E-03  9285   0.844E-02    0.399E-01
DAV:  16    -0.160967255537E+04   -0.12759E-02   -0.92424E-04  9240   0.696E-02    0.595E-01
DAV:  17    -0.160967276220E+04   -0.20683E-03   -0.14141E-04  4995   0.529E-02    0.148E-01
DAV:  18    -0.160967296338E+04   -0.20117E-03   -0.95844E-05  4815   0.465E-02    0.233E-01
DAV:  19    -0.160967369809E+04   -0.73471E-03   -0.26500E-04  6480   0.490E-02    0.240E-01
DAV:  20    -0.160967453372E+04   -0.83562E-03   -0.29891E-04  7185   0.481E-02    0.672E-02
DAV:  21    -0.160967492500E+04   -0.39129E-03   -0.89056E-05  5175   0.388E-02    0.150E-01
DAV:  22    -0.160967586664E+04   -0.94164E-03   -0.49939E-04  7455   0.571E-02    0.139E-01
DAV:  23    -0.160967607222E+04   -0.20557E-03   -0.14309E-04  5580   0.435E-02    0.690E-02
DAV:  24    -0.160967610350E+04   -0.31284E-04   -0.43095E-05  4695   0.410E-02
   1 F= -.16096761E+04 E0= -.16096761E+04  d E =-.298880E-25  mag=    72.0000

  FREE ENERGIE OF THE ION-ELECTRON SYSTEM (eV)
  ---------------------------------------------------
  free  energy   TOTEN  =     -1609.67610350 eV

  energy  without entropy=    -1609.67610350  energy(sigma->0) =    -1609.67610350

 dipolmoment           0.000000      0.000000     -0.176154 electrons x Angstroem

 POSITION                                       TOTAL-FORCE (eV/Angst)
 -----------------------------------------------------------------------------------
     13.55076     17.55171      7.97725         0.005341     -0.030100     -0.175259
      6.71323      4.19345      7.99384         0.002945      0.010369     -0.153378
     13.45395     11.35135      7.99085        -0.007330     -0.049443     -0.100461
     13.51660      5.16497      7.99981        -0.003841     -0.094550     -0.092385
      6.79397     16.57849      8.02302         0.012797      0.044861     -0.191804
      6.75776     10.41019      8.01708         0.000140      0.014801     -0.145223
      5.02357      1.07319      8.97310        -0.160719     -0.090855     -0.102307
     11.80827     14.46072      8.95735        -0.171741      0.106075     -0.075935
     11.80589      8.25802      8.95054        -0.115696      0.018074      0.001839
     11.78822      2.09163      8.97257        -0.105537      0.003712     -0.055697
      4.99340      7.28576      8.98310        -0.092739     -0.010310     -0.044413
      1.63179     14.41542      8.95160         0.166554      0.116300     -0.055724
      8.42189      1.08914      9.00565         0.160168     -0.118531     -0.104650
      5.07941     13.52392      8.99980        -0.106697      0.000661     -0.056520
      8.40164      7.27898      8.99267         0.084723     -0.017090     -0.044424
      1.62379      2.05322      8.99309         0.101016      0.010910     -0.050557
      1.62361      8.25698      8.97340         0.114563      0.027243      0.013378
      8.47214     13.46759      9.04021         0.093092     -0.019245     -0.058854
     11.83056     17.57683     10.86800        -0.057677     -0.011925     -0.140061
      5.00722      4.16567     10.88338         0.000491      0.016378      0.043334
      1.63623     17.52967     10.90385         0.082304     -0.026540     -0.131767
     11.80548      5.15967     10.90819         0.019196      0.010131      0.006520
      8.37786      4.18087     10.91375        -0.006409      0.015542      0.032242
     11.78977     11.35502     10.91499         0.007630     -0.013575      0.036011
      5.03138     10.39352     10.93025        -0.009224      0.005453     -0.009328
      5.10974     16.61041     10.94100        -0.083645      0.014234     -0.104421
      1.61063      5.17764     10.94786        -0.006878      0.002436      0.007466
      8.45339     16.57918     10.95498         0.076525      0.020692     -0.096514
      1.57418     11.36093     10.95868        -0.018752     -0.012643     -0.044224
      8.37222     10.36405     10.96195         0.006446      0.011118      0.013690
     13.48495     14.46468     11.88229         0.010768     -0.020967     -0.082455
      6.66243      7.27029     11.89587         0.011622      0.027265     -0.051211
      6.72735      1.07934     11.89611        -0.004888      0.041766     -0.006412
     13.46530      2.03822     11.90047         0.012206      0.003822     -0.087055
     13.51509      8.26871     11.90964         0.005676     -0.009086     -0.119183
      6.77007     13.47698     11.93065        -0.008956      0.011632     -0.046012
      9.98545      5.16242     13.93558         0.002405     -0.012814      0.057059
      3.24440     10.38519     13.93866        -0.002498      0.028697      0.057206
     10.00007     17.56821     13.95196         0.002046     -0.031655      0.031202
     10.04527     11.36986     13.96288        -0.009657     -0.023603      0.041120
      3.23433      4.17808     13.96878         0.005910      0.027353     -0.000823
      3.28919     16.61537     13.97018        -0.008427      0.004436      0.049623
      1.59171      7.27721     14.88601        -0.017021      0.016963     -0.003257
      8.28345      2.07724     14.89845        -0.061432     -0.016407      0.121584
      8.35931     14.48528     14.91181        -0.018304     -0.020990      0.023338
      8.34114      8.31214     14.91350        -0.063212     -0.044710      0.138882
      1.55214     13.48334     14.91871         0.012644     -0.017477     -0.034891
     11.63884      2.03899     14.92095         0.039144     -0.010800     -0.002688
      4.93570      7.28769     14.92517         0.073841      0.026987      0.128793
      1.54888      1.12428     14.94328        -0.017866     -0.010957     -0.009496
      4.92728     13.48021     14.94894         0.005916     -0.008705      0.020667
     11.71315      8.26768     14.95572         0.026627     -0.004794     -0.016343
     11.72214     14.47524     14.95704        -0.011776     -0.007559     -0.030137
      4.91492      1.06793     14.98325         0.070762      0.011319      0.131717
      8.27900      5.16826     16.81205        -0.169609      0.132151      0.114776
      1.53726     10.38802     16.84128        -0.099023     -0.025336      0.015476
     11.66907      5.13103     16.84564         0.100728      0.009493      0.043654
      8.33456     11.35775     16.86675        -0.100578      0.023758      0.020055
      4.93920     10.39865     16.85661         0.162677     -0.101216      0.066658
      8.30069     17.56612     16.84097        -0.138457      0.093896      0.088413
      1.54390     16.60610     16.86335        -0.076168     -0.017208      0.044036
      1.53468      4.22732     16.86283        -0.079240     -0.015326      0.048467
     11.72706     11.37508     16.88551         0.111920      0.018241      0.020335
      4.93907      4.19115     16.87210         0.144313     -0.066786      0.101653
     11.69832     17.56403     16.88097         0.093715      0.013017      0.052582
      4.93903     16.57512     16.88337         0.094578     -0.004960      0.058869
      9.94679      2.06419     17.83486        -0.071549     -0.026412      0.171061
      3.18621     13.47967     17.85547         0.000247      0.074092      0.118058
      3.23918      7.30567     17.84031         0.076607      0.020259      0.168706
     10.02267      8.24967     17.85425        -0.086426     -0.069160      0.142694
     10.04724     14.45720     17.85867        -0.003018     -0.007545      0.144681
      3.19972      1.10866     17.87571         0.052389      0.029424      0.184995
      3.29212      4.68372      8.27660        -0.001174     -0.000468      0.101052
     10.09642      4.68994      8.27645        -0.000233     -0.001924      0.106179
     10.10650     10.86926      8.28731        -0.020811     -0.008057      0.108352
      3.31309      7.74084     11.95205        -0.002711      0.015988     -0.005139
     13.41537     10.91319     13.90199        -0.001318     -0.017516     -0.005556
      6.64275     10.85351     13.91226         0.004516      0.000974      0.003318
      6.68520     17.06228     13.91404        -0.003745      0.002529     -0.000585
     13.43080     13.96668     17.56821        -0.000659      0.008018     -0.102227
     13.51114     15.98707      9.90296        -0.002276      0.016214      0.019313
     13.45889      0.50705      9.90176        -0.004793      0.014295      0.054591
      6.70921      2.63315      9.91473        -0.003766      0.009107      0.048447
      6.69174      5.74475      9.92397         0.001369      0.000547      0.029784
      6.80125     18.14828      9.94040         0.009978     -0.021041      0.015376
     13.47594     12.90142      9.92023        -0.002368     -0.007640      0.054185
      6.70076      8.83297      9.92674        -0.008553      0.001723      0.044568
     13.48688      9.79373      9.92867        -0.000869      0.007979      0.025843
     13.49660      6.71452      9.92197        -0.010054      0.001561      0.070123
     13.49474      3.60089      9.93913         0.006610      0.012428      0.022081
      6.73981     11.95046      9.95869        -0.008163     -0.000302      0.028181
      6.78600     15.03952      9.95993        -0.011524     -0.015372      0.047428
      9.96566      3.60540     15.89356         0.020328      0.006356     -0.049307
      9.99826      6.70741     15.89987        -0.012376      0.000703     -0.021215
      3.24654      8.85466     15.90386         0.018280     -0.009936     -0.037576
      3.23014     11.93807     15.92074        -0.001615      0.006037     -0.063017
      3.25097      5.74660     15.91496        -0.009899     -0.006005     -0.031424
      9.92930      0.50036     15.90999        -0.004991      0.005852     -0.023778
      3.23887     15.05078     15.92393        -0.007345      0.003436     -0.019084
     10.02274     16.01506     15.93029         0.001543      0.008466     -0.040609
     10.02942     12.90835     15.92405         0.001534      0.001684     -0.036261
     10.03297      9.81977     15.94117         0.011957     -0.001705     -0.057350
      3.27896     18.14856     15.95159        -0.003010     -0.008536     -0.041670
      3.23375      2.65952     15.94038         0.002776     -0.003711     -0.029529
      3.29479     10.93442      8.09855         0.023835     -0.005410      0.106681
      3.35236     13.91487     11.96255        -0.000730      0.009763     -0.009967
     10.11889      7.84609     11.96859         0.001474     -0.009474      0.009554
      3.33471      1.45623     11.97142        -0.011116     -0.003705      0.004680
     13.40280     17.19139     13.88259         0.001358      0.003985     -0.020590
     13.36992      1.57397     17.75459        -0.011551      0.013145     -0.109050
      6.65239     13.97795     17.77733        -0.016328     -0.005836     -0.102356
     13.43556      7.72640     17.75928        -0.014748     -0.002344     -0.119868
     10.14417     17.09175      7.92880         0.009868     -0.007170      0.481086
      3.37948     17.05144      7.94108         0.000781      0.002989      0.501822
     10.06718      1.63575     11.94837         0.008723     -0.015090     -0.007494
     10.13352     14.02750     11.97354        -0.010718      0.004562     -0.016777
      6.59734      4.62366     13.88129         0.010708      0.005883      0.010957
     13.39553      4.71028     13.88947        -0.000147     -0.010180      0.012752
      6.62647      7.76119     17.89158         0.001403      0.009613     -0.493149
      6.59154      1.58922     17.94344        -0.005132     -0.006690     -0.499747
 -----------------------------------------------------------------------------------
    total drift:                               -0.018030      0.012850      0.005696
```

The slab's point 2:

```
       N       E                     dE             d eps       ncg     rms          rms(c)
DAV:   1    -0.161002240786E+04   -0.16100E+04   -0.42025E-05  4860   0.439E-02    0.877E-01
DAV:   2    -0.161002255859E+04   -0.15074E-03   -0.11589E-04  5115   0.526E-02    0.667E-01
DAV:   3    -0.161002298492E+04   -0.42632E-03   -0.92480E-04  7680   0.565E-02    0.317E-01
DAV:   4    -0.161002358954E+04   -0.60462E-03   -0.96797E-04  8295   0.658E-02    0.209E-01
DAV:   5    -0.161002360140E+04   -0.11863E-04   -0.11156E-04  5505   0.428E-02    0.170E-01
DAV:   6    -0.161002369089E+04   -0.89495E-04   -0.36607E-05  4650   0.389E-02    0.121E-01
DAV:   7    -0.161002418806E+04   -0.49717E-03   -0.19887E-04  6120   0.393E-02    0.764E-02
DAV:   8    -0.161002449697E+04   -0.30891E-03   -0.90275E-05  5160   0.376E-02    0.337E-02
DAV:   9    -0.161002457418E+04   -0.77209E-04   -0.28066E-05  4635   0.326E-02    0.120E-02
DAV:  10    -0.161002502900E+04   -0.45483E-03   -0.22899E-04  6210   0.366E-02    0.359E-02
DAV:  11    -0.161002533690E+04   -0.30789E-03   -0.92377E-05  5385   0.353E-02    0.200E-02
DAV:  12    -0.161002564082E+04   -0.30392E-03   -0.25747E-04  6705   0.383E-02    0.188E-02
DAV:  13    -0.161002573601E+04   -0.95185E-04   -0.72890E-05  5235   0.333E-02    0.145E-02
DAV:  14    -0.161002577628E+04   -0.40270E-04   -0.28945E-05  4650   0.338E-02    0.583E-03
DAV:  15    -0.161002585642E+04   -0.80147E-04   -0.23917E-05  4635   0.286E-02    0.762E-03
DAV:  16    -0.161002590667E+04   -0.50246E-04   -0.18528E-05  4620   0.286E-02    0.800E-03
DAV:  17    -0.161002598323E+04   -0.76560E-04   -0.15832E-05  4440   0.229E-02    0.507E-03
DAV:  18    -0.161002606873E+04   -0.85501E-04   -0.14729E-05  4365   0.253E-02    0.573E-03
DAV:  19    -0.161002613023E+04   -0.61501E-04   -0.16001E-05  4470   0.217E-02    0.611E-03
DAV:  20    -0.161002614404E+04   -0.13812E-04   -0.11750E-05  4605   0.236E-02
   1 F= -.16100261E+04 E0= -.16100261E+04  d E =-.861255E-12  mag=    72.0000

  FREE ENERGIE OF THE ION-ELECTRON SYSTEM (eV)
  ---------------------------------------------------
  free  energy   TOTEN  =     -1610.02614404 eV

  energy  without entropy=    -1610.02614404  energy(sigma->0) =    -1610.02614404

 dipolmoment           0.000000      0.000000     -0.167635 electrons x Angstroem
```

The slab's point 3, which is its lowest:

```
       N       E                     dE             d eps       ncg     rms          rms(c)
DAV:   1    -0.160008046394E+04   -0.16001E+04   -0.35899E+03  8715   0.123E+02    0.772E+00
DAV:   2    -0.160938079346E+04   -0.93003E+01   -0.85033E+01 10245   0.212E+01    0.287E+00
DAV:   3    -0.161005915094E+04   -0.67836E+00   -0.67311E+00 10980   0.882E+00    0.205E+00
DAV:   4    -0.161013639759E+04   -0.77247E-01   -0.91030E-01 10830   0.242E+00    0.152E+00
DAV:   5    -0.161013283661E+04    0.35610E-02   -0.17801E-01 10470   0.127E+00    0.864E-01
DAV:   6    -0.161013943592E+04   -0.65993E-02   -0.10528E-01 10140   0.592E-01    0.360E-01
DAV:   7    -0.161014267268E+04   -0.32368E-02   -0.24893E-02 10440   0.481E-01    0.369E-01
DAV:   8    -0.161014269573E+04   -0.23052E-04   -0.28243E-03 10500   0.150E-01    0.391E-01
DAV:   9    -0.161014269606E+04   -0.33223E-06   -0.49847E-04  6435   0.694E-02    0.414E-01
DAV:  10    -0.161014360450E+04   -0.90844E-03   -0.23568E-03  8265   0.105E-01    0.252E-01
DAV:  11    -0.161014512543E+04   -0.15209E-02   -0.39596E-03  9720   0.123E-01    0.153E-01
DAV:  12    -0.161014495318E+04    0.17225E-03   -0.71601E-04  8955   0.923E-02    0.143E-01
DAV:  13    -0.161014517360E+04   -0.22041E-03   -0.14404E-04  6225   0.351E-02    0.126E-01
DAV:  14    -0.161014590881E+04   -0.73521E-03   -0.58611E-04  6930   0.596E-02    0.749E-02
DAV:  15    -0.161014643385E+04   -0.52504E-03   -0.43463E-04  8190   0.503E-02    0.544E-02
DAV:  16    -0.161014654146E+04   -0.10761E-03   -0.36147E-05  4680   0.403E-02    0.419E-02
DAV:  17    -0.161014687921E+04   -0.33775E-03   -0.17407E-04  6120   0.364E-02    0.247E-02
DAV:  18    -0.161014720067E+04   -0.32147E-03   -0.13199E-04  6255   0.369E-02    0.160E-02
DAV:  19    -0.161014732746E+04   -0.12678E-03   -0.38189E-05  4770   0.324E-02    0.127E-02
DAV:  20    -0.161014748458E+04   -0.15712E-03   -0.73747E-05  5295   0.336E-02    0.109E-02
DAV:  21    -0.161014756360E+04   -0.79020E-04   -0.34550E-05  4755   0.326E-02    0.630E-03
DAV:  22    -0.161014769201E+04   -0.12841E-03   -0.87590E-05  5325   0.312E-02    0.426E-03
DAV:  23    -0.161014773148E+04   -0.39471E-04   -0.25954E-05  4650   0.334E-02    0.477E-03
DAV:  24    -0.161014777727E+04   -0.45785E-04   -0.27182E-05  4650   0.267E-02    0.434E-03
DAV:  25    -0.161014780369E+04   -0.26424E-04   -0.22432E-05  4635   0.307E-02
   1 F= -.16101478E+04 E0= -.16101478E+04  d E =-.239418E-12  mag=    72.0000

  FREE ENERGIE OF THE ION-ELECTRON SYSTEM (eV)
  ---------------------------------------------------
  free  energy   TOTEN  =     -1610.14780369 eV

  energy  without entropy=    -1610.14780369  energy(sigma->0) =    -1610.14780369

 dipolmoment           0.000000      0.000000     -0.178832 electrons x Angstroem

 POSITION                                       TOTAL-FORCE (eV/Angst)
 -----------------------------------------------------------------------------------
     13.55078     17.54296      7.98478         0.001112     -0.005436     -0.086307
      6.71275      4.20072      7.99100         0.000587     -0.000404     -0.087039
     13.45320     11.33191      8.00511         0.002564      0.002187     -0.093323
     13.51306      5.14500      8.01288        -0.000102     -0.006804     -0.084683
      6.79824     16.58451      8.02503        -0.007387      0.000484     -0.082514
      6.75495     10.41271      8.01842        -0.000216      0.002059     -0.093468
      5.02087      1.07973      8.97568        -0.096859     -0.036069     -0.044655
     11.80397     14.45333      8.97821        -0.097948      0.024838     -0.048972
     11.79117      8.25571      8.99301        -0.077035     -0.006086     -0.048322
     11.77846      2.09089      8.98922        -0.075843     -0.008387     -0.040910
      4.98720      7.28706      8.99759        -0.074293      0.002627     -0.047399
      1.64281     14.41459      8.98203         0.091682      0.041642     -0.045511
      8.41890      1.08937      8.99992         0.092647     -0.021912     -0.033179
      5.07199     13.52323      9.01304        -0.076459      0.005045     -0.045751
      8.39971      7.27979      8.99918         0.076759      0.001041     -0.040388
      1.62855      2.05426      9.00536         0.073870     -0.006294     -0.036999
      1.63899      8.25500      9.02298         0.080392     -0.000221     -0.046614
      8.47279     13.45975      9.04598         0.075637      0.009374     -0.042337
     11.83056     17.57683     10.86800        -0.018495     -0.001544      0.028414
      5.00722      4.16567     10.88338         0.008502      0.015505      0.091218
      1.63623     17.52967     10.90385         0.059185     -0.012069      0.009441
     11.80548      5.15967     10.90819        -0.000053     -0.004664      0.083242
      8.37786      4.18087     10.91375        -0.012742      0.014552      0.078773
     11.78977     11.35502     10.91499        -0.016563     -0.007333      0.111252
      5.03138     10.39352     10.93025        -0.008598     -0.000255      0.058787
      5.10974     16.61041     10.94100        -0.054093      0.011635      0.011493
      1.61063      5.17764     10.94786         0.000898     -0.014729      0.078910
      8.45339     16.57918     10.95498         0.040817      0.020519      0.008731
      1.57418     11.36093     10.95868         0.006562     -0.016863      0.033387
      8.37222     10.36405     10.96195        -0.008561      0.004599      0.072101
     13.48495     14.46468     11.88229         0.005432     -0.004303     -0.021052
      6.66243      7.27029     11.89587         0.013618      0.029800     -0.000964
      6.72735      1.07934     11.89611        -0.004512      0.025032      0.000647
     13.46530      2.03822     11.90047         0.009562     -0.037002     -0.037019
     13.51509      8.26871     11.90964        -0.001991     -0.027652      0.006401
      6.77007     13.47698     11.93065        -0.008054      0.032945     -0.024358
      9.98545      5.16242     13.93558         0.007562     -0.032094      0.028635
      3.24440     10.38519     13.93866        -0.003404      0.034677     -0.022548
     10.00007     17.56821     13.95196         0.011211     -0.031242     -0.011225
     10.04527     11.36986     13.96288        -0.007460     -0.038408     -0.035577
      3.23433      4.17808     13.96878        -0.006077      0.034334     -0.007122
      3.28919     16.61537     13.97018        -0.008799      0.044593     -0.010788
      1.59171      7.27721     14.88601        -0.023738      0.024159     -0.058271
      8.28345      2.07724     14.89845        -0.040489     -0.032066      0.031650
      8.35931     14.48528     14.91181        -0.024081     -0.014758     -0.032398
      8.34114      8.31214     14.91350        -0.039465     -0.045512      0.008377
      1.55214     13.48334     14.91871         0.003661      0.008202     -0.101141
     11.63884      2.03899     14.92095         0.037004     -0.017302     -0.051877
      4.93570      7.28769     14.92517         0.054567      0.022570     -0.018740
      1.54888      1.12428     14.94328        -0.021964     -0.005551     -0.053442
      4.92728     13.48021     14.94894         0.013725      0.015881     -0.052976
     11.71315      8.26768     14.95572         0.031931     -0.014932     -0.080505
     11.72214     14.47524     14.95704        -0.000853      0.005112     -0.102697
      4.91492      1.06793     14.98325         0.023422      0.015273     -0.005571
      8.28146      5.16916     16.80502        -0.105255      0.039374      0.053951
      1.53049     10.39091     16.81325        -0.079800     -0.003989      0.046524
     11.67690      5.12362     16.83843         0.086933      0.009251      0.037163
      8.32935     11.35984     16.83673        -0.072995     -0.006251      0.041201
      4.94659     10.40837     16.82451         0.101668     -0.037104      0.059849
      8.30674     17.55786     16.83091        -0.097959      0.041588      0.054440
      1.54206     16.60505     16.85288        -0.075388      0.002534      0.042098
      1.53294      4.23242     16.86634        -0.083639     -0.004029      0.029157
     11.74389     11.38068     16.85264         0.075168     -0.005231      0.050231
      4.92946      4.20625     16.86406         0.114851     -0.037950      0.056066
     11.70596     17.55788     16.87346         0.081306      0.004746      0.045694
      4.94314     16.58310     16.86825         0.079302      0.001160      0.047482
      9.94199      2.05466     17.83433        -0.008755      0.000560      0.084259
      3.18486     13.50178     17.84717         0.003040      0.001261      0.091051
      3.25304      7.31972     17.83771         0.003022      0.005890      0.084868
     10.01293      8.23511     17.84483        -0.009439     -0.003642      0.086863
     10.04654     14.45009     17.85712        -0.003673     -0.000461      0.090200
      3.19806      1.11621     17.87839         0.003218      0.008742      0.084219
      3.28440      4.68819      8.33254        -0.001373     -0.004894     -0.006955
     10.09140      4.68282      8.33298         0.001952     -0.003599     -0.003161
     10.07843     10.83621      8.35413         0.006570      0.003565     -0.007212
      3.31309      7.74084     11.95205        -0.012779      0.018970     -0.009368
     13.41537     10.91319     13.90199         0.001652     -0.015986     -0.012167
      6.64275     10.85351     13.91226        -0.000247      0.025491     -0.010279
      6.68520     17.06228     13.91404         0.001747     -0.016546      0.016117
     13.42744     13.98477     17.50983        -0.000533     -0.003490      0.008710
     13.51042     15.98229      9.90055         0.004393     -0.004566     -0.010501
     13.45785      0.50962      9.89417        -0.001794      0.007773     -0.001597
      6.70955      2.63632      9.91327        -0.001908      0.003084      0.007549
      6.69000      5.74647      9.92540         0.002371     -0.014152     -0.001639
      6.80108     18.15275      9.92986        -0.000004      0.000186     -0.007574
     13.47754     12.89581      9.92891        -0.001053     -0.002725     -0.001607
      6.69917      8.83462      9.93106        -0.006377     -0.007450     -0.001568
     13.48610      9.79069      9.94266         0.000087      0.009864      0.000133
     13.49539      6.71014      9.93544        -0.005907      0.002136      0.001855
     13.49349      3.59700      9.94755         0.005929      0.009719     -0.000681
      6.73664     11.94994      9.96346        -0.001944     -0.000680     -0.005416
      6.78558     15.03465      9.95165        -0.003491     -0.001558     -0.006653
      9.97104      3.60405     15.89701         0.000133      0.005679     -0.004652
     10.00778      6.70146     15.89852        -0.018164     -0.000150      0.007071
      3.24226      8.85960     15.89902         0.015838     -0.009478      0.006429
      3.22965     11.94542     15.91125        -0.009018     -0.007176     -0.001070
      3.24367      5.75101     15.91935         0.000129      0.003084      0.002262
      9.93981      0.49489     15.91304        -0.018783      0.010572      0.001663
      3.23985     15.05654     15.91673        -0.002213     -0.013050      0.006898
     10.02399     16.01087     15.92766         0.004890      0.003590     -0.000002
     10.03199     12.90862     15.91552        -0.008677      0.003129      0.002585
     10.04134      9.81971     15.93820        -0.003364      0.003696      0.004121
      3.27167     18.15082     15.95675         0.004587     -0.000478     -0.000247
      3.22381      2.66493     15.94474         0.016549      0.003892      0.007352
      3.31342     10.91490      8.16777        -0.007642      0.006087     -0.013601
      3.35236     13.91487     11.96255        -0.008662     -0.017458      0.013184
     10.11889      7.84609     11.96859         0.006493     -0.014251      0.012651
      3.33471      1.45623     11.97142        -0.013455      0.027259      0.010687
     13.40280     17.19139     13.88259         0.000615     -0.003276     -0.005552
     13.35906      1.58884     17.70606        -0.004411      0.007061     -0.003746
      6.64053     13.97764     17.71423         0.002470     -0.009627      0.014541
     13.43751      7.72249     17.69509        -0.000596      0.001285     -0.000226
     10.13096     17.05600      8.30304         0.000545     -0.002091      0.018867
      3.37814     17.04797      8.31630         0.003592     -0.003532      0.063111
     10.06718      1.63575     11.94837         0.010680      0.009087     -0.019347
     10.13352     14.02750     11.97354         0.005453     -0.034814     -0.001860
      6.59734      4.62366     13.88129         0.005557      0.013964     -0.006601
     13.39553      4.71028     13.88947         0.003562     -0.008649      0.010172
      6.63984      7.79339     17.52605        -0.000261     -0.000139     -0.060524
      6.59630      1.59732     17.56601         0.008483      0.005401     -0.062285
 -----------------------------------------------------------------------------------
    total drift:                               -0.007431      0.018370      0.026217

 magnetization (x)

# of ion       s       p       d       f       tot
--------------------------------------------------
    1        0.000   0.000   0.000   0.000   0.000
    2        0.000   0.000   0.000   0.000   0.000
    3        0.000   0.001   0.000   0.000   0.001
    4        0.000   0.000   0.000   0.000   0.000
    5        0.000   0.000   0.000   0.000   0.000
    6        0.000   0.000   0.000   0.000   0.000
    7        0.000   0.002   0.000   0.000   0.002
    8        0.000   0.001   0.000   0.000   0.002
    9        0.000   0.002   0.000   0.000   0.002
   10        0.000   0.001   0.000   0.000   0.001
   11        0.000   0.001   0.000   0.000   0.002
   12        0.000   0.001   0.000   0.000   0.002
   13        0.000   0.001   0.000   0.000   0.001
   14        0.000   0.002   0.000   0.000   0.002
   15        0.000   0.002   0.000   0.000   0.002
   16        0.000   0.002   0.000   0.000   0.002
   17        0.000   0.001   0.000   0.000   0.002
   18        0.000   0.001   0.000   0.000   0.001
   19        0.000  -0.000   0.000   0.000  -0.000
   20        0.000   0.000   0.000   0.000   0.001
   21        0.000  -0.000   0.000   0.000  -0.000
   22        0.000   0.000   0.000   0.000   0.001
   23        0.000   0.000   0.000   0.000   0.001
   24        0.000   0.000   0.000   0.000   0.001
   25        0.000   0.001   0.000   0.000   0.001
   26        0.000  -0.000   0.000   0.000  -0.000
   27        0.000   0.000   0.000   0.000   0.001
   28        0.000   0.000   0.000   0.000   0.000
   29        0.000   0.001   0.000   0.000   0.001
   30        0.000   0.000   0.000   0.000   0.000
   31        0.000   0.001   0.000   0.000   0.001
   32        0.000   0.001   0.000   0.000   0.001
   33        0.000   0.001   0.000   0.000   0.001
   34        0.000   0.001   0.000   0.000   0.001
   35        0.000   0.001   0.000   0.000   0.002
   36        0.000   0.001   0.000   0.000   0.001
   37        0.000   0.000   0.000   0.000   0.000
   38        0.000   0.001   0.000   0.000   0.001
   39        0.000   0.001   0.000   0.000   0.001
   40        0.000   0.001   0.000   0.000   0.001
   41        0.000   0.000   0.000   0.000   0.001
   42        0.000   0.001   0.000   0.000   0.001
   43        0.000   0.001   0.000   0.000   0.001
   44        0.000  -0.000   0.000   0.000   0.000
   45        0.000   0.001   0.000   0.000   0.001
   46        0.000  -0.000   0.000   0.000   0.000
   47        0.000   0.001   0.000   0.000   0.001
   48        0.000   0.001   0.000   0.000   0.001
   49        0.000  -0.000   0.000   0.000   0.000
   50        0.000   0.001   0.000   0.000   0.002
   51        0.000   0.001   0.000   0.000   0.002
   52        0.000   0.001   0.000   0.000   0.002
   53        0.000   0.000   0.000   0.000   0.001
   54        0.000  -0.000   0.000   0.000  -0.000
   55        0.000   0.001   0.000   0.000   0.001
   56        0.000   0.002   0.000   0.000   0.002
   57        0.000   0.001   0.000   0.000   0.001
   58        0.000   0.002   0.000   0.000   0.002
   59        0.000   0.001   0.000   0.000   0.002
   60        0.000   0.001   0.000   0.000   0.001
   61        0.000   0.002   0.000   0.000   0.002
   62        0.000   0.001   0.000   0.000   0.001
   63        0.000   0.001   0.000   0.000   0.002
   64        0.000   0.001   0.000   0.000   0.002
   65        0.000   0.002   0.000   0.000   0.002
   66        0.000   0.001   0.000   0.000   0.001
   67        0.000   0.000   0.000   0.000   0.001
   68        0.000   0.000   0.000   0.000   0.000
   69        0.000   0.001   0.000   0.000   0.001
   70        0.000   0.000   0.000   0.000   0.000
   71        0.000   0.000   0.000   0.000   0.001
   72        0.000   0.000   0.000   0.000   0.000
   73        0.000  -0.000   0.001   0.000   0.001
   74        0.000  -0.000   0.001   0.000   0.001
   75        0.000  -0.000   0.001   0.000   0.001
   76        0.001  -0.000   0.001   0.000   0.001
   77        0.001  -0.000   0.001   0.000   0.001
   78        0.001  -0.000   0.001   0.000   0.001
   79        0.001  -0.000   0.001   0.000   0.001
   80        0.000  -0.000   0.001   0.000   0.001
   81        0.009   0.011   2.387   0.000   2.407
   82        0.009   0.011   2.391   0.000   2.411
   83        0.009   0.011   2.391   0.000   2.411
   84        0.009   0.011   2.389   0.000   2.409
   85        0.009   0.011   2.385   0.000   2.405
   86        0.009   0.011   2.390   0.000   2.410
   87        0.009   0.011   2.394   0.000   2.413
   88        0.009   0.011   2.388   0.000   2.408
   89        0.009   0.011   2.392   0.000   2.411
   90        0.009   0.011   2.389   0.000   2.408
   91        0.009   0.011   2.388   0.000   2.408
   92        0.009   0.011   2.390   0.000   2.409
   93        0.009   0.011   2.388   0.000   2.408
   94        0.009   0.011   2.389   0.000   2.409
   95        0.009   0.011   2.388   0.000   2.408
   96        0.009   0.011   2.391   0.000   2.411
   97        0.009   0.011   2.388   0.000   2.408
   98        0.009   0.011   2.387   0.000   2.407
   99        0.009   0.011   2.391   0.000   2.411
  100        0.009   0.011   2.390   0.000   2.410
  101        0.009   0.011   2.389   0.000   2.409
  102        0.009   0.011   2.391   0.000   2.411
  103        0.009   0.011   2.391   0.000   2.411
  104        0.009   0.011   2.388   0.000   2.407
  105        0.000  -0.000   0.001   0.000   0.001
  106        0.000  -0.000   0.001   0.000   0.001
  107        0.000  -0.000   0.001   0.000   0.001
  108        0.000  -0.000   0.001   0.000   0.001
  109        0.000  -0.000   0.001   0.000   0.001
  110        0.000  -0.000   0.001   0.000   0.001
  111        0.000  -0.000   0.001   0.000   0.001
  112        0.000  -0.000   0.001   0.000   0.001
  113       -0.001   0.003   0.000   0.000   0.002
  114       -0.001   0.003   0.000   0.000   0.002
  115       -0.002   0.003   0.000   0.000   0.001
  116       -0.002   0.003   0.000   0.000   0.001
  117       -0.002   0.003   0.000   0.000   0.001
  118       -0.002   0.003   0.000   0.000   0.001
  119       -0.001   0.003   0.000   0.000   0.002
  120       -0.001   0.003   0.000   0.000   0.002
--------------------------------------------------
tot          0.218   0.332  57.361   0.014  57.925
```

The whole job in r²SCAN+rVV10+U, with the crystal's run, took 234 minutes on a machine with 60 CPU cores. For each point the relaxation's driver returned the following. Its force is the largest on a free atom, after the crystal's are taken off.

| Point | Energy (eV) | Work added back (eV) | Largest force (eV/Å) | Surface energy (J/m²) | Expected further fall (J/m²) | Electronic cycles |
| --- | --- | --- | --- | --- | --- | --- |
| 1 | −1609.6761 | 0.0674 | 0.500 | 0.2124 | 0.0127 | 24 |
| 2 | −1610.0261 | 0.0861 | 0.270 | 0.2019 | 0.0050 | 20 |
| 3 | −1610.1478 | 0.0524 | 0.063 | 0.1970 | 0.0001 | 25 |

At the lowest point, γ = (E_slab + W − N e_crystal)/2A = (−1610.1478 + (0.0524) − 120 × (−13.46914))/(2 × 252.22) = 0.01229 eV/Å², or 0.197 J/m². PET-OMat gave 0.188. The largest force on a held atom is 0.11 eV/Å. The relaxation ends here, since a further step is expected to gain under 0.004 J/m².

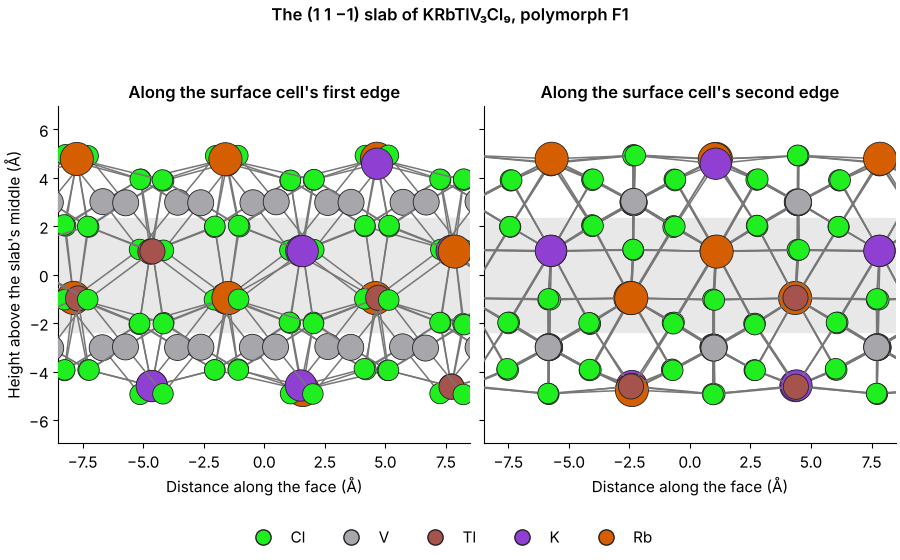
The (1 1 −1) slab at its lowest point in DFT, seen edge on from two directions, with vacuum above and below. The grey band spans the atoms that were held where the crystal has them.

To test the thickness, the same cut is relaxed in PET-OMat with more repeats and a deeper skin of free atoms, in the cut's own symmetry. It returned:

| Atoms | Thickness (Å) | Energy (eV) | Crystal's energy per atom (eV) | γ (J/m²) |
| --- | --- | --- | --- | --- |
| 120 | 9.95 | −567.9117 | −4.781894 | 0.1879 |
| 180 | 15.89 | −854.9244 | −4.781894 | 0.1847 |

Once relaxed it has Cl, Rb, Tl and K outermost. The atom that moved most is K 75, by 0.38 Å. The atoms are numbered in the order of VASP's output. In the table x and y lie in the face and z is the height above the slab's middle, all in Å. The move is from the atom's place in the crystal, and a positive outward move is away from the middle. Neighbours are counted out to the bonds' cutoffs.

| Atom | x | y | z | Move | Outward | Neighbours in the crystal, as cut and relaxed |
| --- | --- | --- | --- | --- | --- | --- |
| Cl 1 | 13.551 | 17.543 | −4.943 | 0.026 | +0.020 | 5, 4, 4 |
| Cl 2 | 6.713 | 4.201 | −4.936 | 0.032 | +0.016 | 6, 4, 4 |
| Cl 3 | 13.453 | 11.332 | −4.922 | 0.031 | +0.016 | 5, 4, 4 |
| Cl 4 | 13.513 | 5.145 | −4.915 | 0.023 | +0.019 | 6, 4, 4 |
| Cl 5 | 6.798 | 16.585 | −4.902 | 0.025 | +0.012 | 5, 4, 4 |
| Cl 6 | 6.755 | 10.413 | −4.909 | 0.022 | +0.020 | 6, 4, 4 |
| Cl 7 | 5.021 | 1.080 | −3.952 | 0.043 | −0.021 | 5, 4, 4 |
| Cl 8 | 11.804 | 14.453 | −3.949 | 0.035 | −0.011 | 5, 4, 4 |
| Cl 9 | 11.791 | 8.256 | −3.934 | 0.038 | −0.012 | 5, 4, 4 |
| Cl 10 | 11.778 | 2.091 | −3.938 | 0.029 | −0.007 | 5, 4, 4 |
| Cl 11 | 4.987 | 7.287 | −3.930 | 0.034 | −0.010 | 6, 5, 5 |
| Cl 12 | 1.643 | 14.415 | −3.945 | 0.020 | +0.008 | 6, 5, 5 |
| Cl 13 | 8.419 | 1.089 | −3.927 | 0.025 | −0.006 | 5, 4, 4 |
| Cl 14 | 5.072 | 13.523 | −3.914 | 0.029 | −0.001 | 5, 4, 4 |
| Cl 15 | 8.400 | 7.280 | −3.928 | 0.023 | +0.018 | 5, 4, 4 |
| Cl 16 | 1.629 | 2.054 | −3.922 | 0.022 | +0.019 | 5, 4, 4 |
| Cl 17 | 1.639 | 8.255 | −3.904 | 0.015 | +0.003 | 5, 4, 4 |
| Cl 18 | 8.473 | 13.460 | −3.881 | 0.009 | +0.006 | 5, 4, 4 |
| Cl 19 | 11.831 | 17.577 | −2.059 | held |  | 5, 5, 5 |
| Cl 20 | 5.007 | 4.166 | −2.044 | held |  | 5, 5, 5 |
| Cl 21 | 1.636 | 17.530 | −2.024 | held |  | 6, 6, 6 |
| Cl 22 | 11.805 | 5.160 | −2.019 | held |  | 5, 5, 5 |
| Cl 23 | 8.378 | 4.181 | −2.014 | held |  | 6, 6, 6 |
| Cl 24 | 11.790 | 11.355 | −2.012 | held |  | 6, 6, 6 |
| Cl 25 | 5.031 | 10.394 | −1.997 | held |  | 6, 6, 6 |
| Cl 26 | 5.110 | 16.610 | −1.986 | held |  | 6, 6, 6 |
| Cl 27 | 1.611 | 5.178 | −1.980 | held |  | 6, 6, 6 |
| Cl 28 | 8.453 | 16.579 | −1.972 | held |  | 5, 5, 5 |
| Cl 29 | 1.574 | 11.361 | −1.969 | held |  | 5, 5, 5 |
| Cl 30 | 8.372 | 10.364 | −1.965 | held |  | 5, 5, 5 |
| Cl 31 | 13.485 | 14.465 | −1.045 | held |  | 5, 5, 5 |
| Cl 32 | 6.662 | 7.270 | −1.032 | held |  | 5, 5, 5 |
| Cl 33 | 6.727 | 1.079 | −1.031 | held |  | 5, 5, 5 |
| Cl 34 | 13.465 | 2.038 | −1.027 | held |  | 6, 6, 6 |
| Cl 35 | 13.515 | 8.269 | −1.018 | held |  | 5, 5, 5 |
| Cl 36 | 6.770 | 13.477 | −0.997 | held |  | 5, 5, 5 |
| Cl 37 | 9.985 | 5.162 | 1.008 | held |  | 5, 5, 5 |
| Cl 38 | 3.244 | 10.385 | 1.011 | held |  | 6, 6, 6 |
| Cl 39 | 10.000 | 17.568 | 1.025 | held |  | 5, 5, 5 |
| Cl 40 | 10.045 | 11.370 | 1.035 | held |  | 6, 6, 6 |
| Cl 41 | 3.234 | 4.178 | 1.041 | held |  | 5, 5, 5 |
| Cl 42 | 3.289 | 16.615 | 1.043 | held |  | 6, 6, 6 |
| Cl 43 | 1.592 | 7.277 | 1.959 | held |  | 5, 5, 5 |
| Cl 44 | 8.283 | 2.077 | 1.971 | held |  | 5, 5, 5 |
| Cl 45 | 8.359 | 14.485 | 1.984 | held |  | 5, 5, 5 |
| Cl 46 | 8.341 | 8.312 | 1.986 | held |  | 5, 5, 5 |
| Cl 47 | 1.552 | 13.483 | 1.991 | held |  | 6, 6, 6 |
| Cl 48 | 11.639 | 2.039 | 1.994 | held |  | 6, 6, 6 |
| Cl 49 | 4.936 | 7.288 | 1.998 | held |  | 5, 5, 5 |
| Cl 50 | 1.549 | 1.124 | 2.016 | held |  | 5, 5, 5 |
| Cl 51 | 4.927 | 13.480 | 2.022 | held |  | 5, 5, 5 |
| Cl 52 | 11.713 | 8.268 | 2.028 | held |  | 5, 5, 5 |
| Cl 53 | 11.722 | 14.475 | 2.030 | held |  | 5, 5, 5 |
| Cl 54 | 4.915 | 1.068 | 2.056 | held |  | 5, 5, 5 |
| Cl 55 | 8.281 | 5.169 | 3.878 | 0.019 | +0.006 | 5, 4, 4 |
| Cl 56 | 1.530 | 10.391 | 3.886 | 0.019 | −0.001 | 5, 4, 4 |
| Cl 57 | 11.677 | 5.124 | 3.911 | 0.036 | +0.003 | 6, 5, 5 |
| Cl 58 | 8.329 | 11.360 | 3.909 | 0.017 | −0.003 | 5, 4, 4 |
| Cl 59 | 4.947 | 10.408 | 3.897 | 0.041 | −0.021 | 6, 5, 5 |
| Cl 60 | 8.307 | 17.558 | 3.903 | 0.026 | −0.015 | 6, 5, 5 |
| Cl 61 | 1.542 | 16.605 | 3.925 | 0.027 | −0.009 | 6, 5, 5 |
| Cl 62 | 1.533 | 4.232 | 3.939 | 0.029 | −0.006 | 6, 5, 5 |
| Cl 63 | 11.744 | 11.381 | 3.925 | 0.047 | −0.027 | 6, 5, 5 |
| Cl 64 | 4.929 | 4.206 | 3.937 | 0.039 | −0.022 | 5, 4, 4 |
| Cl 65 | 11.706 | 17.558 | 3.946 | 0.042 | −0.017 | 5, 4, 4 |
| Cl 66 | 4.943 | 16.583 | 3.941 | 0.043 | −0.025 | 5, 4, 4 |
| Cl 67 | 9.942 | 2.055 | 4.907 | 0.030 | +0.021 | 5, 4, 4 |
| Cl 68 | 3.185 | 13.502 | 4.920 | 0.031 | +0.020 | 5, 4, 4 |
| Cl 69 | 3.253 | 7.320 | 4.910 | 0.032 | +0.010 | 5, 4, 4 |
| Cl 70 | 10.013 | 8.235 | 4.917 | 0.023 | +0.013 | 6, 4, 4 |
| Cl 71 | 10.047 | 14.450 | 4.930 | 0.035 | +0.016 | 5, 4, 4 |
| Cl 72 | 3.198 | 1.116 | 4.951 | 0.039 | +0.016 | 5, 4, 4 |
| K 73 | 3.284 | 4.688 | −4.595 | 0.364 | −0.362 | 9, 6, 6 |
| K 74 | 10.091 | 4.683 | −4.594 | 0.355 | −0.352 | 9, 6, 6 |
| K 75 | 10.078 | 10.836 | −4.573 | 0.378 | −0.371 | 9, 6, 6 |
| K 76 | 3.313 | 7.741 | −0.975 | held |  | 9, 9, 9 |
| K 77 | 13.415 | 10.913 | 0.975 | held |  | 9, 9, 9 |
| K 78 | 6.643 | 10.854 | 0.985 | held |  | 9, 9, 9 |
| K 79 | 6.685 | 17.062 | 0.987 | held |  | 9, 9, 9 |
| K 80 | 13.427 | 13.985 | 4.582 | 0.375 | −0.374 | 9, 6, 6 |
| V 81 | 13.510 | 15.982 | −3.027 | 0.035 | +0.033 | 6, 6, 6 |
| V 82 | 13.458 | 0.510 | −3.033 | 0.045 | +0.044 | 6, 6, 6 |
| V 83 | 6.710 | 2.636 | −3.014 | 0.035 | +0.035 | 6, 6, 6 |
| V 84 | 6.690 | 5.746 | −3.002 | 0.032 | +0.027 | 6, 6, 6 |
| V 85 | 6.801 | 18.153 | −2.998 | 0.031 | +0.027 | 6, 6, 6 |
| V 86 | 13.478 | 12.896 | −2.999 | 0.030 | +0.029 | 6, 6, 6 |
| V 87 | 6.699 | 8.835 | −2.996 | 0.033 | +0.033 | 6, 6, 6 |
| V 88 | 13.486 | 9.791 | −2.985 | 0.026 | +0.023 | 6, 6, 6 |
| V 89 | 13.495 | 6.710 | −2.992 | 0.031 | +0.031 | 6, 6, 6 |
| V 90 | 13.493 | 3.597 | −2.980 | 0.031 | +0.029 | 6, 6, 6 |
| V 91 | 6.737 | 11.950 | −2.964 | 0.027 | +0.025 | 6, 6, 6 |
| V 92 | 6.786 | 15.035 | −2.976 | 0.040 | +0.039 | 6, 6, 6 |
| V 93 | 9.971 | 3.604 | 2.970 | 0.035 | +0.033 | 6, 6, 6 |
| V 94 | 10.008 | 6.701 | 2.971 | 0.035 | +0.029 | 6, 6, 6 |
| V 95 | 3.242 | 8.860 | 2.972 | 0.026 | +0.020 | 6, 6, 6 |
| V 96 | 3.230 | 11.945 | 2.984 | 0.027 | +0.027 | 6, 6, 6 |
| V 97 | 3.244 | 5.751 | 2.992 | 0.032 | +0.031 | 6, 6, 6 |
| V 98 | 9.940 | 0.495 | 2.986 | 0.030 | +0.023 | 6, 6, 6 |
| V 99 | 3.240 | 15.057 | 2.989 | 0.024 | +0.021 | 6, 6, 6 |
| V 100 | 10.024 | 16.011 | 3.000 | 0.031 | +0.031 | 6, 6, 6 |
| V 101 | 10.032 | 12.909 | 2.988 | 0.022 | +0.018 | 6, 6, 6 |
| V 102 | 10.041 | 9.820 | 3.011 | 0.032 | +0.030 | 6, 6, 6 |
| V 103 | 3.272 | 18.151 | 3.029 | 0.038 | +0.037 | 6, 6, 6 |
| V 104 | 3.224 | 2.665 | 3.017 | 0.029 | +0.023 | 6, 6, 6 |
| Rb 105 | 3.313 | 10.915 | −4.760 | 0.226 | −0.216 | 12, 8, 8 |
| Rb 106 | 3.352 | 13.915 | −0.965 | held |  | 12, 12, 12 |
| Rb 107 | 10.119 | 7.846 | −0.959 | held |  | 12, 12, 12 |
| Rb 108 | 3.335 | 1.456 | −0.956 | held |  | 12, 12, 12 |
| Rb 109 | 13.403 | 17.191 | 0.955 | held |  | 12, 12, 12 |
| Rb 110 | 13.359 | 1.589 | 4.779 | 0.198 | −0.188 | 12, 8, 8 |
| Rb 111 | 6.641 | 13.978 | 4.787 | 0.203 | −0.186 | 12, 8, 8 |
| Rb 112 | 13.438 | 7.722 | 4.768 | 0.215 | −0.208 | 12, 8, 8 |
| Tl 113 | 10.131 | 17.056 | −4.624 | 0.356 | −0.353 | 9, 6, 6 |
| Tl 114 | 3.378 | 17.048 | −4.611 | 0.362 | −0.358 | 9, 6, 6 |
| Tl 115 | 10.067 | 1.636 | −0.979 | held |  | 9, 9, 9 |
| Tl 116 | 10.134 | 14.027 | −0.954 | held |  | 9, 9, 9 |
| Tl 117 | 6.597 | 4.624 | 0.954 | held |  | 9, 9, 9 |
| Tl 118 | 13.396 | 4.710 | 0.962 | held |  | 9, 9, 9 |
| Tl 119 | 6.640 | 7.793 | 4.599 | 0.360 | −0.354 | 9, 6, 6 |
| Tl 120 | 6.596 | 1.597 | 4.639 | 0.341 | −0.339 | 9, 6, 6 |

These are the cut slab's bonds that have an atom within 2 Å of the outermost ones, with the same pairs of atoms after relaxing.

| Bond | Count | Mean and range as cut (Å) | Relaxed (Å) |
| --- | --- | --- | --- |
| K–Cl | 32 | 3.388 (3.22 to 3.50) | 3.283 (3.11 to 3.48) |
| Rb–Cl | 40 | 3.564 (3.23 to 4.23) | 3.501 (3.22 to 4.12) |
| Tl–Cl | 32 | 3.400 (3.22 to 3.48) | 3.303 (3.12 to 3.47) |
| V–Cl | 144 | 2.481 (2.46 to 2.50) | 2.488 (2.47 to 2.52) |

The surface stress f is the face's pull on the crystal along it. VASP printed these stresses for the slab's lowest point and then for the crystal, where a negative one is tension. x and y are those of the coordinates above, in which the surface cell's edges are (13.559, 0.000) and (0.087, 18.601) Å.

```
  Direction    XX          YY          ZZ          XY          YZ          ZX
  in kB      -0.64574     1.07231     0.08380    -0.04000     0.01929     0.02363

  Direction    XX          YY          ZZ          XY          YZ          ZX
  in kB       1.40072     2.23576     1.42476     0.02840    -0.00968     0.01014
```

With the slab's cell of 6521.1 Å³, and the 2992.0 Å³ that its atoms fill in the crystal, f = −0.01 (σ_slab V_slab − σ_crystal V_crystal)/2A in N/m. So f_xx = −0.01 × (−0.646 × 6521.1 − (1.401) × 2992.0)/(2 × 252.22) = 0.17 N/m, and likewise f_yy = −0.01 and f_xy = 0.01. Its principal values are −0.01 and 0.17 N/m. A positive value means that the face would shrink, and each is the mean of the slab's two sides.

At point 2, one step from the lowest, the slab's stress was:

```
  Direction    XX          YY          ZZ          XY          YZ          ZX
  in kB      -1.53498     0.48988    -1.11542     0.29123     0.02345     0.03545
```

That step changes a principal value by at most 0.12 N/m.

The error bar of this face's principal stresses, in N/m, is 0.121 for the last step and 0.005 for the mesh, as tested on (010), which combine as √(0.121² + 0.005²) = 0.121. It leaves out the thickness and the held atoms.

By Tersoff and Hamann's rule, an STM's current follows the density of the states between the Fermi level and the bias, at the tip. The tip is set to follow the density that those states have on average 2.5 Å above the outermost atom, or 8 times their largest near 5 Å if that is more. From VASP's partial densities the program returned:

| States | Window on the slab's zero (eV) | Levels in it | Density followed (e/Å³) | Lowest and highest tip (Å) | Corrugation (Å) |
| --- | --- | --- | --- | --- | --- |
| filled | −0.70 to −0.19 | 24 | 5.72e−06 | 0.23 and 2.90 | at least 2.67 |

The tip is kept between −2.0 and 5 Å. An image that rests on few levels depends on the k-mesh. A crystal with a gap would have to be doped, or be a thin film on a conductor, to be imaged.

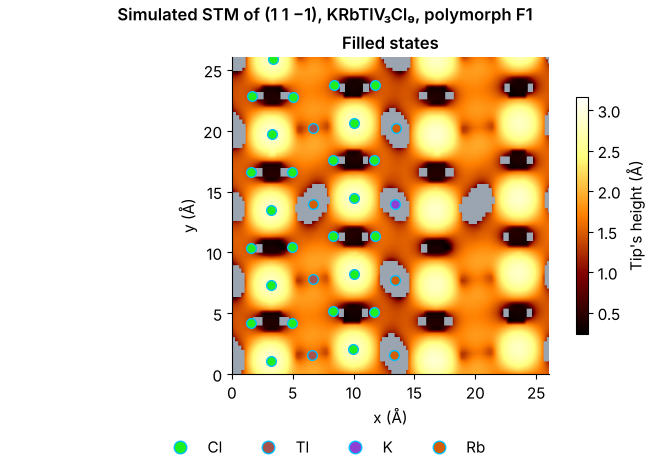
The (1 1 −1) slab's upper side in a simulated constant-current STM, from its filled states within 0.5 eV of the gap. Heights are from the outermost atom, and the atoms within 1.2 Å of that are marked up to x = 14 Å. In the grey areas the tip came within 1.5 Å of an atom, or within 0.15 Å of its lowest allowed height, before it reached that current, and gaps of under about 1 Å between such areas are grey too.

#### The (010) face

The slab has 60 atoms in 1 repeat of the crystal, and as cut is 9.8 Å thick between its outermost atoms, with 15.9 Å of vacuum. Its surface cell is 9.261 by 14.188 Å at 103.0°, with an area of 128.04 Å², and its k-mesh is 2×2×1. The cut breaks 9 Tl–Cl bonds, 4 Rb–Cl bonds and 6 K–Cl bonds in each surface cell. For speed the projectors are applied in real space, here and in the crystal's run. Its two sides differ, so a dipole correction is applied, and the energy is the mean of the two. The 24 atoms nearest the middle are held.

The crystal itself is calculated first, in a cell with the same surface vectors and a 2×2×2 mesh, so that errors of the mesh cancel. VASP printed:

```
  FREE ENERGIE OF THE ION-ELECTRON SYSTEM (eV)
  ---------------------------------------------------
  free  energy   TOTEN  =      -808.14860797 eV

  energy  without entropy=     -808.14860797  energy(sigma->0) =     -808.14860797

 POSITION                                       TOTAL-FORCE (eV/Angst)
 -----------------------------------------------------------------------------------
      2.13104     12.97337      1.93276         0.053522      0.059335     -0.043284
     10.02410     -0.81369      3.90937        -0.054946     -0.048886      0.049543
      8.16621     -3.84718      9.76098        -0.054042     -0.048178      0.048229
     -0.34177     10.72636      1.93888        -0.054896     -0.046255     -0.041388
      1.98194      0.31831      1.00805         0.000804      0.003899     -0.093749
      8.31098      8.77481     10.71841        -0.000083      0.006701      0.089579
      0.90005     11.82367      4.85256         0.002212      0.004187      0.093330
      3.24970      1.43027      3.94135         0.058503      0.050271      0.043292
      0.27109      9.91904      7.79933         0.058378      0.048583     -0.043252
      6.24661     11.07795      6.83374        -0.003150      0.005778     -0.089931
      7.05138      7.67771      7.80744        -0.052844     -0.047545     -0.041789
     10.63636     -1.58911      9.74572         0.058935      0.052706      0.046804
      1.21624      3.74153      1.99997         0.054797      0.049799     -0.046180
      5.89715      3.83993      3.94611        -0.058452     -0.054515      0.042871
      3.99383      0.77789      9.70451        -0.054325     -0.052863      0.043163
      7.96209      1.52477      1.97061        -0.061523     -0.050668     -0.048617
      7.16825      4.92946      1.02511        -0.003020      0.000072     -0.093528
      7.29767     -0.42047     10.66814         0.003157     -0.006309      0.094062
      9.21442      2.62608      4.88838        -0.000198     -0.004681      0.098580
      8.38807      6.06662      3.94551         0.057684      0.047487      0.044309
      8.56481      0.67783      7.75029         0.063426      0.051008     -0.048726
      5.25999      1.88726      6.80162        -0.004414     -0.002010     -0.098924
      6.07613     -1.53968      7.76716        -0.057638     -0.056593     -0.050315
      6.50821      3.00337      9.70313         0.059528      0.046362      0.044506
      6.32936      8.37310      1.95215         0.051783      0.048242     -0.044301
      1.75189      8.43613      3.88911        -0.051278     -0.048634      0.045809
      9.14390      5.37257      9.74427        -0.056420     -0.053907      0.045995
      3.84058      6.10843      1.96825        -0.058054     -0.051524     -0.047738
      2.99694      9.57387      0.96543        -0.001730     -0.003616     -0.085101
      3.21830      4.20758     10.66747         0.002019     -0.004673      0.090922
      5.08042      7.26751      4.84714        -0.001376      0.002967      0.093993
      4.24289     10.68679      3.86023         0.054798      0.050217      0.045507
      4.43687      5.33344      7.76417         0.058802      0.050889     -0.047270
      1.11868      6.49231      6.82355        -0.004002      0.002141     -0.086093
      1.95814      3.08978      7.73786        -0.059231     -0.055216     -0.045486
      2.35849      7.60417      9.76806         0.055539      0.051332      0.041993
      5.44564      6.82555     10.68237        -0.002440      0.006573     -0.002883
      2.83427      4.57997      4.86428         0.001029     -0.003118     -0.003600
      7.94516      9.19836      4.85192        -0.000703      0.002912      0.005389
      5.84716     11.51882      1.00074         0.003472      0.005332      0.001491
      3.04885     -0.83873      2.93320        -0.005514      0.004686     -0.001156
      7.26134      9.95444      8.78930         0.001102     -0.006816      0.006113
      1.95517     10.69888      2.90495        -0.004198      0.006613      0.003293
      8.35354     -1.57847      8.74835         0.004560     -0.003402     -0.002182
      8.18828      3.78306      2.96906        -0.001965      0.002686     -0.004500
      6.27736      0.73506      8.73019         0.006270     -0.004923      0.002254
      0.97758      1.46102      2.95286         0.000472      0.006576      0.005820
      4.22838      3.05740      8.72768        -0.000981     -0.008042     -0.003717
      4.04051      8.39987      2.90662        -0.002103      0.005113     -0.003674
      2.15299      5.35424      8.75234         0.003404     -0.003904     -0.000242
      6.12428      6.09568      2.94266        -0.001023     -0.000783     -0.002183
      9.33621      7.64644      8.77192         0.003504      0.002231     -0.004351
      3.38297      9.11630      6.87321        -0.001223      0.008251      0.005264
      4.81959      2.35764      1.05464        -0.000008     -0.001291     -0.003495
      0.71974      6.93231      1.01491         0.000973     -0.007969     -0.005938
      9.64904      2.16233     10.63629        -0.001684     -0.005253     -0.005478
      6.94715     -0.00946      4.82229         0.001615     -0.002278     -0.000265
      2.40728     -0.09764      6.84352        -0.004355     -0.002813      0.002367
      4.46795     -2.40038     10.68403        -0.000832      0.002310      0.002884
      7.52686      4.52957      6.86330        -0.001639      0.001405      0.001976
 -----------------------------------------------------------------------------------
    total drift:                               -0.008698     -0.003320     -0.010491
```

Its 60 atoms have −808.1486 eV, or −13.46914 eV each, and its largest force is 0.099 eV/Å. Those leftover forces are taken off the slab's, and the work that they do is added back to its energy, so that only the face moves the atoms.

The slab's point 1:

```
       N       E                     dE             d eps       ncg     rms          rms(c)
DAV:   1    -0.804553406642E+03   -0.80455E+03   -0.14114E+01  8145   0.149E+01    0.533E+00
DAV:   2    -0.804683171784E+03   -0.12977E+00   -0.17430E+00 10800   0.647E+00    0.331E+01
DAV:   3    -0.804696732001E+03   -0.13560E-01   -0.16457E-01 10755   0.189E+00    0.340E+01
DAV:   4    -0.804693250863E+03    0.34811E-02   -0.39891E-02 10860   0.779E-01    0.324E+01
DAV:   5    -0.804689696303E+03    0.35546E-02   -0.16083E-02 10560   0.411E-01    0.276E+01
DAV:   6    -0.804693903064E+03   -0.42068E-02   -0.10054E-01  9975   0.782E-01    0.941E+00
DAV:   7    -0.804713990398E+03   -0.20087E-01   -0.10308E-01 10425   0.897E-01    0.562E+00
DAV:   8    -0.804729525004E+03   -0.15535E-01   -0.55596E-02 10545   0.645E-01    0.120E+01
DAV:   9    -0.804732057029E+03   -0.25320E-02   -0.17723E-02 10875   0.460E-01    0.129E+01
DAV:  10    -0.804729615459E+03    0.24416E-02   -0.12484E-02  9915   0.465E-01    0.110E+01
DAV:  11    -0.804725040068E+03    0.45754E-02   -0.36435E-02  9570   0.764E-01    0.522E+00
DAV:  12    -0.804725792083E+03   -0.75201E-03   -0.11827E-02 10530   0.396E-01    0.211E+00
DAV:  13    -0.804726377271E+03   -0.58519E-03   -0.27331E-03 10380   0.169E-01    0.108E+00
DAV:  14    -0.804726555149E+03   -0.17788E-03   -0.11322E-03  8985   0.940E-02    0.136E+00
DAV:  15    -0.804727356673E+03   -0.80152E-03   -0.25505E-03  8730   0.186E-01    0.546E-01
DAV:  16    -0.804727879318E+03   -0.52265E-03   -0.14118E-03  9765   0.115E-01    0.892E-01
DAV:  17    -0.804727853325E+03    0.25994E-04   -0.14314E-04  6540   0.667E-02    0.575E-01
DAV:  18    -0.804727924246E+03   -0.70921E-04   -0.17821E-04  6495   0.522E-02    0.223E-01
DAV:  19    -0.804728120673E+03   -0.19643E-03   -0.54532E-05  4860   0.443E-02    0.232E-01
DAV:  20    -0.804728502236E+03   -0.38156E-03   -0.15827E-04  6945   0.466E-02    0.537E-02
DAV:  21    -0.804728645087E+03   -0.14285E-03   -0.35347E-05  5265   0.374E-02    0.725E-02
DAV:  22    -0.804728888194E+03   -0.24311E-03   -0.86766E-05  6015   0.397E-02    0.320E-02
DAV:  23    -0.804729020633E+03   -0.13244E-03   -0.50846E-05  5520   0.358E-02    0.130E-01
DAV:  24    -0.804729139383E+03   -0.11875E-03   -0.36939E-05  5310   0.355E-02    0.765E-02
DAV:  25    -0.804729333032E+03   -0.19365E-03   -0.15732E-04  6735   0.402E-02    0.903E-02
DAV:  26    -0.804729374290E+03   -0.41259E-04   -0.21123E-05  4890   0.351E-02    0.436E-02
DAV:  27    -0.804729408344E+03   -0.34053E-04   -0.23223E-05  4875   0.312E-02    0.464E-02
DAV:  28    -0.804729424290E+03   -0.15946E-04   -0.51055E-05  5430   0.373E-02
   1 F= -.80472942E+03 E0= -.80472942E+03  d E =-.483636E-16  mag=    36.0000

  FREE ENERGIE OF THE ION-ELECTRON SYSTEM (eV)
  ---------------------------------------------------
  free  energy   TOTEN  =      -804.72942429 eV

  energy  without entropy=     -804.72942429  energy(sigma->0) =     -804.72942429

 dipolmoment           0.000000      0.000000      0.056111 electrons x Angstroem

 POSITION                                       TOTAL-FORCE (eV/Angst)
 -----------------------------------------------------------------------------------
      5.27548      1.88544      7.91490        -0.053339      0.053488     -0.129575
      1.10786      6.51508      7.96186        -0.041171     -0.026245     -0.170526
      6.22679     11.07511      7.97019         0.033599      0.040122     -0.151023
      1.94070      3.06898      8.88934        -0.088287     -0.075977     -0.080728
      8.58755      0.68671      8.88121         0.108670      0.085197     -0.044201
      4.47468      5.34665      8.92041         0.058913      0.072592     -0.072859
      2.87411     12.27033      8.90438        -0.100670     -0.083272     -0.046756
      0.29572      9.94272      8.96806         0.069526      0.080207     -0.071290
      7.03548      7.64245      8.97278        -0.072712     -0.052429     -0.063378
      6.50821      3.00337     10.85151         0.092508      0.043095     -0.150961
      3.99383      0.77789     10.85288        -0.024485     -0.069120     -0.160260
     -0.11680      5.37257     10.89264        -0.037494     -0.087008     -0.135621
     -1.80787     12.23693     10.89409         0.067590      0.041458     -0.129814
      4.98268      9.97886     10.90935        -0.006772     -0.026842      0.019542
      2.35849      7.60417     10.91643         0.046749     -0.024350      0.005340
      3.21830      4.20758     11.81584         0.015102     -0.020026     -0.066017
      4.11415     13.40557     11.81652        -0.008557      0.017108     -0.046903
     -0.94972      8.77481     11.86678        -0.013002      0.017608      0.023965
      7.18647      4.92384     13.79764        -0.001026     -0.006311      0.066630
      2.98795      9.49433     13.84027        -0.011539      0.022231      0.093243
      2.09708      0.27944     13.85732        -0.002696      0.001292      0.117497
      6.32057      8.32335     14.76497         0.027177      0.062370      0.156417
      3.84777      6.07634     14.77109        -0.024620      0.013757     -0.048269
      1.25819      3.72307     14.78437        -0.019053     -0.017421     -0.014301
      8.03011      1.45840     14.80047         0.025104      0.022688     -0.002688
     -0.29260     10.70078     14.80283        -0.060558     -0.037680      0.179696
      2.22225     12.91755     14.83219        -0.012339      0.006881     -0.019953
     -0.81536      6.06089     16.69665         0.049158      0.075978      0.057068
      5.93084      3.76427     16.73007        -0.063725     -0.042320      0.042100
      1.74574      8.34687     16.75466        -0.104398     -0.041653      0.034411
      4.27601     10.60846     16.79887         0.087997      0.079332      0.019747
      3.33619      1.41763     16.81284         0.065382      0.101680     -0.014058
     -2.36086     12.99558     16.81431        -0.099958     -0.074064     -0.001049
      0.00468      2.62091     17.71460         0.003267     -0.003110      0.118897
      5.07048      7.16518     17.71166         0.078495     -0.016439      0.107608
      0.97024     11.82712     17.76456         0.028118     -0.108024      0.073854
      5.44564      6.82555     11.83075         0.015437     -0.020960      0.008755
      0.77599      6.86880     13.83295        -0.019276      0.028126     -0.000987
      2.73522      4.70683     17.39419         0.006702     -0.010996     -0.079954
      6.90780      0.07958     17.42505         0.008488     -0.006293     -0.084634
      4.23083      3.05661      9.84103        -0.019671      0.008921      0.019376
      6.29267      0.72935      9.83834        -0.005683     -0.012500      0.054099
      5.16383     12.24973      9.86965        -0.000549      0.007803      0.032752
      2.16257      5.34660      9.86576         0.002489     -0.001535      0.044642
      0.07562      7.65148      9.90417        -0.015076      0.015944      0.024779
     -1.99706      9.94257      9.90953         0.008552     -0.009526      0.034674
      6.14354      6.04554     15.76836         0.021892     -0.009011      0.005294
      8.22630      3.75934     15.77812        -0.015552      0.008943     -0.031498
      4.04180      8.34233     15.80330         0.007852      0.007922     -0.041892
      1.05847      1.43979     15.81471         0.007499      0.000522     -0.003674
      1.98589     10.63687     15.82519        -0.000747     -0.017333      0.010921
     -0.06912     12.96681     15.84331        -0.008454     -0.003274     -0.037088
      3.58169      8.89435      8.12304        -0.005985      0.000263      0.092393
      0.38834      2.16233     11.78467         0.012064     -0.018013      0.004540
      4.90928      2.28229     13.84712        -0.016615      0.011958     -0.008094
      5.82560     11.53366     13.88685        -0.012953      0.007807     -0.000282
     -0.56174     13.49812      8.05776        -0.023633      0.023578      0.438273
      7.70438      4.33772      8.00021        -0.019836      0.022833      0.483822
      1.28443     11.42566     11.83241         0.031402     -0.030670     -0.004591
     -1.49462      9.35803     17.63826         0.030702     -0.029303     -0.457408
 -----------------------------------------------------------------------------------
    total drift:                               -0.008157     -0.002864      0.025428
```

The slab's point 2:

```
       N       E                     dE             d eps       ncg     rms          rms(c)
DAV:   1    -0.793564617821E+03   -0.79356E+03   -0.54248E+03  7560   0.178E+02    0.646E+00
DAV:   2    -0.804141976759E+03   -0.10577E+02   -0.10069E+02 10050   0.285E+01    0.199E+00
DAV:   3    -0.804854292848E+03   -0.71232E+00   -0.74228E+00 10860   0.101E+01    0.134E+00
DAV:   4    -0.804947254759E+03   -0.92962E-01   -0.10344E+00 10845   0.290E+00    0.109E+00
DAV:   5    -0.804949682431E+03   -0.24277E-02   -0.18262E-01 10800   0.140E+00    0.780E-01
DAV:   6    -0.804946157476E+03    0.35250E-02   -0.71041E-02  9795   0.658E-01    0.282E-01
DAV:   7    -0.804948686750E+03   -0.25293E-02   -0.21609E-02 10470   0.453E-01    0.307E-01
DAV:   8    -0.804948689440E+03   -0.26899E-05   -0.28752E-03 10470   0.233E-01    0.333E-01
DAV:   9    -0.804948670378E+03    0.19062E-04   -0.56037E-04  9630   0.811E-02    0.379E-01
DAV:  10    -0.804949729437E+03   -0.10591E-02   -0.23998E-03  8460   0.141E-01    0.249E-01
DAV:  11    -0.804950344240E+03   -0.61480E-03   -0.22287E-03  9165   0.122E-01    0.168E-01
DAV:  12    -0.804950573040E+03   -0.22880E-03   -0.46437E-04  9300   0.872E-02    0.158E-01
DAV:  13    -0.804951386036E+03   -0.81300E-03   -0.35022E-04  7605   0.591E-02    0.136E-01
DAV:  14    -0.804953007231E+03   -0.16212E-02   -0.18226E-03  7425   0.102E-01    0.607E-02
DAV:  15    -0.804953079580E+03   -0.72349E-04   -0.43586E-04  9150   0.701E-02    0.526E-02
DAV:  16    -0.804953476914E+03   -0.39733E-03   -0.26686E-04  7485   0.531E-02    0.407E-02
DAV:  17    -0.804953707702E+03   -0.23079E-03   -0.16894E-04  7665   0.408E-02    0.310E-02
DAV:  18    -0.804953890427E+03   -0.18272E-03   -0.94333E-05  6855   0.374E-02    0.221E-02
DAV:  19    -0.804953969647E+03   -0.79220E-04   -0.85748E-05  6615   0.351E-02    0.153E-02
DAV:  20    -0.804954055021E+03   -0.85374E-04   -0.34163E-05  5535   0.312E-02    0.991E-03
DAV:  21    -0.804954070796E+03   -0.15775E-04   -0.61276E-05  6105   0.325E-02
   1 F= -.80495407E+03 E0= -.80495407E+03  d E =-.399510E-22  mag=    36.0000

  FREE ENERGIE OF THE ION-ELECTRON SYSTEM (eV)
  ---------------------------------------------------
  free  energy   TOTEN  =      -804.95407080 eV

  energy  without entropy=     -804.95407080  energy(sigma->0) =     -804.95407080

 dipolmoment           0.000000      0.000000     -0.031002 electrons x Angstroem
```

The slab's point 3:

```
       N       E                     dE             d eps       ncg     rms          rms(c)
DAV:   1    -0.804986667720E+03   -0.80499E+03   -0.41912E-05  5490   0.420E-02    0.124E-01
DAV:   2    -0.804986803597E+03   -0.13588E-03   -0.37464E-05  5130   0.422E-02    0.996E-02
DAV:   3    -0.804987169069E+03   -0.36547E-03   -0.26323E-04  6795   0.542E-02    0.548E-02
DAV:   4    -0.804987259680E+03   -0.90611E-04   -0.67933E-05  6270   0.432E-02    0.658E-02
DAV:   5    -0.804987410522E+03   -0.15084E-03   -0.64209E-05  5880   0.410E-02    0.257E-02
DAV:   6    -0.804987469411E+03   -0.58889E-04   -0.22125E-05  5115   0.347E-02    0.468E-02
DAV:   7    -0.804987541971E+03   -0.72560E-04   -0.23248E-05  4890   0.350E-02    0.292E-02
DAV:   8    -0.804987689766E+03   -0.14780E-03   -0.11280E-04  7020   0.381E-02    0.984E-02
DAV:   9    -0.804987798246E+03   -0.10848E-03   -0.40356E-05  5820   0.316E-02    0.674E-02
DAV:  10    -0.804987840518E+03   -0.42272E-04   -0.37005E-05  5610   0.333E-02    0.141E-02
DAV:  11    -0.804987857307E+03   -0.16789E-04   -0.15703E-05  4815   0.301E-02
   1 F= -.80498786E+03 E0= -.80498786E+03  d E =-.137642E-30  mag=    36.0000

  FREE ENERGIE OF THE ION-ELECTRON SYSTEM (eV)
  ---------------------------------------------------
  free  energy   TOTEN  =      -804.98785731 eV

  energy  without entropy=     -804.98785731  energy(sigma->0) =     -804.98785731

 dipolmoment           0.000000      0.000000     -0.070841 electrons x Angstroem
```

The slab's point 4, which is its lowest:

```
       N       E                     dE             d eps       ncg     rms          rms(c)
DAV:   1    -0.804934937252E+03   -0.80493E+03   -0.18226E+01  7575   0.786E+00    0.502E-01
DAV:   2    -0.804985041525E+03   -0.50104E-01   -0.37010E-01  9270   0.189E+00    0.152E-01
DAV:   3    -0.804988037520E+03   -0.29960E-02   -0.24191E-02 10830   0.708E-01    0.129E-01
DAV:   4    -0.804988136128E+03   -0.98608E-04   -0.17936E-03 10050   0.192E-01    0.962E-02
DAV:   5    -0.804988064147E+03    0.71981E-04   -0.35548E-04  8775   0.899E-02    0.589E-02
DAV:   6    -0.804988081549E+03   -0.17402E-04   -0.44051E-04  8490   0.580E-02    0.234E-02
DAV:   7    -0.804988100215E+03   -0.18666E-04   -0.79545E-05  6465   0.428E-02    0.266E-02
DAV:   8    -0.804988101371E+03   -0.11556E-05   -0.17031E-05  5070   0.326E-02
   1 F= -.80498810E+03 E0= -.80498810E+03  d E =-.462190E-25  mag=    36.0000

  FREE ENERGIE OF THE ION-ELECTRON SYSTEM (eV)
  ---------------------------------------------------
  free  energy   TOTEN  =      -804.98810137 eV

  energy  without entropy=     -804.98810137  energy(sigma->0) =     -804.98810137

 dipolmoment           0.000000      0.000000     -0.070687 electrons x Angstroem

 POSITION                                       TOTAL-FORCE (eV/Angst)
 -----------------------------------------------------------------------------------
      5.25266      1.90379      7.93335        -0.001516     -0.000036     -0.092664
      1.10200      6.52014      7.96295        -0.002457      0.004306     -0.081456
      6.22442     11.08673      7.97455        -0.007105      0.001857     -0.085123
      1.92642      3.07492      8.90108        -0.058492     -0.049298     -0.039754
      8.59101      0.69720      8.90959         0.058047      0.052440     -0.042592
      4.46414      5.36292      8.93086         0.056747      0.052235     -0.042672
      2.86250     12.26267      8.93170        -0.056889     -0.058147     -0.044038
      0.29399      9.95103      8.97578         0.060121      0.045176     -0.037547
      7.02638      7.64808      8.98258        -0.054024     -0.045577     -0.038000
      6.50821      3.00337     10.85151         0.026734      0.025058      0.034880
      3.99383      0.77789     10.85288        -0.018231     -0.000835      0.035379
     -0.11680      5.37257     10.89264        -0.038629     -0.033133      0.033087
     -1.80787     12.23693     10.89409         0.024495      0.037645      0.037979
      4.98268      9.97886     10.90935        -0.005244     -0.033171      0.067675
      2.35849      7.60417     10.91643         0.027948     -0.005268      0.055378
      3.21830      4.20758     11.81584        -0.005933      0.001957     -0.014711
      4.11415     13.40557     11.81652        -0.030452      0.037310      0.012585
     -0.94972      8.77481     11.86678        -0.020331      0.024595      0.059472
      7.18647      4.92384     13.79764         0.005284     -0.017466      0.005737
      2.98795      9.49433     13.84027         0.015203     -0.003367      0.005352
      2.09708      0.27944     13.85732         0.008255     -0.009027      0.036001
      6.32057      8.32335     14.76497         0.027415      0.009744     -0.005254
      3.84777      6.07634     14.77109        -0.013027     -0.007763     -0.111087
      1.25819      3.72307     14.78437        -0.019544     -0.000729     -0.069675
      8.03011      1.45840     14.80047         0.010454      0.013258     -0.056525
     -0.29260     10.70078     14.80283        -0.025579     -0.020714      0.005871
      2.22225     12.91755     14.83219         0.000279      0.013827     -0.087028
     -0.81239      6.05653     16.68497         0.054840      0.052776      0.043579
      5.93207      3.75719     16.72070        -0.051290     -0.048376      0.043721
      1.73731      8.33899     16.72213        -0.058306     -0.047538      0.045184
      4.28908     10.60885     16.76887         0.057831      0.050164      0.040385
      3.34466      1.43480     16.77361         0.057035      0.048045      0.041965
     -2.36695     12.99140     16.77832        -0.057946     -0.053641      0.039870
      0.00959      2.61608     17.71048        -0.001538      0.003394      0.090609
      5.08062      7.14581     17.69858         0.003385      0.004674      0.089378
      0.99141     11.80563     17.74236        -0.001183     -0.003980      0.093858
      5.44564      6.82555     11.83075        -0.004142     -0.005997      0.006278
      0.77599      6.86880     13.83295        -0.000395      0.016575     -0.013229
      2.77952      4.65936     17.35363        -0.000044     -0.000681     -0.001221
      6.95311      0.02507     17.38268         0.000803     -0.000787     -0.006860
      4.21913      3.06664      9.84018        -0.001951     -0.006764      0.002767
      6.28430      0.72746      9.83454         0.004654     -0.007364      0.003288
      5.15399     12.24852      9.87330         0.002731     -0.003551     -0.001625
      2.15965      5.35529      9.86650         0.008490     -0.006313     -0.000377
      0.07610      7.66385      9.89942         0.003994      0.004120     -0.005021
     -1.99960      9.94598      9.90575        -0.001184     -0.005128      0.008840
      6.14459      6.03346     15.76781        -0.005295      0.006882     -0.000579
      8.22759      3.75370     15.77388        -0.002590      0.003985     -0.003518
      4.04372      8.33569     15.79963        -0.006449      0.004310      0.001590
      1.05886      1.44018     15.80748        -0.001123     -0.001648     -0.003218
      1.99808     10.63441     15.81610        -0.000774      0.005137      0.001947
     -0.06365     12.96882     15.84121        -0.000423     -0.002989     -0.004238
      3.56143      8.90889      8.14969         0.003825      0.006771      0.008006
      0.38834      2.16233     11.78467         0.014999     -0.021976      0.047014
      4.90928      2.28229     13.84712        -0.013704      0.007826     -0.010248
      5.82560     11.53366     13.88685        -0.030570      0.024085     -0.032801
     -0.68092     13.60562      8.34146         0.003348     -0.008465     -0.020307
      7.65599      4.40136      8.34498         0.003513     -0.003240     -0.002472
      1.28443     11.42566     11.83241         0.056655     -0.043948     -0.029582
     -1.42026      9.27628     17.30789        -0.000727     -0.001234     -0.014256
 -----------------------------------------------------------------------------------
    total drift:                                0.007163     -0.021001      0.039079

 magnetization (x)

# of ion       s       p       d       f       tot
--------------------------------------------------
    1        0.000   0.001   0.000   0.000   0.001
    2        0.000   0.001   0.000   0.000   0.001
    3        0.000   0.000   0.000   0.000   0.001
    4        0.000   0.002   0.000   0.000   0.003
    5        0.000   0.002   0.000   0.000   0.002
    6        0.000   0.002   0.000   0.000   0.002
    7        0.000   0.001   0.000   0.000   0.002
    8        0.000   0.002   0.000   0.000   0.002
    9        0.000   0.002   0.000   0.000   0.002
   10        0.000  -0.000   0.000   0.000  -0.000
   11        0.000  -0.001   0.000   0.000  -0.000
   12        0.000  -0.001   0.000   0.000  -0.000
   13        0.000  -0.001   0.000   0.000  -0.001
   14        0.000   0.001   0.000   0.000   0.001
   15        0.000   0.001   0.000   0.000   0.001
   16        0.000   0.001   0.000   0.000   0.002
   17        0.000   0.001   0.000   0.000   0.001
   18        0.000   0.001   0.000   0.000   0.001
   19        0.000   0.001   0.000   0.000   0.001
   20        0.000   0.001   0.000   0.000   0.001
   21        0.000   0.001   0.000   0.000   0.002
   22        0.000  -0.001   0.000   0.000  -0.000
   23        0.000   0.001   0.000   0.000   0.001
   24        0.000   0.001   0.000   0.000   0.001
   25        0.000   0.001   0.000   0.000   0.001
   26        0.000  -0.001   0.000   0.000  -0.001
   27        0.000   0.000   0.000   0.000   0.001
   28        0.000   0.002   0.000   0.000   0.002
   29        0.000   0.002   0.000   0.000   0.002
   30        0.000   0.002   0.000   0.000   0.002
   31        0.000   0.002   0.000   0.000   0.003
   32        0.000   0.002   0.000   0.000   0.002
   33        0.000   0.002   0.000   0.000   0.002
   34        0.000   0.000   0.000   0.000   0.000
   35        0.000   0.001   0.000   0.000   0.001
   36        0.000   0.001   0.000   0.000   0.001
   37        0.001  -0.000   0.001   0.000   0.001
   38        0.001  -0.000   0.001   0.000   0.001
   39        0.000  -0.000   0.001   0.000   0.001
   40        0.001  -0.000   0.001   0.000   0.001
   41        0.009   0.011   2.388   0.000   2.407
   42        0.009   0.011   2.389   0.000   2.409
   43        0.009   0.011   2.389   0.000   2.409
   44        0.009   0.011   2.390   0.000   2.409
   45        0.009   0.011   2.388   0.000   2.408
   46        0.009   0.011   2.390   0.000   2.410
   47        0.009   0.011   2.389   0.000   2.409
   48        0.009   0.011   2.394   0.000   2.414
   49        0.009   0.011   2.391   0.000   2.411
   50        0.009   0.011   2.391   0.000   2.410
   51        0.009   0.011   2.388   0.000   2.407
   52        0.009   0.011   2.391   0.000   2.411
   53        0.000  -0.000   0.001   0.000   0.001
   54        0.000  -0.000   0.001   0.000   0.001
   55        0.000  -0.000   0.001   0.000   0.001
   56        0.000  -0.000   0.001   0.000   0.001
   57       -0.001   0.003   0.000   0.000   0.002
   58       -0.001   0.003   0.000   0.000   0.002
   59       -0.002   0.003   0.000   0.000   0.001
   60       -0.001   0.003   0.000   0.000   0.002
--------------------------------------------------
tot          0.110   0.170  28.685   0.007  28.972
```

The whole job in r²SCAN+rVV10+U, with the crystal's run, took 177 minutes on a machine with 60 CPU cores. For each point the relaxation's driver returned the following. Its force is the largest on a free atom, after the crystal's are taken off.

| Point | Energy (eV) | Work added back (eV) | Largest force (eV/Å) | Surface energy (J/m²) | Expected further fall (J/m²) | Electronic cycles |
| --- | --- | --- | --- | --- | --- | --- |
| 1 | −804.7294 | 0.0408 | 0.483 | 0.2165 | 0.0114 | 28 |
| 2 | −804.9541 | 0.0440 | 0.219 | 0.2026 | 0.0036 | 21 |
| 3 | −804.9879 | 0.0326 | 0.057 | 0.1998 | 0.0001 | 11 |
| 4 | −804.9881 | 0.0317 | 0.023 | 0.1997 | 0.0000 | 8 |

At the lowest point, γ = (E_slab + W − N e_crystal)/2A = (−804.9881 + (0.0317) − 60 × (−13.46914))/(2 × 128.04) = 0.01247 eV/Å², or 0.200 J/m². PET-OMat gave 0.189. The largest force on a held atom is 0.11 eV/Å. The relaxation ends here, since the forces on free atoms are under 0.04 eV/Å.

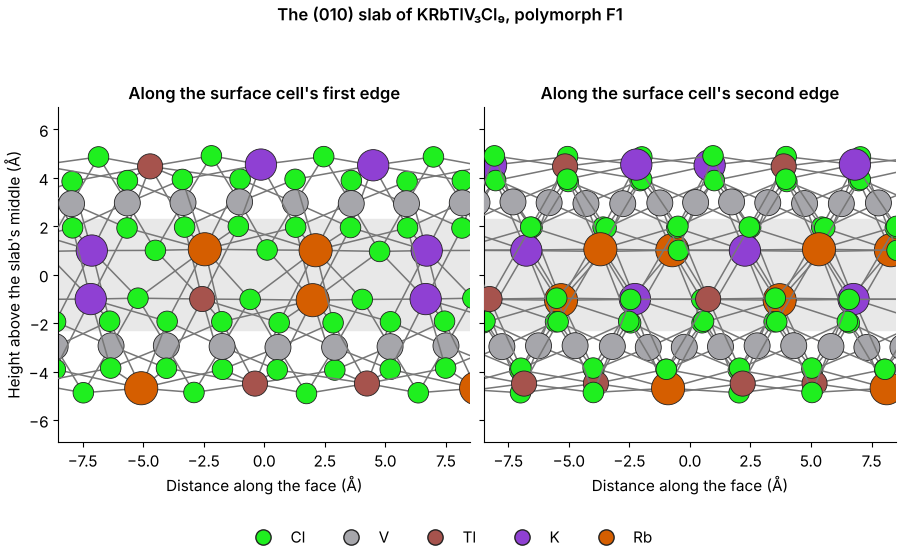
The (010) slab at its lowest point in DFT, seen edge on from two directions, with vacuum above and below. The grey band spans the atoms that were held where the crystal has them.

To test the thickness, the same cut is relaxed in PET-OMat with more repeats and a deeper skin of free atoms, in the cut's own symmetry. It returned:

| Atoms | Thickness (Å) | Energy (eV) | Crystal's energy per atom (eV) | γ (J/m²) |
| --- | --- | --- | --- | --- |
| 60 | 9.77 | −283.8853 | −4.781662 | 0.1886 |
| 120 | 21.45 | −570.8813 | −4.781662 | 0.1826 |
| 180 | 33.14 | −857.8108 | −4.781662 | 0.1807 |

To test the mesh, the first point is run again on 3×3×1, with the crystal on 3×3×2. The crystal's energy and then the slab's:

```
  FREE ENERGIE OF THE ION-ELECTRON SYSTEM (eV)
  ---------------------------------------------------
  free  energy   TOTEN  =      -808.14903026 eV

  energy  without entropy=     -808.14903026  energy(sigma->0) =     -808.14903026

  FREE ENERGIE OF THE ION-ELECTRON SYSTEM (eV)
  ---------------------------------------------------
  free  energy   TOTEN  =      -804.73008914 eV

  energy  without entropy=     -804.73008914  energy(sigma->0) =     -804.73008914
```

With 0.0428 eV of work added back, they give 0.2166 J/m² against 0.2165, a change of +0.0001.

Once relaxed it has Cl, K and Tl outermost on top and Cl, Rb and Tl below. The atom that moved most is Tl 57, by 0.38 Å. The atoms are numbered in the order of VASP's output. In the table x and y lie in the face and z is the height above the slab's middle, all in Å. The move is from the atom's place in the crystal, and a positive outward move is away from the middle. Neighbours are counted out to the bonds' cutoffs.

| Atom | x | y | z | Move | Outward | Neighbours in the crystal, as cut and relaxed |
| --- | --- | --- | --- | --- | --- | --- |
| Cl 1 | 5.253 | 1.904 | −4.902 | 0.025 | +0.017 | 5, 4, 4 |
| Cl 2 | 1.102 | 6.520 | −4.872 | 0.034 | +0.009 | 5, 4, 4 |
| Cl 3 | 6.224 | 11.087 | −4.861 | 0.025 | +0.008 | 5, 4, 4 |
| Cl 4 | 1.926 | 3.075 | −3.934 | 0.038 | −0.015 | 5, 4, 5 |
| Cl 5 | 8.591 | 0.697 | −3.926 | 0.034 | −0.011 | 5, 4, 5 |
| Cl 6 | 4.464 | 5.363 | −3.904 | 0.044 | −0.018 | 6, 5, 5 |
| Cl 7 | 2.862 | 12.263 | −3.904 | 0.042 | −0.016 | 5, 4, 5 |
| Cl 8 | 0.294 | 9.951 | −3.860 | 0.048 | −0.028 | 5, 4, 5 |
| Cl 9 | 7.026 | 7.648 | −3.853 | 0.047 | −0.027 | 6, 5, 5 |
| Cl 10 | 6.508 | 3.003 | −1.984 | held |  | 5, 5, 5 |
| Cl 11 | 3.994 | 0.778 | −1.982 | held |  | 6, 6, 6 |
| Cl 12 | −0.117 | 5.373 | −1.943 | held |  | 5, 5, 5 |
| Cl 13 | −1.808 | 12.237 | −1.941 | held |  | 6, 6, 6 |
| Cl 14 | 4.983 | 9.979 | −1.926 | held |  | 5, 5, 5 |
| Cl 15 | 2.358 | 7.604 | −1.919 | held |  | 5, 5, 5 |
| Cl 16 | 3.218 | 4.208 | −1.019 | held |  | 5, 5, 5 |
| Cl 17 | 4.114 | 13.406 | −1.019 | held |  | 6, 6, 6 |
| Cl 18 | −0.950 | 8.775 | −0.969 | held |  | 6, 6, 6 |
| Cl 19 | 7.186 | 4.924 | 0.962 | held |  | 6, 6, 6 |
| Cl 20 | 2.988 | 9.494 | 1.005 | held |  | 5, 5, 5 |
| Cl 21 | 2.097 | 0.279 | 1.022 | held |  | 5, 5, 5 |
| Cl 22 | 6.321 | 8.323 | 1.930 | held |  | 5, 5, 5 |
| Cl 23 | 3.848 | 6.076 | 1.936 | held |  | 6, 6, 6 |
| Cl 24 | 1.258 | 3.723 | 1.949 | held |  | 6, 6, 6 |
| Cl 25 | 8.030 | 1.458 | 1.965 | held |  | 6, 6, 6 |
| Cl 26 | −0.293 | 10.701 | 1.968 | held |  | 5, 5, 5 |
| Cl 27 | 2.222 | 12.918 | 1.997 | held |  | 6, 6, 6 |
| Cl 28 | −0.812 | 6.057 | 3.850 | 0.026 | −0.007 | 5, 4, 4 |
| Cl 29 | 5.932 | 3.757 | 3.885 | 0.030 | −0.001 | 5, 4, 4 |
| Cl 30 | 1.737 | 8.339 | 3.887 | 0.044 | −0.019 | 5, 4, 5 |
| Cl 31 | 4.289 | 10.609 | 3.934 | 0.034 | −0.005 | 5, 4, 5 |
| Cl 32 | 3.345 | 1.435 | 3.938 | 0.033 | −0.004 | 5, 4, 4 |
| Cl 33 | −2.367 | 12.991 | 3.943 | 0.026 | 0.000 | 5, 4, 5 |
| Cl 34 | 0.010 | 2.616 | 4.875 | 0.031 | +0.031 | 5, 4, 4 |
| Cl 35 | 5.081 | 7.146 | 4.863 | 0.032 | +0.014 | 6, 4, 4 |
| Cl 36 | 0.991 | 11.806 | 4.907 | 0.039 | +0.022 | 5, 4, 4 |
| K 37 | 5.446 | 6.826 | −1.005 | held |  | 9, 9, 9 |
| K 38 | 0.776 | 6.869 | 0.998 | held |  | 9, 9, 9 |
| K 39 | 2.780 | 4.659 | 4.518 | 0.361 | −0.331 | 9, 6, 7 |
| K 40 | 3.770 | 13.851 | 4.547 | 0.335 | −0.314 | 9, 6, 6 |
| V 41 | 4.219 | 3.067 | −2.995 | 0.038 | +0.036 | 6, 6, 6 |
| V 42 | 6.284 | 0.727 | −3.001 | 0.045 | +0.044 | 6, 6, 6 |
| V 43 | 5.154 | 12.249 | −2.962 | 0.028 | +0.023 | 6, 6, 6 |
| V 44 | 2.160 | 5.355 | −2.969 | 0.035 | +0.034 | 6, 6, 6 |
| V 45 | 0.076 | 7.664 | −2.936 | 0.027 | +0.021 | 6, 6, 6 |
| V 46 | −2.000 | 9.946 | −2.930 | 0.033 | +0.032 | 6, 6, 6 |
| V 47 | 6.145 | 6.033 | 2.933 | 0.034 | +0.031 | 6, 6, 6 |
| V 48 | 8.228 | 3.754 | 2.939 | 0.035 | +0.035 | 6, 6, 6 |
| V 49 | 4.044 | 8.336 | 2.964 | 0.036 | +0.034 | 6, 6, 6 |
| V 50 | 1.059 | 1.440 | 2.972 | 0.034 | +0.033 | 6, 6, 6 |
| V 51 | 1.998 | 10.634 | 2.981 | 0.034 | +0.031 | 6, 6, 6 |
| V 52 | −0.064 | 12.969 | 3.006 | 0.041 | +0.040 | 6, 6, 6 |
| Rb 53 | 3.561 | 8.909 | −4.686 | 0.302 | −0.128 | 12, 8, 8 |
| Rb 54 | 0.388 | 2.162 | −1.051 | held |  | 12, 12, 12 |
| Rb 55 | 4.909 | 2.282 | 1.012 | held |  | 12, 12, 12 |
| Rb 56 | 5.826 | 11.534 | 1.052 | held |  | 12, 12, 12 |
| Tl 57 | −0.681 | 13.606 | −4.494 | 0.383 | −0.350 | 9, 6, 8 |
| Tl 58 | 7.656 | 4.401 | −4.490 | 0.380 | −0.333 | 9, 6, 8 |
| Tl 59 | 1.284 | 11.426 | −1.003 | held |  | 9, 9, 9 |
| Tl 60 | −1.420 | 9.276 | 4.473 | 0.381 | −0.347 | 9, 6, 8 |

These are the cut slab's bonds that have an atom within 2 Å of the outermost ones, with the same pairs of atoms after relaxing.

| Bond | Count | Mean and range as cut (Å) | Relaxed (Å) |
| --- | --- | --- | --- |
| K–Cl | 16 | 3.398 (3.28 to 3.50) | 3.322 (3.13 to 3.49) |
| Rb–Cl | 14 | 3.504 (3.33 to 4.05) | 3.458 (3.28 to 3.78) |
| Tl–Cl | 20 | 3.402 (3.31 to 3.49) | 3.325 (3.09 to 3.52) |
| V–Cl | 72 | 2.481 (2.46 to 2.50) | 2.489 (2.46 to 2.52) |

The surface stress f is the face's pull on the crystal along it. VASP printed these stresses for the slab's lowest point and then for the crystal, where a negative one is tension. x and y are those of the coordinates above, in which the surface cell's edges are (9.261, 0.000) and (−3.184, 13.826) Å.

```
  Direction    XX          YY          ZZ          XY          YZ          ZX
  in kB      -1.10274    -1.08167     0.29759    -0.20252     0.08951    -0.05739

  Direction    XX          YY          ZZ          XY          YZ          ZX
  in kB       1.64629     1.79105     1.32050    -0.41072    -0.00069     0.01604
```

With the slab's cell of 3286.8 Å³, and the 1496.0 Å³ that its atoms fill in the crystal, f = −0.01 (σ_slab V_slab − σ_crystal V_crystal)/2A in N/m. So f_xx = −0.01 × (−1.103 × 3286.8 − (1.646) × 1496.0)/(2 × 128.04) = 0.24 N/m, and likewise f_yy = 0.24 and f_xy = 0.00. Its principal values are 0.24 and 0.24 N/m. A positive value means that the face would shrink, and each is the mean of the slab's two sides.

At point 3, one step from the lowest, the slab's stress was:

```
  Direction    XX          YY          ZZ          XY          YZ          ZX
  in kB      -1.10868    -1.08233     0.20674    -0.19088     0.10700    -0.06074
```

That step changes a principal value by at most 0.00 N/m.

At the starting geometry the slab's stress on the usual mesh, and then the slab's and the crystal's on the finer mesh, were:

```
  Direction    XX          YY          ZZ          XY          YZ          ZX
  in kB      -2.41606    -2.31081    -2.16585    -0.40702    -0.34970     0.36431

  Direction    XX          YY          ZZ          XY          YZ          ZX
  in kB      -2.41007    -2.31204    -2.16473    -0.40864    -0.34985     0.36445

  Direction    XX          YY          ZZ          XY          YZ          ZX
  in kB       1.73782     1.85453     1.39274    -0.40969    -0.00454     0.01811
```

There f_xx, f_yy and f_xy are 0.41, 0.40 and 0.03 N/m on the usual mesh, and 0.41, 0.41 and 0.03 on the finer. The largest change of a principal value is 0.00 N/m.

The error bar of this face's principal stresses, in N/m, is 0.001 for the last step and 0.005 for the mesh, which combine as √(0.001² + 0.005²) = 0.005. It leaves out the thickness and the held atoms.

By Tersoff and Hamann's rule, an STM's current follows the density of the states between the Fermi level and the bias, at the tip. The tip is set to follow the density that those states have on average 2.5 Å above the outermost atom, or 8 times their largest near 5 Å if that is more. From VASP's partial densities the program returned:

| States | Window on the slab's zero (eV) | Levels in it | Density followed (e/Å³) | Lowest and highest tip (Å) | Corrugation (Å) |
| --- | --- | --- | --- | --- | --- |
| filled | −0.83 to −0.32 | 20 | 4.24e−06 | 0.20 and 2.88 | at least 2.68 |
| empty | 1.59 to 2.10 | 50 | 3.99e−04 | −0.94 and 3.64 | at least 4.58 |

The tip is kept between −2.0 and 5 Å. An image that rests on few levels depends on the k-mesh. A crystal with a gap would have to be doped, or be a thin film on a conductor, to be imaged.

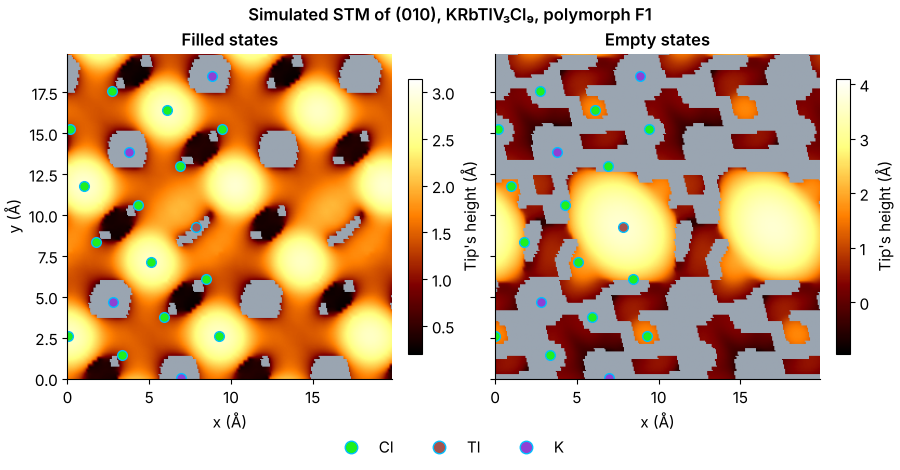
The (010) slab's upper side in a simulated constant-current STM, from its filled and empty states within 0.5 eV of the gap. Heights are from the outermost atom, and the atoms within 1.2 Å of that are marked in the left half. In the grey areas the tip came within 1.5 Å of an atom, or within 0.15 Å of its lowest allowed height, before it reached that current, and gaps of under about 1 Å between such areas are grey too. The tip is a point, so it sinks into hollows that a real tip couldn't enter, and negative heights exaggerate the contrast.

#### The (001) face

The slab has 60 atoms in 1 repeat of the crystal, and as cut is 12.9 Å thick between its outermost atoms, with 15.9 Å of vacuum. Its surface cell is 9.261 by 13.255 Å at 71.6°, with an area of 116.45 Å², and its k-mesh is 2×2×1. The cut breaks 6 V–Cl bonds, 10 Rb–Cl bonds, 4 Tl–Cl bonds and 1 K–Cl bond in each surface cell. For speed the projectors are applied in real space, here and in the crystal's run. Its two sides differ, so a dipole correction is applied, and the energy is the mean of the two. The 24 atoms nearest the middle are held.

The crystal itself is calculated first, in a cell with the same surface vectors and a 2×2×2 mesh, so that errors of the mesh cancel. VASP printed:

```
  FREE ENERGIE OF THE ION-ELECTRON SYSTEM (eV)
  ---------------------------------------------------
  free  energy   TOTEN  =      -808.14852627 eV

  energy  without entropy=     -808.14852627  energy(sigma->0) =     -808.14852627

 POSITION                                       TOTAL-FORCE (eV/Angst)
 -----------------------------------------------------------------------------------
      8.49809     12.65480      1.14313         0.055903     -0.063369     -0.036531
      9.01809      1.90174      0.37600        -0.056154      0.065752      0.028964
      7.16020      8.46030      1.03068        -0.055587      0.061202      0.027537
      6.02529     13.49139      3.22860        -0.054035     -0.020525      0.058157
      5.16547     11.36264      0.39708         0.002751     -0.088595      0.032663
     10.48850      9.79510      1.79534         0.000288      0.082340     -0.038565
      3.07757      3.21762      1.13165         0.002560      0.085337     -0.038845
      5.42722      6.21425     11.12531         0.057361      0.021171     -0.061732
      2.44861      6.65981      1.81163         0.058732     -0.058080     -0.030716
      8.42413      5.33413      1.09192        -0.003570     -0.085367      0.029951
      9.22889      7.49614      3.89110        -0.053960     -0.020936      0.059497
     12.81388     12.72371     11.78436         0.057760      0.024470     -0.064601
      7.58329     16.13099      9.69575         0.054337     -0.062623     -0.028773
      8.07467      5.32763      8.88469        -0.058403      0.059196      0.033767
      6.17135     11.81015      9.60036        -0.053615      0.059915      0.033587
     14.32915     16.92343     11.76626        -0.060368     -0.024940      0.063752
     13.53530     14.78596      8.95251        -0.003359     -0.087637      0.032755
      9.47519     13.14862     10.35745         0.001506      0.088327     -0.030015
     11.39193      6.65198      9.66408        -0.001640      0.092682     -0.033461
     10.56559      4.50370      6.81606         0.060311      0.020935     -0.060820
     10.74232     10.03145     10.41596         0.060567     -0.062868     -0.029511
      7.43751      8.70280      9.64305        -0.003714     -0.092215      0.039092
      8.25365     10.86712     12.47005        -0.057488     -0.026480      0.070083
      8.68573     10.98594      7.53314         0.062493      0.023986     -0.061153
     12.69641     14.37391      5.41016         0.054464     -0.058653     -0.029536
      3.92941      3.57510      4.63535        -0.052713      0.061178      0.028812
     11.32142     10.14808      5.31665        -0.055318      0.062824      0.032691
     10.20763     15.22629      7.50836        -0.058695     -0.024604      0.064984
      9.36399     13.01310      4.65937        -0.000545     -0.080022      0.034369
      5.39582     11.43663      6.05769         0.002175      0.086533     -0.030825
      7.25794      4.89735      5.36688        -0.000758      0.087250     -0.037229
      6.42041      2.71602      2.55489         0.054473      0.025539     -0.064406
      6.61439      8.32281      6.08521         0.058375     -0.063381     -0.031950
      3.29620      7.02033      5.35630        -0.002887     -0.082532      0.029018
      4.13566      9.12801      8.17956        -0.060512     -0.020252      0.068013
      4.53601      9.34499      3.23444         0.055109      0.019642     -0.062578
      7.62316     10.48241      3.61977        -0.002028     -0.004582     -0.004312
      5.01179      5.90707      7.85759        -0.000452      0.000051      0.006784
     10.12268      4.18781      3.57112        -0.000839      0.003235     -0.004507
     12.21421     12.32671      2.83921         0.002490     -0.000330     -0.004651
      2.04284      1.00401      0.76024        -0.004238     -0.003099     -0.001521
      9.43886      7.56653      1.41267         0.003317      0.009154      0.006471
      4.13269      1.82398      2.89691        -0.004206      0.000344     -0.004222
     10.53106     11.79310     12.14327         0.003206      0.000429      0.004934
     10.36580      4.44086      9.29882        -0.003928     -0.007584     -0.002078
      8.45488     10.92073     10.00044         0.004916      0.004481      0.000656
      3.15510      5.28446     11.46227        -0.000271      0.002647     -0.007335
      6.40590     10.05965      7.84364         0.000472      0.001410      0.005077
      6.21803      2.67565      5.03234        -0.003087     -0.006707     -0.003196
      4.33051      9.23325      5.70048         0.003542      0.001261      0.003109
      8.30179      3.56118      7.15988        -0.001642     -0.004963      0.000085
     11.51373      8.40382      3.56351         0.003881     -0.003096      0.001794
      5.56049      6.09618      2.89994        -0.001386      0.001728     -0.009716
     11.18664     15.76439     11.33112         0.000077     -0.002858      0.003633
      7.08680     14.03587      7.09539         0.000731     -0.002593      0.010255
     11.82656     12.16396      7.96950        -0.001915     -0.003568      0.005971
      9.12467      7.56513     12.13725         0.002267      0.001789     -0.000257
      4.58480      9.47571     11.47177        -0.004624      0.003113      0.001013
      6.64547     13.89551     12.19115        -0.000455      0.001831     -0.004596
      9.70438      7.78304      7.16522        -0.001673      0.002707      0.000162
 -----------------------------------------------------------------------------------
    total drift:                                0.002387     -0.000887      0.010593
```

Its 60 atoms have −808.1485 eV, or −13.46914 eV each, and its largest force is 0.100 eV/Å. Those leftover forces are taken off the slab's, and the work that they do is added back to its energy, so that only the face moves the atoms.

The slab's point 1:

```
       N       E                     dE             d eps       ncg     rms          rms(c)
DAV:   1    -0.827241605180E+03   -0.82724E+03   -0.80465E+01  9720   0.510E+01    0.476E+01
DAV:   2    -0.799863969659E+03    0.27378E+02   -0.59077E+01  9810   0.542E+01    0.337E+01
DAV:   3    -0.799967653332E+03   -0.10368E+00   -0.32938E+01 10365   0.191E+01    0.164E+01
DAV:   4    -0.801008145665E+03   -0.10405E+01   -0.22120E+00 10635   0.705E+00    0.118E+01
DAV:   5    -0.800975300878E+03    0.32845E-01   -0.29346E+00 10020   0.105E+01    0.415E+00
DAV:   6    -0.801114335502E+03   -0.13903E+00   -0.10073E+00 10695   0.411E+00    0.262E+00
DAV:   7    -0.801104753014E+03    0.95825E-02   -0.14294E-01 10755   0.209E+00    0.200E+00
DAV:   8    -0.801086521858E+03    0.18231E-01   -0.36628E-02 10515   0.103E+00    0.166E+00
DAV:   9    -0.801063727933E+03    0.22794E-01   -0.40739E-02  9990   0.153E+00    0.950E-01
DAV:  10    -0.801042699790E+03    0.21028E-01   -0.40979E-02 10455   0.106E+00    0.508E-01
DAV:  11    -0.801040319779E+03    0.23800E-02   -0.40843E-02 10365   0.663E-01    0.472E-01
DAV:  12    -0.801040105200E+03    0.21458E-03   -0.10147E-02 10650   0.395E-01    0.351E-01
DAV:  13    -0.801039876489E+03    0.22871E-03   -0.17695E-03  9870   0.255E-01    0.279E-01
DAV:  14    -0.801040232311E+03   -0.35582E-03   -0.45202E-03  9195   0.624E-01    0.226E-01
DAV:  15    -0.801041105904E+03   -0.87359E-03   -0.70798E-03 10170   0.284E-01    0.201E-01
DAV:  16    -0.801041815536E+03   -0.70963E-03   -0.45958E-03  9915   0.179E-01    0.127E-01
DAV:  17    -0.801042311679E+03   -0.49614E-03   -0.50503E-04  9120   0.975E-02    0.117E-01
DAV:  18    -0.801043265808E+03   -0.95413E-03   -0.19077E-04  7395   0.721E-02    0.949E-02
DAV:  19    -0.801048550201E+03   -0.52844E-02   -0.40620E-03  8535   0.474E-01    0.106E-01
DAV:  20    -0.801048832313E+03   -0.28211E-03   -0.37090E-03  9315   0.125E-01    0.954E-02
DAV:  21    -0.801048784662E+03    0.47652E-04   -0.37968E-04  8160   0.720E-02    0.922E-02
DAV:  22    -0.801048940958E+03   -0.15630E-03   -0.48189E-05  5430   0.421E-02    0.786E-02
DAV:  23    -0.801050354120E+03   -0.14132E-02   -0.38438E-04  8355   0.798E-02    0.696E-02
DAV:  24    -0.801050877524E+03   -0.52340E-03   -0.13338E-04  7170   0.409E-02    0.634E-02
DAV:  25    -0.801051354565E+03   -0.47704E-03   -0.77420E-05  6315   0.416E-02    0.576E-02
DAV:  26    -0.801051874203E+03   -0.51964E-03   -0.15706E-04  6945   0.420E-02    0.346E-02
DAV:  27    -0.801052074840E+03   -0.20064E-03   -0.69105E-05  6105   0.339E-02    0.188E-02
DAV:  28    -0.801052228344E+03   -0.15350E-03   -0.47329E-05  5505   0.371E-02    0.217E-02
DAV:  29    -0.801052450679E+03   -0.22233E-03   -0.12786E-04  6975   0.434E-02    0.509E-02
DAV:  30    -0.801052488652E+03   -0.37973E-04   -0.53075E-05  5535   0.337E-02    0.531E-02
DAV:  31    -0.801052501440E+03   -0.12788E-04   -0.13595E-05  4770   0.318E-02
   1 F= -.80105250E+03 E0= -.80105250E+03  d E =-.165914E-31  mag=    36.0000

  FREE ENERGIE OF THE ION-ELECTRON SYSTEM (eV)
  ---------------------------------------------------
  free  energy   TOTEN  =      -801.05250144 eV

  energy  without entropy=     -801.05250144  energy(sigma->0) =     -801.05250144

 dipolmoment           0.000000      0.000000      0.104210 electrons x Angstroem

 POSITION                                       TOTAL-FORCE (eV/Angst)
 -----------------------------------------------------------------------------------
      6.38095     11.96988      7.98381        -0.268199     -0.040598      0.072617
      7.64963      8.72285      7.99800        -0.256668     -0.157188      0.049607
      5.33475      0.60980      8.73556        -0.028201      0.106282     -0.085979
     10.76767     10.00319      8.78451         0.171023     -0.108263     -0.077447
      5.40646      6.06663      9.45797         0.017064      0.051382     -0.170207
     10.35765      4.38216      9.30760        -0.241627     -0.096358     -0.021726
      8.64519      0.17215     10.14154         0.191219      0.011429     -0.111394
      8.31652     10.86677     10.86608        -0.165078     -0.058275      0.090020
      2.95263      7.02821     11.52982        -0.070338     -0.019093     -0.040909
      4.15555      3.87022     11.61533        -0.046172     -0.044216     -0.016745
      6.15419      0.99771     12.22637        -0.020031      0.093514      0.023001
     11.60765     10.44670     12.28761         0.064770     -0.060636      0.039072
      6.26110      8.33019     12.32734        -0.063164      0.006666     -0.185958
      7.49209      5.19221     12.33881         0.099238     -0.132996     -0.097371
      9.48249      2.33250     12.99103        -0.006198      0.217695     -0.103759
      5.63214     11.77239     13.00732         0.084222     -0.025081     -0.020898
      9.60394      7.82859     13.75058         0.044265     -0.018724     -0.072289
      5.01928      6.02880     14.42429        -0.078989     -0.043962     -0.041751
      3.53000      1.88239     14.43013         0.083274      0.052663      0.112622
      8.22289      0.03355     15.08679        -0.046864      0.020663      0.040219
      7.11293      8.68767     15.83104        -0.064419      0.023361     -0.013532
      8.35799      5.55051     15.85506        -0.038633     -0.223783      0.122307
      1.05471      2.68549     16.51234        -0.068570      0.149627      0.134652
      6.47972     12.13290     16.55198         0.040407      0.028788      0.120585
     10.44146     10.00993     16.56257        -0.098189      0.051694     -0.102329
      2.42971      6.91131     16.60585         0.029280     -0.120792     -0.056334
      4.39819      4.00442     17.26777         0.095901      0.028253      0.058167
      5.59492      0.83889     17.30119         0.076096      0.026821      0.025265
      4.42058      9.63541     17.91591         0.146197      0.060509     -0.146670
      9.19474      7.73679     18.69720        -0.143801     -0.066209      0.054755
      7.44857      3.58338     19.52197         0.170043      0.079250     -0.007396
      3.19422      1.75940     19.41351        -0.000465      0.006448      0.109536
     11.24131     10.47805     20.04520        -0.064062      0.144250      0.081077
      3.26326      7.31302     20.11751         0.008693     -0.112622      0.054644
      5.19572     11.78406     20.71457         0.082395      0.238128     -0.034525
      6.42320      8.58840     20.83582         0.211175     -0.055432      0.044429
      1.94750      4.86411     14.03490        -0.025587      0.024771      0.067704
      4.04551      9.30038     14.76681        -0.028362      0.033239     -0.024581
      6.61715      3.01982     14.81546         0.028809     -0.036646     -0.082233
      7.98100     10.86048     19.36193        -0.044325     -0.081690     -0.032968
      8.46974     10.91859      8.43622        -0.038793      0.023507     -0.166351
      3.14094      5.24371      9.93913         0.063289      0.043280     -0.130794
     10.57344     11.78809     10.47470         0.114564      0.050929      0.116875
      5.22802      6.11252     11.93944         0.188243      0.081543      0.223741
      8.43285      0.10393     12.60836         0.014347     -0.059898      0.051393
      7.31622      6.93655     14.09260         0.024583      0.118794     -0.013612
      1.24702      0.94123     14.75920        -0.015429     -0.108642     -0.008316
      9.40155      7.78823     16.22803         0.037452      0.089403      0.029953
      3.32423      1.76767     16.92008        -0.201462     -0.068222     -0.192250
     11.45802      8.68439     18.37451        -0.115534     -0.073268     -0.082117
      5.43955      2.60244     18.92613        -0.071841     -0.024695      0.076269
      4.34402      9.58878     20.35151        -0.072796     -0.020203      0.209770
      7.21599      3.16493      9.75483         0.026803     -0.066514      0.095969
      8.74401     11.20875     14.09563         0.022960     -0.027655      0.039442
      6.06550      6.63825     18.32371         0.012860      0.100700     -0.028788
     10.63381      4.73304     19.11038        -0.014651      0.084911     -0.076562
      4.77885      9.53386      9.40253         0.216491      0.194380      0.028479
      9.07648      7.63175     10.38257        -0.097069      0.154842      0.035667
      2.48786      1.19768     10.39713        -0.015403     -0.209791      0.022059
      8.71651      0.30224     18.45446         0.145255     -0.236268      0.015896
 -----------------------------------------------------------------------------------
    total drift:                               -0.007566      0.003663      0.123895
```

The slab's point 2, which is its lowest:

```
       N       E                     dE             d eps       ncg     rms          rms(c)
DAV:   1    -0.801235100908E+03   -0.80124E+03   -0.13291E-05  4935   0.366E-02    0.232E-01
DAV:   2    -0.801235133805E+03   -0.32898E-04   -0.14757E-05  4875   0.318E-02    0.163E-01
DAV:   3    -0.801235192573E+03   -0.58768E-04   -0.56494E-05  5850   0.307E-02    0.106E-01
DAV:   4    -0.801235278268E+03   -0.85695E-04   -0.63357E-05  5640   0.423E-02    0.465E-02
DAV:   5    -0.801235359529E+03   -0.81261E-04   -0.85007E-05  6360   0.376E-02    0.204E-02
DAV:   6    -0.801235387102E+03   -0.27572E-04   -0.13237E-05  4710   0.330E-02    0.174E-02
DAV:   7    -0.801235420983E+03   -0.33882E-04   -0.11974E-05  4710   0.249E-02    0.116E-02
DAV:   8    -0.801235467448E+03   -0.46464E-04   -0.14390E-05  4800   0.283E-02    0.418E-03
DAV:   9    -0.801235473479E+03   -0.60318E-05   -0.82477E-06  4770   0.247E-02
   1 F= -.80123547E+03 E0= -.80123547E+03  d E =-.293441E-38  mag=    36.0000

  FREE ENERGIE OF THE ION-ELECTRON SYSTEM (eV)
  ---------------------------------------------------
  free  energy   TOTEN  =      -801.23547348 eV

  energy  without entropy=     -801.23547348  energy(sigma->0) =     -801.23547348

 dipolmoment           0.000000      0.000000      0.110070 electrons x Angstroem

 POSITION                                       TOTAL-FORCE (eV/Angst)
 -----------------------------------------------------------------------------------
      6.24192     11.86847      7.98141         0.088262      0.161829     -0.009204
      7.44963      8.68510      8.03159         0.066528     -0.052769      0.013349
      5.29799      0.54919      8.67368        -0.024758      0.046575     -0.005357
     10.76429      9.99022      8.74464        -0.143742     -0.035227     -0.039984
      5.33955      6.11772      9.41996         0.077164     -0.054161     -0.056736
     10.24463      4.34395      9.37477         0.004087     -0.003946      0.004197
      8.67145      0.15147     10.13631         0.023110      0.076424     -0.033609
      8.28400     10.85496     10.83000        -0.033592     -0.013940      0.006574
      2.92431      6.98776     11.48794        -0.098342      0.113240      0.102583
      4.11005      3.89631     11.53307         0.030074     -0.149414      0.062413
      6.15419      0.99771     12.22637        -0.037045      0.007093     -0.067886
     11.60765     10.44670     12.28761         0.020165     -0.041753      0.026179
      6.26110      8.33019     12.32734        -0.022152      0.042202     -0.082361
      7.49209      5.19221     12.33881         0.058768     -0.087560     -0.085588
      9.48249      2.33250     12.99103        -0.008451      0.179063     -0.103465
      5.63214     11.77239     13.00732         0.100858     -0.067039     -0.024886
      9.60394      7.82859     13.75058         0.048931     -0.000764     -0.044925
      5.01928      6.02880     14.42429        -0.087286     -0.043218     -0.070960
      3.53000      1.88239     14.43013         0.094233      0.057748      0.087989
      8.22289      0.03355     15.08679        -0.042779      0.006118      0.013952
      7.11293      8.68767     15.83104        -0.064053      0.059402     -0.016053
      8.35799      5.55051     15.85506        -0.026228     -0.183321      0.115657
      1.05471      2.68549     16.51234        -0.054901      0.121043      0.099459
      6.47972     12.13290     16.55198         0.067171     -0.003216      0.121262
     10.44146     10.00993     16.56257        -0.031357      0.031629      0.007132
      2.42971      6.91131     16.60585         0.044635     -0.052774     -0.006134
      4.45805      3.99749     17.31175        -0.040045      0.146944     -0.088402
      5.62553      0.89332     17.34426         0.067486     -0.132590     -0.082624
      4.46999      9.60385     17.97982         0.022943      0.064364     -0.009430
      9.17327      7.73613     18.69313        -0.023408      0.002462      0.067828
      7.55246      3.63555     19.41704         0.017560      0.011940      0.009380
      3.24148      1.79163     19.43241        -0.076377     -0.020172      0.067364
     11.28467     10.47641     20.10052         0.000813      0.037867      0.003731
      3.27735      7.32220     20.15714         0.001248     -0.047085      0.026305
      5.30713     11.79230     20.77627        -0.024112      0.017832     -0.059418
      6.49137      8.56926     20.95542         0.017124     -0.037954     -0.030562
      1.94750      4.86411     14.03490        -0.022990      0.023501      0.013727
      4.04551      9.30038     14.76681        -0.031562      0.028084     -0.011192
      6.61715      3.01982     14.81546         0.034328     -0.028615     -0.036901
      7.98391     10.75713     19.33591        -0.002284      0.016686     -0.015188
      8.39635     10.86478      8.36449         0.145010      0.028956      0.087105
      3.08204      5.25768      9.85194         0.015079      0.004559     -0.039072
     10.58719     11.77241     10.45149        -0.098720     -0.016342     -0.055314
      5.22971      6.12608     11.93202        -0.116017     -0.072617     -0.104769
      8.43285      0.10393     12.60836        -0.000583     -0.061011      0.045575
      7.31622      6.93655     14.09260         0.032928      0.067316     -0.013929
      1.24702      0.94123     14.75920        -0.047065     -0.050877      0.002127
      9.40155      7.78823     16.22803         0.027239      0.070243     -0.019884
      3.31855      1.77167     16.91834         0.121177      0.050552      0.105466
     11.45600      8.67978     18.39650         0.069812      0.036089      0.043918
      5.49372      2.62951     18.98078        -0.016754     -0.014365      0.042549
      4.40104      9.58214     20.46491        -0.082142     -0.004768     -0.065553
      7.18437      3.11591      9.83349        -0.001925      0.016671      0.006777
      8.74401     11.20875     14.09563         0.033453     -0.026798      0.024116
      6.07251      6.70556     18.33896         0.007020     -0.045124     -0.003128
     10.65751      4.79279     19.02531        -0.001305     -0.021325     -0.004941
      4.95583      9.71201      9.56158        -0.093234     -0.077248      0.041519
      9.00892      7.71940     10.40546        -0.005928      0.012367      0.028505
      2.50487      1.09592     10.42607        -0.017162     -0.029774      0.017239
      8.82769      0.15922     18.47054         0.039092     -0.063037     -0.006524
 -----------------------------------------------------------------------------------
    total drift:                                0.010044     -0.004273      0.017518

 magnetization (x)

# of ion       s       p       d       f       tot
--------------------------------------------------
    1        0.000   0.001   0.000   0.000   0.001
    2        0.000   0.001   0.000   0.000   0.001
    3        0.000  -0.001   0.000   0.000  -0.001
    4        0.000  -0.001   0.000   0.000  -0.001
    5        0.001   0.001   0.000   0.000   0.002
    6        0.000  -0.000   0.000   0.000  -0.000
    7        0.000   0.000   0.000   0.000   0.001
    8        0.000  -0.003   0.000   0.000  -0.003
    9        0.000  -0.001   0.000   0.000  -0.000
   10        0.000  -0.002   0.000   0.000  -0.002
   11        0.000   0.001   0.000   0.000   0.001
   12        0.000   0.002   0.000   0.000   0.002
   13        0.000   0.001   0.000   0.000   0.001
   14        0.000   0.001   0.000   0.000   0.001
   15        0.000   0.001   0.000   0.000   0.001
   16        0.000   0.001   0.000   0.000   0.001
   17        0.000   0.001   0.000   0.000   0.001
   18        0.000   0.001   0.000   0.000   0.001
   19        0.000   0.001   0.000   0.000   0.002
   20        0.000   0.001   0.000   0.000   0.001
   21        0.000   0.002   0.000   0.000   0.002
   22        0.000   0.001   0.000   0.000   0.002
   23        0.000   0.001   0.000   0.000   0.001
   24        0.000   0.001   0.000   0.000   0.002
   25        0.000   0.001   0.000   0.000   0.001
   26        0.000   0.001   0.000   0.000   0.001
   27        0.000  -0.002   0.000   0.000  -0.002
   28        0.000  -0.001   0.000   0.000  -0.000
   29        0.000  -0.002   0.000   0.000  -0.002
   30        0.000   0.001   0.000   0.000   0.001
   31        0.000  -0.000   0.000   0.000  -0.000
   32        0.001   0.001   0.000   0.000   0.002
   33        0.000  -0.001   0.000   0.000  -0.001
   34        0.000   0.000   0.000   0.000   0.000
   35        0.000   0.001   0.000   0.000   0.001
   36        0.000   0.004   0.000   0.000   0.004
   37        0.001  -0.000   0.001   0.000   0.001
   38        0.001  -0.000   0.001   0.000   0.001
   39        0.001  -0.000   0.001   0.000   0.001
   40        0.001  -0.000   0.001   0.000   0.001
   41        0.009   0.010   2.400   0.000   2.420
   42        0.012   0.010   2.387   0.000   2.410
   43        0.009   0.010   2.392   0.000   2.412
   44        0.009   0.011   2.394   0.000   2.413
   45        0.009   0.011   2.386   0.000   2.406
   46        0.009   0.011   2.387   0.000   2.407
   47        0.009   0.011   2.388   0.000   2.408
   48        0.009   0.011   2.388   0.000   2.408
   49        0.009   0.011   2.394   0.000   2.414
   50        0.009   0.010   2.391   0.000   2.410
   51        0.012   0.010   2.386   0.000   2.409
   52        0.010   0.010   2.399   0.000   2.419
   53        0.001  -0.000   0.001   0.000   0.001
   54        0.000  -0.001   0.001   0.000   0.001
   55        0.000  -0.000   0.001   0.000   0.001
   56        0.001  -0.000   0.001   0.000   0.001
   57       -0.001   0.003   0.000   0.000   0.002
   58       -0.001   0.003   0.000   0.000   0.002
   59       -0.002   0.003   0.000   0.000   0.001
   60       -0.001   0.003   0.000   0.000   0.002
--------------------------------------------------
tot          0.121   0.146  28.700   0.006  28.973
```

The whole job in r²SCAN+rVV10+U, with the crystal's run, took 126 minutes on a machine with 60 CPU cores. For each point the relaxation's driver returned the following. Its force is the largest on a free atom, after the crystal's are taken off.

| Point | Energy (eV) | Work added back (eV) | Largest force (eV/Å) | Surface energy (J/m²) | Expected further fall (J/m²) | Electronic cycles |
| --- | --- | --- | --- | --- | --- | --- |
| 1 | −801.0525 | −0.0205 | 0.308 | 0.4867 | 0.0170 | 31 |
| 2 | −801.2355 | −0.0344 | 0.206 | 0.4732 | 0.0035 | 9 |

At the lowest point, γ = (E_slab + W − N e_crystal)/2A = (−801.2355 + (−0.0344) − 60 × (−13.46914))/(2 × 116.45) = 0.02953 eV/Å², or 0.473 J/m². PET-OMat gave 0.437. The largest force on a held atom is 0.22 eV/Å. The relaxation ends here, since a further step is expected to gain under 0.004 J/m².

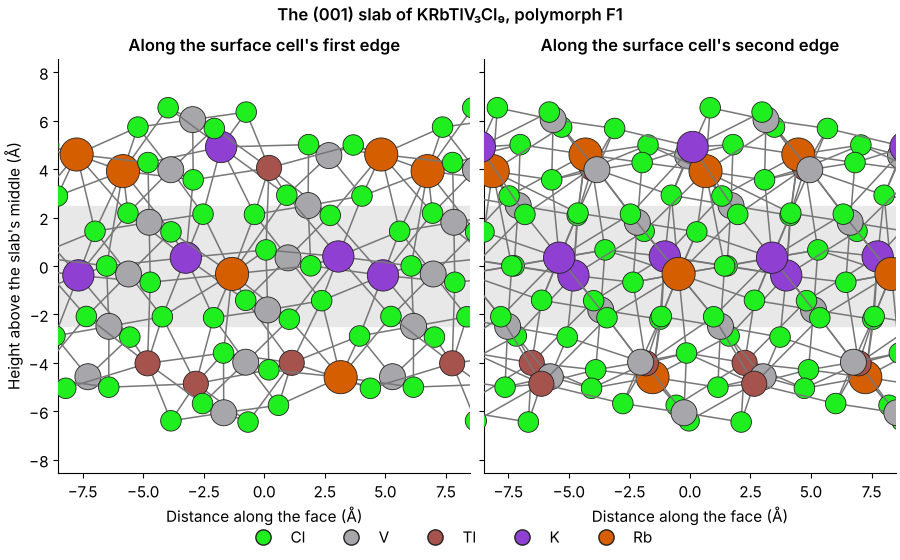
The (001) slab at its lowest point in DFT, seen edge on from two directions, with vacuum above and below. The grey band spans the atoms that were held where the crystal has them.

To test the thickness, the same cut is relaxed in PET-OMat with more repeats and a deeper skin of free atoms, in the cut's own symmetry. It returned:

| Atoms | Thickness (Å) | Energy (eV) | Crystal's energy per atom (eV) | γ (J/m²) |
| --- | --- | --- | --- | --- |
| 60 | 12.94 | −280.5770 | −4.782235 | 0.4373 |
| 120 | 25.79 | −567.5519 | −4.782235 | 0.4345 |
| 180 | 38.63 | −854.5051 | −4.782235 | 0.4332 |

Once relaxed it has Cl and V outermost. The atom that moved most is Cl 6, by 0.75 Å. The atoms are numbered in the order of VASP's output. In the table x and y lie in the face and z is the height above the slab's middle, all in Å. The move is from the atom's place in the crystal, and a positive outward move is away from the middle. Neighbours are counted out to the bonds' cutoffs.

| Atom | x | y | z | Move | Outward | Neighbours in the crystal, as cut and relaxed |
| --- | --- | --- | --- | --- | --- | --- |
| Cl 1 | 6.242 | 11.868 | −6.439 | 0.097 | −0.031 | 6, 3, 3 |
| Cl 2 | 7.450 | 8.685 | −6.389 | 0.044 | −0.039 | 5, 3, 3 |
| Cl 3 | 5.298 | 0.549 | −5.747 | 0.043 | +0.033 | 6, 4, 4 |
| Cl 4 | 10.764 | 9.990 | −5.676 | 0.051 | +0.021 | 5, 4, 4 |
| Cl 5 | 5.340 | 6.118 | −5.001 | 0.142 | +0.055 | 5, 4, 4 |
| Cl 6 | 10.245 | 4.344 | −5.046 | 0.749 | +0.741 | 5, 4, 4 |
| Cl 7 | 8.671 | 0.151 | −4.284 | 0.047 | −0.002 | 6, 5, 5 |
| Cl 8 | 8.284 | 10.855 | −3.591 | 0.034 | −0.010 | 5, 5, 6 |
| Cl 9 | 2.924 | 6.988 | −2.933 | 0.089 | +0.084 | 5, 5, 4 |
| Cl 10 | 4.110 | 3.896 | −2.888 | 0.078 | +0.060 | 5, 5, 5 |
| Cl 11 | 6.154 | 0.998 | −2.194 | held |  | 5, 5, 5 |
| Cl 12 | 11.608 | 10.447 | −2.133 | held |  | 5, 5, 5 |
| Cl 13 | 6.261 | 8.330 | −2.093 | held |  | 6, 6, 6 |
| Cl 14 | 7.492 | 5.192 | −2.082 | held |  | 5, 5, 5 |
| Cl 15 | 9.482 | 2.333 | −1.430 | held |  | 6, 6, 6 |
| Cl 16 | 5.632 | 11.772 | −1.413 | held |  | 5, 5, 5 |
| Cl 17 | 9.604 | 7.829 | −0.670 | held |  | 5, 5, 5 |
| Cl 18 | 5.019 | 6.029 | 0.004 | held |  | 6, 6, 6 |
| Cl 19 | 3.530 | 1.882 | 0.009 | held |  | 5, 5, 5 |
| Cl 20 | 8.223 | 0.034 | 0.666 | held |  | 6, 6, 6 |
| Cl 21 | 7.113 | 8.688 | 1.410 | held |  | 5, 5, 5 |
| Cl 22 | 8.358 | 5.551 | 1.434 | held |  | 6, 6, 6 |
| Cl 23 | 1.055 | 2.685 | 2.092 | held |  | 5, 5, 5 |
| Cl 24 | 6.480 | 12.133 | 2.131 | held |  | 5, 5, 5 |
| Cl 25 | 10.441 | 10.010 | 2.142 | held |  | 5, 5, 5 |
| Cl 26 | 2.430 | 6.911 | 2.185 | held |  | 6, 6, 6 |
| Cl 27 | 4.458 | 3.997 | 2.891 | 0.093 | +0.058 | 5, 5, 5 |
| Cl 28 | 5.626 | 0.893 | 2.924 | 0.074 | +0.063 | 6, 6, 6 |
| Cl 29 | 4.470 | 9.604 | 3.559 | 0.039 | −0.032 | 5, 5, 5 |
| Cl 30 | 9.173 | 7.736 | 4.272 | 0.041 | −0.011 | 6, 5, 5 |
| Cl 31 | 7.552 | 3.636 | 4.996 | 0.709 | +0.688 | 5, 4, 4 |
| Cl 32 | 3.241 | 1.792 | 5.012 | 0.178 | +0.057 | 5, 4, 4 |
| Cl 33 | 11.285 | 10.476 | 5.680 | 0.049 | +0.020 | 5, 4, 4 |
| Cl 34 | 3.277 | 7.322 | 5.736 | 0.013 | +0.009 | 5, 4, 4 |
| Cl 35 | 5.307 | 11.792 | 6.356 | 0.088 | −0.083 | 5, 3, 3 |
| Cl 36 | 6.491 | 8.569 | 6.535 | 0.146 | +0.064 | 6, 3, 3 |
| K 37 | 1.948 | 4.864 | −0.386 | held |  | 9, 9, 9 |
| K 38 | 4.046 | 9.300 | 0.346 | held |  | 9, 9, 9 |
| K 39 | 6.617 | 3.020 | 0.395 | held |  | 9, 9, 9 |
| K 40 | 7.984 | 10.757 | 4.915 | 0.440 | +0.283 | 9, 8, 8 |
| V 41 | 8.396 | 10.865 | −6.056 | 0.082 | −0.014 | 6, 5, 5 |
| V 42 | 3.082 | 5.258 | −4.569 | 0.088 | −0.040 | 6, 4, 4 |
| V 43 | 10.587 | 11.772 | −3.969 | 0.073 | +0.041 | 6, 6, 6 |
| V 44 | 5.230 | 6.126 | −2.489 | 0.026 | +0.024 | 6, 6, 6 |
| V 45 | 8.433 | 0.104 | −1.812 | held |  | 6, 6, 6 |
| V 46 | 7.316 | 6.937 | −0.328 | held |  | 6, 6, 6 |
| V 47 | 1.247 | 0.941 | 0.338 | held |  | 6, 6, 6 |
| V 48 | 9.402 | 7.788 | 1.807 | held |  | 6, 6, 6 |
| V 49 | 3.319 | 1.772 | 2.498 | 0.023 | +0.022 | 6, 6, 6 |
| V 50 | 11.456 | 8.680 | 3.976 | 0.051 | +0.041 | 6, 6, 6 |
| V 51 | 5.494 | 2.630 | 4.560 | 0.115 | −0.059 | 6, 4, 4 |
| V 52 | 4.401 | 9.582 | 6.044 | 0.120 | −0.030 | 6, 5, 5 |
| Rb 53 | 7.184 | 3.116 | −4.587 | 0.253 | −0.153 | 12, 8, 8 |
| Rb 54 | 8.744 | 11.209 | −0.325 | held |  | 12, 12, 12 |
| Rb 55 | 6.073 | 6.706 | 3.918 | 0.141 | +0.048 | 12, 10, 10 |
| Rb 56 | 10.658 | 4.793 | 4.605 | 0.233 | −0.140 | 12, 8, 8 |
| Tl 57 | 4.956 | 9.712 | −4.859 | 0.511 | +0.260 | 9, 8, 8 |
| Tl 58 | 9.009 | 7.719 | −4.015 | 0.209 | +0.081 | 9, 8, 8 |
| Tl 59 | 2.505 | 1.096 | −3.995 | 0.257 | +0.115 | 9, 8, 8 |
| Tl 60 | 8.828 | 0.159 | 4.050 | 0.234 | +0.110 | 9, 8, 8 |

These are the cut slab's bonds that have an atom within 2 Å of the outermost ones, with the same pairs of atoms after relaxing.

| Bond | Count | Mean and range as cut (Å) | Relaxed (Å) |
| --- | --- | --- | --- |
| K–Cl | 8 | 3.384 (3.23 to 3.50) | 3.467 (3.10 to 3.83) |
| Rb–Cl | 19 | 3.502 (3.27 to 4.23) | 3.464 (3.24 to 3.99) |
| Tl–Cl | 17 | 3.378 (3.22 to 3.48) | 3.409 (2.93 to 3.91) |
| V–Cl | 24 | 2.479 (2.46 to 2.49) | 2.451 (2.33 to 2.57) |

The surface stress f is the face's pull on the crystal along it. VASP printed these stresses for the slab's lowest point and then for the crystal, where a negative one is tension. x and y are those of the coordinates above, in which the surface cell's edges are (9.261, 0.000) and (4.190, 12.575) Å.

```
  Direction    XX          YY          ZZ          XY          YZ          ZX
  in kB      -1.59227    -1.36059    -0.94060    -0.05680    -0.13461    -0.14027

  Direction    XX          YY          ZZ          XY          YZ          ZX
  in kB       1.71211     1.44737     1.76455     0.16470     0.16039     0.37436
```

With the slab's cell of 3358.7 Å³, and the 1496.0 Å³ that its atoms fill in the crystal, f = −0.01 (σ_slab V_slab − σ_crystal V_crystal)/2A in N/m. So f_xx = −0.01 × (−1.592 × 3358.7 − (1.712) × 1496.0)/(2 × 116.45) = 0.34 N/m, and likewise f_yy = 0.29 and f_xy = 0.02. Its principal values are 0.28 and 0.35 N/m. A positive value means that the face would shrink, and each is the mean of the slab's two sides.

At point 1, one step from the lowest, the slab's stress was:

```
  Direction    XX          YY          ZZ          XY          YZ          ZX
  in kB       0.49137    -1.68052     0.30362     0.64411     0.62003     1.37298
```

That step changes a principal value by at most 0.27 N/m.

The error bar of this face's principal stresses, in N/m, is 0.265 for the last step and 0.005 for the mesh, as tested on (010), which combine as √(0.265² + 0.005²) = 0.265. It leaves out the thickness and the held atoms.

By Tersoff and Hamann's rule, an STM's current follows the density of the states between the Fermi level and the bias, at the tip. The tip is set to follow the density that those states have on average 2.5 Å above the outermost atom, or 8 times their largest near 5 Å if that is more. From VASP's partial densities the program returned:

| States | Window on the slab's zero (eV) | Levels in it | Density followed (e/Å³) | Lowest and highest tip (Å) | Corrugation (Å) |
| --- | --- | --- | --- | --- | --- |
| filled | −1.25 to −0.74 | 24 | 6.30e−06 | −1.25 and 3.25 | at least 4.50 |
| empty | 0.60 to 1.11 | 17 | 7.24e−06 | −1.22 and 3.51 | at least 4.73 |

The tip is kept between −2.0 and 5 Å. An image that rests on few levels depends on the k-mesh. A crystal with a gap would have to be doped, or be a thin film on a conductor, to be imaged.

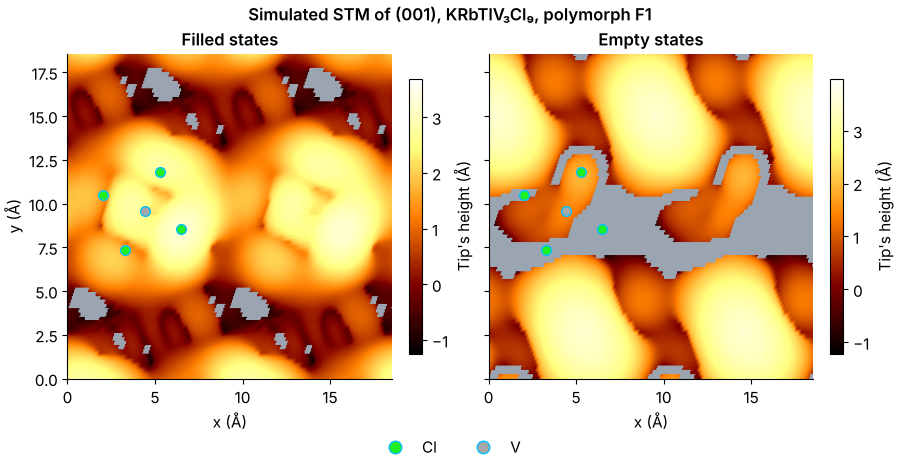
The (001) slab's upper side in a simulated constant-current STM, from its filled and empty states within 0.5 eV of the gap. Heights are from the outermost atom, and the atoms within 1.2 Å of that are marked in the left half. In the grey areas the tip came within 1.5 Å of an atom, or within 0.15 Å of its lowest allowed height, before it reached that current, and gaps of under about 1 Å between such areas are grey too. The tip is a point, so it sinks into hollows that a real tip couldn't enter, and negative heights exaggerate the contrast.

### What the slabs give

| Face | DFT (J/m²) | PET-OMat (J/m²) | Ratio | 2γ in DFT (meV/Å²) |
| --- | --- | --- | --- | --- |
| (1 1 −1) | 0.197 | 0.188 | 1.05 | 24.6 |
| (010) | 0.200 | 0.189 | 1.06 | 24.9 |
| (001) | 0.473 | 0.437 | 1.08 | 59.1 |

The errors of (1 1 −1) in J/m² are 0.000 for further relaxation, 0.003 for the thickness and 0.000 for the mesh, which combine as √(0.000² + 0.003² + 0.000²) = 0.003 (rounded up to 0.01). The errors of (010) in J/m² are 0.000 for further relaxation, 0.008 for the thickness and 0.000 for the mesh, which combine as √(0.000² + 0.008² + 0.000²) = 0.008. The errors of (001) in J/m² are 0.004 for further relaxation, 0.004 for the thickness and 0.000 for the mesh, which combine as √(0.004² + 0.004² + 0.000²) = 0.006. The mesh's was found on (010), and is taken for every face. The error bars cover further relaxation, the thickness and the mesh. They don't cover any difference between the slab's and the crystal's filling of the orbitals or the functional's own error.

The least work that parts the crystal along (1 1 −1) is that of making two faces, 2γ = 0.394 J/m². A real crack takes more.

### Other orderings of this polymorph

Each of these is ranked in the same way, and the faces below are calculated in DFT. Its indices refer to its own conventional cell, so they needn't name the same plane.

#### F1-975

It stands for 29% of the weight, and its P1 cell has a = 9.264, b = 13.301 and c = 14.183 Å, α = 65.3°, β = 77.0° and γ = 71.3°. In PET-OMat its faces have (1 1 −1) 0.187, (−1 1 1) 0.188, (010) 0.189, (−1 3 1) 0.256, (1 0 −1) 0.258, (110) 0.360, (0 1 −1) 0.370, (100) 0.386, (011) 0.396, (001) 0.440, (012) 0.480, (101) 0.526 and (111) 0.528 J/m².

##### The (1 1 −1) face of F1-975

The slab has 120 atoms in 2 repeats of the crystal, and as cut is 10.0 Å thick between its outermost atoms, with 15.9 Å of vacuum. Its surface cell is 13.562 by 18.601 Å at 89.3°, with an area of 252.24 Å², and its k-mesh is 2×1×1. The cut breaks 12 Tl–Cl bonds, 12 Rb–Cl bonds and 12 K–Cl bonds in each surface cell. For speed the projectors are applied in real space, here and in the crystal's run. Its two sides differ, so a dipole correction is applied, and the energy is the mean of the two. The 48 atoms nearest the middle are held.

The crystal itself is calculated first, in a cell with the same surface vectors and a 2×1×3 mesh, so that errors of the mesh cancel. VASP printed:

```
  FREE ENERGIE OF THE ION-ELECTRON SYSTEM (eV)
  ---------------------------------------------------
  free  energy   TOTEN  =      -808.15779086 eV

  energy  without entropy=     -808.15779086  energy(sigma->0) =     -808.15779086

 POSITION                                       TOTAL-FORCE (eV/Angst)
 -----------------------------------------------------------------------------------
      5.04862      4.21880      3.89303        -0.079526      0.000469      0.036945
      8.63004     19.68671      2.02415         0.075654      0.002353     -0.047352
      1.82812     20.66965      2.03128         0.081263      0.007894     -0.039463
      6.76128      4.21697      1.02035        -0.004009      0.001175     -0.089763
      5.26830     19.69648      1.96229        -0.071293      0.009331     -0.048558
      1.62357      5.17095      3.96522         0.086657      0.002010      0.042962
      8.41784      4.17255      3.93107         0.069161      0.005389      0.041223
      6.94263     19.71469      4.89987        -0.001760      0.000214      0.084056
     -1.72342      5.20859      3.91953        -0.070537      0.012082      0.041497
     11.79636      2.13695      1.99022        -0.077183      0.006638     -0.049689
     -0.03518      5.18771      1.02687         0.004676      0.002075     -0.078237
      0.09096     20.68151      4.90801         0.003977      0.003428      0.081259
      5.19377     16.64843      3.91172        -0.070039     -0.000166      0.040834
      8.56120     13.49449      2.06376         0.074088     -0.009958     -0.047047
      1.71860     14.46702      1.98660         0.068443     -0.005445     -0.037941
      6.89649     16.60183      1.03886         0.002084     -0.000894     -0.090332
      5.18973     13.54258      2.00832        -0.073493     -0.001799     -0.039505
      1.74159     17.55558      3.91493         0.079702     -0.000419      0.043834
      8.56233     16.57752      3.96730         0.079236     -0.001117      0.047234
      6.86181     13.51631      4.93478        -0.003745     -0.001862      0.088505
     -1.63032     17.62135      3.87600        -0.085136      0.003440      0.041104
     11.93154     14.49888      1.96386        -0.089874     -0.001577     -0.050507
      0.09809     17.58665      1.01502        -0.004238      0.006847     -0.098658
     -0.00505     14.48376      4.88494        -0.003400     -0.002537      0.092691
      5.12090     10.44037      3.94532        -0.076369     -0.005846      0.045197
      8.46847      7.29561      2.03896         0.068138     -0.001634     -0.036880
      1.67778      8.26818      2.00480         0.079690     -0.001594     -0.037536
      6.82558     10.42977      1.04927        -0.003171     -0.007356     -0.079720
      5.10378      7.32615      1.99988        -0.079537     -0.000234     -0.043481
      1.66276     11.37655      3.94466         0.075263     -0.005817      0.050810
      8.45430     10.40431      3.98008         0.077149     -0.006763      0.045986
      6.75345      7.30458      4.91297        -0.000601     -0.000899      0.080508
     -1.69153     11.39572      3.90091        -0.076002     -0.008705      0.041954
     11.90175      8.29573      1.96495        -0.074025     -0.002147     -0.043102
      0.00145     11.39303      1.01246        -0.006103     -0.006021     -0.082146
      0.00930      8.29993      4.90042         0.008334      0.002871      0.088328
     10.27842     20.24015      4.95556        -0.000046     -0.001908     -0.002062
      3.50955     17.10397      0.97469         0.002959      0.002492      0.001091
     10.21603     14.01240      4.95464         0.005840      0.005106      0.005612
     10.13901      4.67511      0.99328        -0.006459     -0.000086     -0.004403
      6.94210     21.25865      2.94842        -0.010948     -0.003095     -0.007149
     -0.06308      3.63388      2.97245         0.012472      0.004561     -0.002026
      6.76041      5.76337      2.97307        -0.001869     -0.005465      0.003180
      0.09295     19.13594      2.95155         0.002480      0.006273     -0.000656
      6.87665     15.07067      2.99052        -0.006469     -0.000308     -0.005678
      0.04256     16.02923      2.94240         0.006205      0.001283      0.006165
      6.92471     18.16171      2.96817         0.000252     -0.007576      0.002711
      0.01222     12.92919      2.95329         0.004467      0.006856      0.000047
      6.78738      8.87291      2.98491        -0.003504     -0.008282     -0.001590
      0.00085      9.83172      2.95296         0.003784      0.004551      0.003805
      6.83351     11.97778      2.99331        -0.003057     -0.002874     -0.004554
     -0.01316      6.73057      2.96709         0.005295      0.004498      0.002371
     10.19127      7.90517      4.97999         0.001627     -0.003408     -0.003220
      3.54609     20.10409      4.97421         0.009469      0.006572     -0.001596
      3.44273     13.94639      4.97043        -0.002477     -0.004539      0.005719
      3.40374     10.97528      0.96210        -0.001935     -0.007304      0.005859
     10.25404     17.03085      0.95104        -0.001421      0.000764     -0.001121
      3.36024      4.74577      0.98255         0.001216     -0.002341     -0.001288
     10.20529     10.83504      0.96200        -0.000597      0.005837      0.003658
      3.37759      7.74648      4.95796        -0.000759      0.004965      0.000116
 -----------------------------------------------------------------------------------
    total drift:                               -0.004554     -0.002116      0.000063
```

Its 60 atoms have −808.1578 eV, or −13.46930 eV each, and its largest force is 0.103 eV/Å. Those leftover forces are taken off the slab's, and the work that they do is added back to its energy, so that only the face moves the atoms.

The slab's point 1:

```
       N       E                     dE             d eps       ncg     rms          rms(c)
DAV:   1    -0.160966702035E+04   -0.16097E+04   -0.37262E-05  4545   0.395E-02    0.435E-02
DAV:   2    -0.160966705149E+04   -0.31145E-04   -0.22209E-05  4605   0.388E-02    0.281E-02
DAV:   3    -0.160966708314E+04   -0.31647E-04   -0.19853E-05  4485   0.223E-02    0.226E-02
DAV:   4    -0.160966714108E+04   -0.57938E-04   -0.18849E-05  4350   0.330E-02    0.131E-02
DAV:   5    -0.160966719980E+04   -0.58722E-04   -0.31591E-05  4365   0.256E-02    0.506E-03
DAV:   6    -0.160966722138E+04   -0.21575E-04   -0.21757E-05  4530   0.354E-02
   1 F= -.16096672E+04 E0= -.16096672E+04  d E =-.338472E-20  mag=    72.0000

  FREE ENERGIE OF THE ION-ELECTRON SYSTEM (eV)
  ---------------------------------------------------
  free  energy   TOTEN  =     -1609.66722138 eV

  energy  without entropy=    -1609.66722138  energy(sigma->0) =    -1609.66722138

 dipolmoment           0.000000      0.000000     -0.126591 electrons x Angstroem

 POSITION                                       TOTAL-FORCE (eV/Angst)
 -----------------------------------------------------------------------------------
     13.56893     11.37705      7.99638        -0.035957     -0.019088     -0.171073
     13.68158     17.57850      7.99034        -0.051075     -0.016248     -0.171409
      6.80007      4.22379      8.00070        -0.057720      0.047946     -0.144386
     13.49518      5.17862      8.01335         0.070310     -0.027322     -0.147047
      6.89579     16.61109      8.01808         0.053830      0.019888     -0.158119
      6.84087     10.43542      8.02812         0.036810      0.022850     -0.159184
      5.03780      1.11250      8.95511        -0.102328     -0.008770     -0.039695
     11.88998     14.50575      8.97582        -0.139638      0.061996     -0.100180
     11.84852      8.32216      8.97698        -0.101265      0.002699     -0.070667
      1.73994     14.46433      8.98721         0.074402      0.018008     -0.046251
     11.77079      2.12297      8.99105        -0.093341      0.011628     -0.059442
      5.08570      7.34051      8.99554        -0.155529     -0.089666     -0.091921
      1.69285      8.26377      9.00895         0.086010      0.008002     -0.064550
      5.17406     13.54999      8.99555        -0.086305     -0.007015     -0.046322
      8.43522      1.09081      9.01211         0.159984     -0.104312     -0.077344
      1.61770      2.05738      9.00708         0.144092      0.107946     -0.079746
      8.47941      7.30381      9.02049         0.087786     -0.019120     -0.055748
      8.57713     13.49460      9.05248         0.141014     -0.087145     -0.100915
     11.93134     17.62135     10.87496        -0.071299     -0.012825     -0.125133
      5.04862      4.21880     10.89200        -0.061981      0.023782     -0.144963
     11.87013     11.39572     10.89987        -0.093149      0.019293     -0.106032
      5.19377     16.64843     10.91068         0.009555     -0.005537      0.034015
      1.74159     17.55558     10.91389         0.000411      0.000223      0.045114
     11.83824      5.20859     10.91849        -0.018624      0.006004      0.064185
      8.41784      4.17255     10.93003         0.019401      0.014645      0.051492
      1.66276     11.37655     10.94362         0.000215      0.011896     -0.006726
      5.12090     10.44037     10.94428         0.008168      0.002454     -0.007965
      1.62357      5.17095     10.96418         0.023646     -0.004650     -0.153699
      8.56233     16.57752     10.96626         0.059025      0.014658     -0.109145
      8.45430     10.40431     10.97905         0.069689      0.021961     -0.084007
     13.55661     14.48376     11.88390         0.000284     -0.012081     -0.031556
      6.72898      1.11512     11.89883         0.002634      0.023587     -0.043919
     13.57096      8.29993     11.89938        -0.006227     -0.029697     -0.010552
     13.43897      2.08194     11.90698         0.009773     -0.026527     -0.046269
      6.75345      7.30458     11.91194         0.010338      0.007418     -0.047768
      6.86181     13.51631     11.93374        -0.003273      0.022345     -0.059562
     10.14040     17.63253     13.94245        -0.001385     -0.017971      0.066564
     10.02339      5.22657     13.94501         0.000097     -0.035297      0.049734
      3.33858     10.45647     13.95034        -0.013684     -0.015122      0.132592
     10.10378     11.42720     13.95685         0.000621     -0.031752      0.009869
      3.26014      4.24175     13.96885        -0.017955      0.027018      0.130063
      3.40288     16.66927     13.97925        -0.004860      0.003821      0.069099
      1.63195      7.33641     14.89228         0.014436      0.002169      0.057579
      8.29518      2.13881     14.89385         0.002098     -0.015939     -0.005492
      8.47904     14.53523     14.89494        -0.039828      0.004161     -0.005475
     11.64391      2.10695     14.91659         0.009291     -0.015911      0.012043
      8.37365      8.37645     14.92021        -0.010882     -0.043343     -0.031547
      1.68108     13.56565     14.92987        -0.051470      0.012037      0.166846
     11.81674     14.50768     14.93478         0.061291     -0.018431      0.143375
      1.55338      1.18250     14.93831         0.017627      0.029742      0.037868
      4.99369      7.32664     14.95414        -0.020417     -0.001349     -0.005710
     11.75343      8.30958     14.96127         0.017139     -0.024320      0.011485
      5.04577     13.53511     14.96895         0.010909     -0.020245      0.012667
      4.92485      1.13442     14.99374        -0.024836      0.025939     -0.037961
      8.28410      5.24584     16.82029        -0.079736      0.026798      0.045433
      1.62906     10.46252     16.87556        -0.109107     -0.019113     -0.008062
      8.43248     17.63047     16.85051        -0.085599      0.019269      0.020483
      1.56361      4.30207     16.91117        -0.111753     -0.027732     -0.041882
     11.69284      5.18137     16.85474         0.088176      0.004656      0.037011
      8.38404     11.43623     16.83059        -0.078527      0.022316      0.055704
      5.01045     10.41810     16.88805         0.118954     -0.008617      0.004707
     11.82172     17.60681     16.88999         0.098474      0.004644      0.026030
      1.68394     16.68833     16.87712        -0.142344     -0.121006      0.088251
     11.78924     11.39301     16.87344         0.164102      0.117137      0.100172
      4.93759      4.23509     16.93393         0.134472     -0.028184     -0.013304
      5.06792     16.64509     16.90114         0.086859     -0.013270      0.045466
      9.91490      2.11292     17.84100        -0.005824     -0.006530      0.134949
      3.31431      7.34162     17.87248         0.014815      0.116301      0.066110
     10.11008     14.52419     17.84877         0.083141     -0.056791      0.141365
     10.01005      8.29955     17.85110        -0.003000     -0.009288      0.150258
      3.35706     13.52885     17.87890        -0.088301      0.125097      0.096728
      3.22896      1.17304     17.88642        -0.002164      0.009642      0.146394
      3.48432     17.10045      8.29707        -0.006058     -0.001806      0.102061
     10.12960      4.72262      8.28503        -0.002006      0.000563      0.099955
     10.21603     14.01240     11.95361        -0.000970      0.000597      0.002422
     10.06477      1.64058     11.95452         0.005057     -0.017774      0.000892
     13.43486      4.74389     13.90468         0.003163     -0.003674      0.007077
      6.71631     10.91460     13.92327        -0.002062      0.010385     -0.017268
      6.60811      1.64750     17.60321         0.012636      0.003791     -0.124193
      6.66937      7.83860     17.59122         0.020125     -0.004002     -0.118836
     13.60107     16.02118      9.91770         0.014586      0.003079      0.029041
      6.73200      2.65789      9.91306        -0.021498      0.008765      0.045525
     13.43849      0.53690      9.91510        -0.003803      0.003119      0.054403
     13.55513      9.82652      9.93398         0.019419      0.007858      0.025020
     13.57031     12.93313      9.92186         0.017290      0.012014      0.035403
     13.53619      6.73976      9.93076         0.002606      0.006018      0.039424
      6.92805     18.17150      9.94120        -0.000934     -0.015851      0.029586
     13.49487      3.62267      9.94515         0.033618      0.010521      0.016673
      6.76292      5.77445      9.94138        -0.014566     -0.014724      0.019247
      6.79471      8.87292      9.95088        -0.011786     -0.003567      0.057819
      6.88057     15.06833      9.95447        -0.026528     -0.005091      0.046110
      6.83855     11.98473      9.96646        -0.024582     -0.011202      0.031747
      9.97075      3.66819     15.90649         0.010642      0.013674     -0.030764
      3.30577      8.90293     15.92087        -0.006138     -0.007323     -0.042903
     10.02225      6.76175     15.90904         0.005151      0.004291     -0.028380
     10.13573     16.07276     15.91642         0.006961      0.005468     -0.035199
      9.93995      0.55703     15.91249         0.005529      0.010855     -0.030063
     10.11803     12.95974     15.91538         0.023536     -0.004308     -0.012353
      3.28892      5.79895     15.94180        -0.005161     -0.000107     -0.073548
     10.07324      9.86998     15.93169         0.004408      0.004019     -0.045235
      3.34040     11.99520     15.94142         0.006916     -0.000439     -0.060421
      3.37225     15.11454     15.94516        -0.024822     -0.005978     -0.011983
      3.23983      2.72499     15.95696        -0.010380     -0.011880     -0.053291
      3.41502     18.21636     15.95742        -0.003853     -0.007106     -0.047141
      3.41358     10.92298      8.12300         0.000275     -0.011835      0.099674
      3.44273     13.94639     11.96940         0.004670     -0.008775      0.009516
      3.33244      1.50452     11.97317        -0.000643      0.014744      0.004434
     10.19127      7.90517     11.97895        -0.008625      0.010922      0.007826
     13.54270     17.21478     13.89209        -0.003091     -0.004777     -0.003621
     13.37579      1.65124     17.75491        -0.024226     -0.010544     -0.111537
     13.51318      7.75916     17.76631        -0.048335      0.014973     -0.132894
      6.76884     14.07229     17.80368        -0.005535     -0.017150     -0.116423
     10.27003     17.12283      7.88020         0.006558     -0.007811      0.498863
     10.19955     10.96337      7.86661         0.014396     -0.010715      0.494395
      3.33967      4.71259      8.00763         0.005347     -0.005189      0.491909
      3.37759      7.74648     11.95692         0.005129      0.014736     -0.014511
      6.61769      4.67078     13.88102         0.004922      0.013178     -0.010443
      6.78259     17.07454     13.89198         0.005006     -0.000924      0.005345
     13.49919     10.98527     13.91254        -0.005023     -0.010801      0.003534
     13.52799     14.01706     17.86104         0.002188      0.010013     -0.479818
 -----------------------------------------------------------------------------------
    total drift:                               -0.025089      0.012918      0.022665
```

The slab's point 2:

```
       N       E                     dE             d eps       ncg     rms          rms(c)
DAV:   1    -0.161001695911E+04   -0.16100E+04   -0.70056E-05  5025   0.519E-02    0.529E-01
DAV:   2    -0.161001707389E+04   -0.11477E-03   -0.91243E-05  4890   0.476E-02    0.406E-01
DAV:   3    -0.161001778492E+04   -0.71103E-03   -0.17424E-03  6975   0.773E-02    0.109E-01
DAV:   4    -0.161001795326E+04   -0.16834E-03   -0.64505E-04  8310   0.598E-02    0.613E-02
DAV:   5    -0.161001811648E+04   -0.16321E-03   -0.38108E-05  4785   0.353E-02    0.581E-02
DAV:   6    -0.161001847265E+04   -0.35617E-03   -0.12217E-04  5565   0.397E-02    0.603E-02
DAV:   7    -0.161001882320E+04   -0.35056E-03   -0.17185E-04  6135   0.427E-02    0.227E-02
DAV:   8    -0.161001914028E+04   -0.31708E-03   -0.11790E-04  5760   0.336E-02    0.159E-02
DAV:   9    -0.161001949624E+04   -0.35596E-03   -0.17796E-04  6285   0.376E-02    0.180E-02
DAV:  10    -0.161001980530E+04   -0.30906E-03   -0.17741E-04  6450   0.367E-02    0.184E-02
DAV:  11    -0.161002003141E+04   -0.22611E-03   -0.28617E-04  6900   0.400E-02    0.127E-02
DAV:  12    -0.161002006677E+04   -0.35365E-04   -0.58688E-05  5025   0.309E-02
   1 F= -.16100201E+04 E0= -.16100201E+04  d E =-.401929E-32  mag=    72.0000

  FREE ENERGIE OF THE ION-ELECTRON SYSTEM (eV)
  ---------------------------------------------------
  free  energy   TOTEN  =     -1610.02006677 eV

  energy  without entropy=    -1610.02006677  energy(sigma->0) =    -1610.02006677

 dipolmoment           0.000000      0.000000     -0.264251 electrons x Angstroem
```

The slab's point 3, which is its lowest:

```
       N       E                     dE             d eps       ncg     rms          rms(c)
DAV:   1    -0.161015192930E+04   -0.16102E+04   -0.44879E-05  4905   0.440E-02    0.171E-01
DAV:   2    -0.161015207280E+04   -0.14350E-03   -0.50744E-05  4470   0.476E-02    0.139E-01
DAV:   3    -0.161015272252E+04   -0.64972E-03   -0.14344E-03  7860   0.959E-02    0.569E-02
DAV:   4    -0.161015281667E+04   -0.94150E-04   -0.56931E-04  8130   0.649E-02    0.439E-02
DAV:   5    -0.161015279017E+04    0.26504E-04   -0.20182E-05  4605   0.362E-02
   1 F= -.16101528E+04 E0= -.16101528E+04  d E =-.961569E-12  mag=    72.0000

  FREE ENERGIE OF THE ION-ELECTRON SYSTEM (eV)
  ---------------------------------------------------
  free  energy   TOTEN  =     -1610.15279017 eV

  energy  without entropy=    -1610.15279017  energy(sigma->0) =    -1610.15279017

 dipolmoment           0.000000      0.000000     -0.359007 electrons x Angstroem

 POSITION                                       TOTAL-FORCE (eV/Angst)
 -----------------------------------------------------------------------------------
     13.57997     11.36587      7.99535        -0.001021     -0.010102     -0.073936
     13.68443     17.57285      7.99261        -0.007624      0.001874     -0.089299
      6.79110      4.23441      8.00594        -0.001132      0.005913     -0.083123
     13.50751      5.16667      8.01422         0.004448     -0.002626     -0.067864
      6.88222     16.61809      8.02119         0.005571      0.002700     -0.076204
      6.82492     10.44074      8.02808        -0.002697     -0.000620     -0.064311
      5.02271      1.11572      8.97819        -0.072459      0.010871     -0.044509
     11.90696     14.48526      8.98009        -0.113658      0.031913     -0.050628
     11.86367      8.29081      8.98103        -0.085945      0.024489     -0.039968
      1.74971     14.46644      8.99202         0.072002     -0.001498     -0.033073
     11.76622      2.11706      8.99992        -0.077040      0.005222     -0.043784
      5.08007      7.33833      9.00288        -0.091116     -0.024256     -0.042378
      1.69823      8.25505      9.01124         0.080062     -0.007431     -0.029189
      5.15988     13.55215      9.00401        -0.073161     -0.005667     -0.033674
      8.43277      1.09407      9.02853         0.094332     -0.039871     -0.050226
      1.61881      2.06235      9.01376         0.091084      0.027743     -0.038501
      8.48120      7.31001      9.02181         0.063344      0.002749     -0.030108
      8.56594     13.50555      9.05439         0.084131     -0.034936     -0.040212
     11.93134     17.62135     10.87496        -0.032572     -0.025028      0.000619
      5.04862      4.21880     10.89200        -0.031391      0.026537      0.027802
     11.87013     11.39572     10.89987        -0.045359     -0.006409     -0.014801
      5.19377     16.64843     10.91068        -0.024751     -0.005373      0.104952
      1.74159     17.55558     10.91389         0.005780      0.005008      0.100954
     11.83824      5.20859     10.91849        -0.012846     -0.004305      0.113152
      8.41784      4.17255     10.93003         0.017293      0.024917      0.092615
      1.66276     11.37655     10.94362         0.028456     -0.013862      0.046374
      5.12090     10.44037     10.94428        -0.013915     -0.002575      0.055998
      1.62357      5.17095     10.96418         0.019808     -0.032561     -0.008120
      8.56233     16.57752     10.96626         0.044496      0.010603     -0.039532
      8.45430     10.40431     10.97905         0.049374      0.035369     -0.043474
     13.55661     14.48376     11.88390         0.011757     -0.024511     -0.007263
      6.72898      1.11512     11.89883        -0.004369      0.030298      0.009379
     13.57096      8.29993     11.89938         0.003407     -0.035853      0.009680
     13.43897      2.08194     11.90698         0.007265     -0.032971     -0.017688
      6.75345      7.30458     11.91194         0.013902      0.017208     -0.027868
      6.86181     13.51631     11.93374        -0.013094      0.020613     -0.031092
     10.14040     17.63253     13.94245        -0.003206     -0.034783      0.012028
     10.02339      5.22657     13.94501        -0.001979     -0.027195      0.015143
      3.33858     10.45647     13.95034        -0.008133      0.037780      0.013089
     10.10378     11.42720     13.95685        -0.004255     -0.033647     -0.005435
      3.26014      4.24175     13.96885        -0.008388      0.036033      0.003923
      3.40288     16.66927     13.97925        -0.001673      0.024082      0.024227
      1.63195      7.33641     14.89228        -0.007357      0.026885     -0.021710
      8.29518      2.13881     14.89385         0.015154      0.002262     -0.058405
      8.47904     14.53523     14.89494        -0.023785     -0.012216     -0.035126
     11.64391      2.10695     14.91659         0.009223     -0.002138     -0.049543
      8.37365      8.37645     14.92021         0.014381     -0.032103     -0.075978
      1.68108     13.56565     14.92987        -0.033268      0.031314      0.004322
     11.81674     14.50768     14.93478         0.031656     -0.019915     -0.000413
      1.55338      1.18250     14.93831         0.001609      0.009372     -0.027278
      4.99369      7.32664     14.95414         0.001783      0.001094     -0.092965
     11.75343      8.30958     14.96127         0.006376     -0.012665     -0.059554
      5.04577     13.53511     14.96895         0.013671      0.011119     -0.052664
      4.92485      1.13442     14.99374        -0.031212     -0.001842     -0.102638
      8.29166      5.24957     16.81908        -0.087615      0.001557      0.038904
      1.61910     10.46824     16.83110        -0.077627      0.004824      0.031509
      8.43049     17.63659     16.83159        -0.076852     -0.008543      0.040837
      1.54295      4.29870     16.84962        -0.068253     -0.000891      0.041670
     11.69786      5.18225     16.84108         0.077891      0.000031      0.044490
      8.39100     11.42928     16.83713        -0.073456      0.011869      0.037377
      5.03172     10.42657     16.84723         0.068720      0.003515      0.040764
     11.83011     17.60645     16.86259         0.073085     -0.009469      0.046801
      1.68058     16.68677     16.86799        -0.094448     -0.035473      0.047895
     11.79272     11.39312     16.86985         0.107262      0.035779      0.049016
      4.95518      4.23573     16.88370         0.081383      0.000189      0.045024
      5.07027     16.65369     16.89407         0.081170     -0.008257      0.042202
      9.91716      2.11198     17.83796        -0.003497     -0.001572      0.091723
      3.31520      7.37745     17.85098        -0.002550      0.001735      0.082502
     10.12084     14.51167     17.84470         0.010624     -0.000240      0.085395
     10.00901      8.29572     17.85512         0.003840      0.001619      0.081928
      3.33724     13.56227     17.86439        -0.003042      0.003238      0.075942
      3.22433      1.18478     17.88446        -0.000839     -0.000881      0.090660
      3.47481     17.10707      8.33362         0.000723      0.003411     -0.001003
     10.13187      4.72190      8.32810        -0.005530     -0.001440     -0.002528
     10.21603     14.01240     11.95361        -0.007799     -0.001871     -0.004385
     10.06477      1.64058     11.95452         0.001727      0.003883     -0.000033
     13.43486      4.74389     13.90468        -0.001666     -0.008498      0.008569
      6.71631     10.91460     13.92327        -0.010401      0.013031     -0.018026
      6.62267      1.65845     17.52387         0.004140      0.006479      0.003177
      6.68760      7.85033     17.51648         0.000344     -0.004031     -0.000300
     13.61314     16.01730      9.91323        -0.007421      0.003670     -0.005815
      6.73425      2.66002      9.91281        -0.026485     -0.000251     -0.004378
     13.44506      0.53710      9.91264        -0.010608      0.000973     -0.000507
     13.56885      9.81840      9.92877        -0.011636      0.008239     -0.007861
     13.58479     12.92900      9.91643         0.008593      0.001760      0.001505
     13.53752      6.73201      9.93036         0.022618     -0.001987      0.000113
      6.91390     18.17507      9.94260         0.017507     -0.010477     -0.008900
     13.48689      3.61806      9.94213         0.025525      0.006609     -0.004837
      6.76828      5.77758      9.93911        -0.010564     -0.003834     -0.003452
      6.78318      8.87147      9.94839         0.011576      0.001711      0.001698
      6.86773     15.06893      9.95324        -0.013140      0.008598     -0.002271
      6.82258     11.98868      9.96345         0.016183     -0.003770     -0.010620
      9.97291      3.66976     15.90193         0.006441      0.000340      0.006217
      3.30934      8.91096     15.90146        -0.012060     -0.010147     -0.007100
     10.02456      6.76161     15.90559         0.002981      0.006050     -0.004136
     10.13196     16.07260     15.91758         0.005212      0.004614      0.003730
      9.94259      0.55914     15.90500         0.003946      0.015239     -0.002317
     10.11479     12.95497     15.91965         0.015693      0.001196      0.001303
      3.28632      5.80502     15.92921         0.002277     -0.006668     -0.002616
     10.07704      9.86851     15.93167         0.000588     -0.002021     -0.011831
      3.34634     12.00221     15.93586        -0.004375     -0.005097     -0.002229
      3.37637     15.12514     15.94153        -0.010822     -0.004660     -0.003346
      3.23950      2.72434     15.94325        -0.006478     -0.003811     -0.006925
      3.41124     18.21957     15.95654         0.004374      0.002989     -0.010159
      3.41505     10.90966      8.15618        -0.001873     -0.005234      0.006427
      3.44273     13.94639     11.96940         0.008859     -0.003117     -0.002934
      3.33244      1.50452     11.97317        -0.005600     -0.001762      0.017656
     10.19127      7.90517     11.97895        -0.004871     -0.019860      0.012039
     13.54270     17.21478     13.89209         0.012350      0.016517     -0.018868
     13.36138      1.65225     17.68952        -0.000019     -0.003190     -0.000683
     13.47334      7.79883     17.68834         0.005777      0.003192     -0.002933
      6.76090     14.06055     17.73098         0.001182     -0.003580     -0.004315
     10.24449     17.07911      8.26961        -0.010224     -0.004945      0.070563
     10.18143     10.90237      8.26661        -0.004843     -0.002866      0.105956
      3.32507      4.71502      8.35663        -0.001504     -0.002263      0.027310
      3.37759      7.74648     11.95692         0.010633      0.038398     -0.013318
      6.61769      4.67078     13.88102         0.007057      0.015495      0.002146
      6.78259     17.07454     13.89198        -0.011442      0.010923      0.013646
     13.49919     10.98527     13.91254         0.005663     -0.041201     -0.003842
     13.52952     14.02693     17.51397        -0.001364      0.007228     -0.055947
 -----------------------------------------------------------------------------------
    total drift:                               -0.016619      0.008503     -0.100077

 magnetization (x)

# of ion       s       p       d       f       tot
--------------------------------------------------
    1        0.000   0.001   0.000   0.000   0.001
    2        0.000   0.000   0.000   0.000   0.000
    3        0.000   0.000   0.000   0.000   0.001
    4        0.000   0.000   0.000   0.000   0.001
    5        0.000   0.000   0.000   0.000   0.001
    6        0.000   0.000   0.000   0.000   0.000
    7        0.000   0.002   0.000   0.000   0.002
    8        0.000   0.001   0.000   0.000   0.002
    9        0.000   0.002   0.000   0.000   0.002
   10        0.000   0.002   0.000   0.000   0.002
   11        0.000   0.002   0.000   0.000   0.002
   12        0.000   0.001   0.000   0.000   0.001
   13        0.000   0.001   0.000   0.000   0.001
   14        0.000   0.002   0.000   0.000   0.002
   15        0.000   0.001   0.000   0.000   0.002
   16        0.000   0.002   0.000   0.000   0.002
   17        0.000   0.002   0.000   0.000   0.002
   18        0.000   0.001   0.000   0.000   0.002
   19        0.000   0.000   0.000   0.000   0.000
   20        0.000  -0.001   0.000   0.000  -0.000
   21        0.000  -0.001   0.000   0.000  -0.000
   22        0.000   0.000   0.000   0.000   0.001
   23        0.000   0.001   0.000   0.000   0.001
   24        0.000   0.001   0.000   0.000   0.001
   25        0.000   0.000   0.000   0.000   0.001
   26        0.000   0.001   0.000   0.000   0.001
   27        0.000   0.001   0.000   0.000   0.001
   28        0.000  -0.000   0.000   0.000  -0.000
   29        0.000   0.000   0.000   0.000   0.001
   30        0.000  -0.000   0.000   0.000   0.000
   31        0.000   0.001   0.000   0.000   0.001
   32        0.000   0.001   0.000   0.000   0.001
   33        0.000   0.001   0.000   0.000   0.001
   34        0.000   0.001   0.000   0.000   0.002
   35        0.000   0.001   0.000   0.000   0.001
   36        0.000   0.001   0.000   0.000   0.002
   37        0.000   0.001   0.000   0.000   0.001
   38        0.000   0.001   0.000   0.000   0.001
   39        0.000   0.001   0.000   0.000   0.001
   40        0.000   0.001   0.000   0.000   0.001
   41        0.000   0.001   0.000   0.000   0.001
   42        0.000   0.001   0.000   0.000   0.001
   43        0.000   0.001   0.000   0.000   0.001
   44        0.000   0.000   0.000   0.000   0.001
   45        0.000   0.001   0.000   0.000   0.001
   46        0.000   0.001   0.000   0.000   0.001
   47        0.000   0.001   0.000   0.000   0.001
   48        0.000  -0.001   0.000   0.000  -0.000
   49        0.000  -0.001   0.000   0.000  -0.000
   50        0.000   0.001   0.000   0.000   0.002
   51        0.000   0.000   0.000   0.000   0.001
   52        0.000   0.001   0.000   0.000   0.002
   53        0.000   0.001   0.000   0.000   0.001
   54        0.000   0.001   0.000   0.000   0.001
   55        0.000   0.001   0.000   0.000   0.001
   56        0.000   0.001   0.000   0.000   0.001
   57        0.000   0.001   0.000   0.000   0.001
   58        0.000   0.001   0.000   0.000   0.002
   59        0.000   0.001   0.000   0.000   0.001
   60        0.000   0.002   0.000   0.000   0.002
   61        0.000   0.001   0.000   0.000   0.002
   62        0.000   0.002   0.000   0.000   0.002
   63        0.000   0.001   0.000   0.000   0.002
   64        0.000   0.001   0.000   0.000   0.002
   65        0.000   0.002   0.000   0.000   0.002
   66        0.000   0.001   0.000   0.000   0.001
   67        0.000   0.000   0.000   0.000   0.001
   68        0.000   0.000   0.000   0.000   0.001
   69        0.000   0.000   0.000   0.000   0.000
   70        0.000   0.000   0.000   0.000   0.000
   71        0.000   0.000   0.000   0.000   0.000
   72        0.000   0.000   0.000   0.000   0.001
   73        0.001  -0.000   0.001   0.000   0.001
   74        0.000  -0.000   0.001   0.000   0.001
   75        0.001  -0.000   0.001   0.000   0.001
   76        0.001  -0.000   0.001   0.000   0.001
   77        0.001  -0.000   0.001   0.000   0.001
   78        0.001  -0.000   0.001   0.000   0.001
   79        0.000  -0.000   0.001   0.000   0.001
   80        0.000  -0.000   0.001   0.000   0.001
   81        0.009   0.011   2.389   0.000   2.409
   82        0.009   0.011   2.391   0.000   2.410
   83        0.009   0.011   2.392   0.000   2.412
   84        0.009   0.011   2.387   0.000   2.407
   85        0.009   0.011   2.390   0.000   2.410
   86        0.009   0.011   2.390   0.000   2.410
   87        0.009   0.011   2.387   0.000   2.407
   88        0.009   0.011   2.388   0.000   2.408
   89        0.009   0.011   2.388   0.000   2.408
   90        0.009   0.011   2.392   0.000   2.411
   91        0.009   0.011   2.390   0.000   2.410
   92        0.009   0.011   2.388   0.000   2.408
   93        0.009   0.011   2.392   0.000   2.411
   94        0.009   0.011   2.390   0.000   2.409
   95        0.009   0.011   2.390   0.000   2.410
   96        0.009   0.011   2.391   0.000   2.411
   97        0.009   0.011   2.388   0.000   2.408
   98        0.009   0.011   2.388   0.000   2.407
   99        0.009   0.011   2.390   0.000   2.410
  100        0.009   0.011   2.391   0.000   2.410
  101        0.009   0.011   2.391   0.000   2.411
  102        0.009   0.011   2.389   0.000   2.409
  103        0.009   0.011   2.389   0.000   2.409
  104        0.009   0.011   2.391   0.000   2.411
  105        0.000  -0.000   0.001   0.000   0.001
  106        0.000  -0.000   0.001   0.000   0.001
  107        0.000  -0.000   0.001   0.000   0.001
  108        0.000  -0.000   0.001   0.000   0.001
  109        0.000  -0.000   0.001   0.000   0.001
  110        0.000  -0.000   0.001   0.000   0.001
  111        0.000  -0.000   0.001   0.000   0.001
  112        0.000  -0.000   0.001   0.000   0.001
  113       -0.001   0.003   0.000   0.000   0.002
  114       -0.001   0.003   0.000   0.000   0.002
  115       -0.001   0.003   0.000   0.000   0.002
  116       -0.002   0.003   0.000   0.000   0.001
  117       -0.002   0.002   0.000   0.000   0.001
  118       -0.002   0.003   0.000   0.000   0.001
  119       -0.002   0.003   0.000   0.000   0.001
  120       -0.001   0.003   0.000   0.000   0.002
--------------------------------------------------
tot          0.218   0.331  57.367   0.014  57.930
```

The whole job in r²SCAN+rVV10+U, with the crystal's run, took 246 minutes on a machine with 60 CPU cores. For each point the relaxation's driver returned the following. Its force is the largest on a free atom, after the crystal's are taken off.

| Point | Energy (eV) | Work added back (eV) | Largest force (eV/Å) | Surface energy (J/m²) | Expected further fall (J/m²) | Electronic cycles |
| --- | --- | --- | --- | --- | --- | --- |
| 1 | −1609.6672 | 0.0667 | 0.500 | 0.2133 | 0.0130 | 6 |
| 2 | −1610.0201 | 0.0858 | 0.275 | 0.2027 | 0.0051 | 12 |
| 3 | −1610.1528 | 0.0531 | 0.105 | 0.1974 | 0.0001 | 5 |

At the lowest point, γ = (E_slab + W − N e_crystal)/2A = (−1610.1528 + (0.0531) − 120 × (−13.46930))/(2 × 252.24) = 0.01232 eV/Å², or 0.197 J/m². PET-OMat gave 0.187. The largest force on a held atom is 0.11 eV/Å. The relaxation ends here, since a further step is expected to gain under 0.004 J/m².

To test the thickness, the same cut is relaxed in PET-OMat with more repeats and a deeper skin of free atoms, in the cut's own symmetry. It returned:

| Atoms | Thickness (Å) | Energy (eV) | Crystal's energy per atom (eV) | γ (J/m²) |
| --- | --- | --- | --- | --- |
| 120 | 9.96 | −567.9062 | −4.781712 | 0.1874 |
| 180 | 15.89 | −854.9293 | −4.781712 | 0.1835 |

Once relaxed it has Cl, Rb, K and Tl outermost on top and Cl, Rb, Tl and K below. The atom that moved most is Tl 115, by 0.38 Å. The atoms are numbered in the order of VASP's output. In the table x and y lie in the face and z is the height above the slab's middle, all in Å. The move is from the atom's place in the crystal, and a positive outward move is away from the middle. Neighbours are counted out to the bonds' cutoffs.

| Atom | x | y | z | Move | Outward | Neighbours in the crystal, as cut and relaxed |
| --- | --- | --- | --- | --- | --- | --- |
| Cl 1 | 13.580 | 11.366 | −4.935 | 0.036 | +0.016 | 5, 4, 4 |
| Cl 2 | 13.684 | 17.573 | −4.937 | 0.035 | +0.021 | 5, 4, 4 |
| Cl 3 | 6.791 | 4.234 | −4.924 | 0.037 | +0.013 | 5, 4, 4 |
| Cl 4 | 13.508 | 5.167 | −4.916 | 0.031 | +0.012 | 5, 4, 4 |
| Cl 5 | 6.882 | 16.618 | −4.909 | 0.027 | +0.017 | 5, 4, 4 |
| Cl 6 | 6.825 | 10.441 | −4.902 | 0.023 | +0.020 | 5, 4, 4 |
| Cl 7 | 5.023 | 1.116 | −3.952 | 0.041 | −0.017 | 5, 4, 4 |
| Cl 8 | 11.907 | 14.485 | −3.950 | 0.033 | −0.017 | 5, 4, 4 |
| Cl 9 | 11.864 | 8.291 | −3.949 | 0.042 | −0.017 | 5, 4, 4 |
| Cl 10 | 1.750 | 14.466 | −3.938 | 0.032 | −0.006 | 5, 4, 4 |
| Cl 11 | 11.766 | 2.117 | −3.930 | 0.038 | −0.011 | 5, 4, 4 |
| Cl 12 | 5.080 | 7.338 | −3.927 | 0.027 | −0.004 | 5, 4, 4 |
| Cl 13 | 1.698 | 8.255 | −3.919 | 0.025 | −0.007 | 5, 4, 4 |
| Cl 14 | 5.160 | 13.552 | −3.926 | 0.032 | +0.003 | 5, 4, 4 |
| Cl 15 | 8.433 | 1.094 | −3.901 | 0.019 | −0.005 | 5, 4, 4 |
| Cl 16 | 1.619 | 2.062 | −3.916 | 0.019 | +0.016 | 5, 4, 4 |
| Cl 17 | 8.481 | 7.310 | −3.908 | 0.025 | +0.016 | 5, 4, 4 |
| Cl 18 | 8.566 | 13.506 | −3.876 | 0.015 | +0.008 | 5, 4, 4 |
| Cl 19 | 11.931 | 17.621 | −2.055 | held |  | 5, 5, 5 |
| Cl 20 | 5.049 | 4.219 | −2.038 | held |  | 5, 5, 5 |
| Cl 21 | 11.870 | 11.396 | −2.030 | held |  | 5, 5, 5 |
| Cl 22 | 5.194 | 16.648 | −2.019 | held |  | 5, 5, 5 |
| Cl 23 | 1.742 | 17.556 | −2.016 | held |  | 5, 5, 5 |
| Cl 24 | 11.838 | 5.209 | −2.011 | held |  | 5, 5, 5 |
| Cl 25 | 8.418 | 4.173 | −2.000 | held |  | 5, 5, 5 |
| Cl 26 | 1.663 | 11.377 | −1.986 | held |  | 5, 5, 5 |
| Cl 27 | 5.121 | 10.440 | −1.986 | held |  | 5, 5, 5 |
| Cl 28 | 1.624 | 5.171 | −1.966 | held |  | 5, 5, 5 |
| Cl 29 | 8.562 | 16.578 | −1.964 | held |  | 5, 5, 5 |
| Cl 30 | 8.454 | 10.404 | −1.951 | held |  | 5, 5, 5 |
| Cl 31 | 13.557 | 14.484 | −1.046 | held |  | 5, 5, 5 |
| Cl 32 | 6.729 | 1.115 | −1.031 | held |  | 5, 5, 5 |
| Cl 33 | 13.571 | 8.300 | −1.031 | held |  | 5, 5, 5 |
| Cl 34 | 13.439 | 2.082 | −1.023 | held |  | 5, 5, 5 |
| Cl 35 | 6.753 | 7.305 | −1.018 | held |  | 5, 5, 5 |
| Cl 36 | 6.862 | 13.516 | −0.996 | held |  | 5, 5, 5 |
| Cl 37 | 10.140 | 17.633 | 1.012 | held |  | 5, 5, 5 |
| Cl 38 | 10.023 | 5.227 | 1.015 | held |  | 5, 5, 5 |
| Cl 39 | 3.339 | 10.456 | 1.020 | held |  | 5, 5, 5 |
| Cl 40 | 10.104 | 11.427 | 1.027 | held |  | 5, 5, 5 |
| Cl 41 | 3.260 | 4.242 | 1.039 | held |  | 5, 5, 5 |
| Cl 42 | 3.403 | 16.669 | 1.049 | held |  | 5, 5, 5 |
| Cl 43 | 1.632 | 7.336 | 1.962 | held |  | 5, 5, 5 |
| Cl 44 | 8.295 | 2.139 | 1.964 | held |  | 5, 5, 5 |
| Cl 45 | 8.479 | 14.535 | 1.965 | held |  | 5, 5, 5 |
| Cl 46 | 11.644 | 2.107 | 1.987 | held |  | 5, 5, 5 |
| Cl 47 | 8.374 | 8.376 | 1.990 | held |  | 5, 5, 5 |
| Cl 48 | 1.681 | 13.566 | 2.000 | held |  | 5, 5, 5 |
| Cl 49 | 11.817 | 14.508 | 2.005 | held |  | 5, 5, 5 |
| Cl 50 | 1.553 | 1.183 | 2.008 | held |  | 5, 5, 5 |
| Cl 51 | 4.994 | 7.327 | 2.024 | held |  | 5, 5, 5 |
| Cl 52 | 11.753 | 8.310 | 2.031 | held |  | 5, 5, 5 |
| Cl 53 | 5.046 | 13.535 | 2.039 | held |  | 5, 5, 5 |
| Cl 54 | 4.925 | 1.134 | 2.064 | held |  | 5, 5, 5 |
| Cl 55 | 8.292 | 5.250 | 3.889 | 0.018 | +0.013 | 5, 4, 4 |
| Cl 56 | 1.619 | 10.468 | 3.901 | 0.015 | +0.008 | 5, 4, 4 |
| Cl 57 | 8.430 | 17.637 | 3.902 | 0.017 | +0.001 | 5, 4, 4 |
| Cl 58 | 1.543 | 4.299 | 3.920 | 0.019 | +0.008 | 5, 4, 4 |
| Cl 59 | 11.698 | 5.182 | 3.911 | 0.034 | −0.004 | 5, 4, 4 |
| Cl 60 | 8.391 | 11.429 | 3.907 | 0.033 | −0.012 | 5, 4, 4 |
| Cl 61 | 5.032 | 10.427 | 3.917 | 0.042 | −0.014 | 5, 4, 4 |
| Cl 62 | 11.830 | 17.606 | 3.933 | 0.032 | −0.012 | 5, 4, 4 |
| Cl 63 | 1.681 | 16.687 | 3.938 | 0.020 | −0.007 | 5, 4, 4 |
| Cl 64 | 11.793 | 11.393 | 3.940 | 0.043 | −0.025 | 5, 4, 4 |
| Cl 65 | 4.955 | 4.236 | 3.954 | 0.037 | −0.014 | 5, 4, 4 |
| Cl 66 | 5.070 | 16.654 | 3.964 | 0.043 | −0.016 | 5, 4, 4 |
| Cl 67 | 9.917 | 2.112 | 4.908 | 0.026 | +0.023 | 5, 4, 4 |
| Cl 68 | 3.315 | 7.377 | 4.921 | 0.032 | +0.021 | 5, 4, 4 |
| Cl 69 | 10.121 | 14.512 | 4.915 | 0.042 | +0.014 | 5, 4, 4 |
| Cl 70 | 10.009 | 8.296 | 4.925 | 0.032 | +0.017 | 5, 4, 4 |
| Cl 71 | 3.337 | 13.562 | 4.934 | 0.029 | +0.021 | 5, 4, 4 |
| Cl 72 | 3.224 | 1.185 | 4.954 | 0.035 | +0.020 | 5, 4, 4 |
| K 73 | 3.475 | 17.107 | −4.596 | 0.362 | −0.360 | 9, 6, 6 |
| K 74 | 10.132 | 4.722 | −4.602 | 0.339 | −0.336 | 9, 6, 6 |
| K 75 | 10.216 | 14.012 | −0.976 | held |  | 9, 9, 9 |
| K 76 | 10.065 | 1.641 | −0.975 | held |  | 9, 9, 9 |
| K 77 | 13.435 | 4.744 | 0.975 | held |  | 9, 9, 9 |
| K 78 | 6.716 | 10.915 | 0.993 | held |  | 9, 9, 9 |
| K 79 | 6.623 | 1.658 | 4.594 | 0.363 | −0.361 | 9, 6, 6 |
| K 80 | 6.688 | 7.850 | 4.586 | 0.373 | −0.369 | 9, 6, 6 |
| V 81 | 13.613 | 16.017 | −3.017 | 0.032 | +0.028 | 6, 6, 6 |
| V 82 | 6.734 | 2.660 | −3.017 | 0.035 | +0.035 | 6, 6, 6 |
| V 83 | 13.445 | 0.537 | −3.017 | 0.038 | +0.038 | 6, 6, 6 |
| V 84 | 13.569 | 9.818 | −3.001 | 0.027 | +0.023 | 6, 6, 6 |
| V 85 | 13.585 | 12.929 | −3.014 | 0.037 | +0.036 | 6, 6, 6 |
| V 86 | 13.538 | 6.732 | −3.000 | 0.037 | +0.036 | 6, 6, 6 |
| V 87 | 6.914 | 18.175 | −2.987 | 0.030 | +0.025 | 6, 6, 6 |
| V 88 | 13.487 | 3.618 | −2.988 | 0.035 | +0.029 | 6, 6, 6 |
| V 89 | 6.768 | 5.778 | −2.991 | 0.037 | +0.033 | 6, 6, 6 |
| V 90 | 6.783 | 8.871 | −2.982 | 0.036 | +0.035 | 6, 6, 6 |
| V 91 | 6.868 | 15.069 | −2.977 | 0.037 | +0.036 | 6, 6, 6 |
| V 92 | 6.823 | 11.989 | −2.967 | 0.033 | +0.029 | 6, 6, 6 |
| V 93 | 9.973 | 3.670 | 2.972 | 0.030 | +0.030 | 6, 6, 6 |
| V 94 | 3.309 | 8.911 | 2.971 | 0.026 | +0.023 | 6, 6, 6 |
| V 95 | 10.025 | 6.762 | 2.976 | 0.029 | +0.024 | 6, 6, 6 |
| V 96 | 10.132 | 16.073 | 2.988 | 0.036 | +0.035 | 6, 6, 6 |
| V 97 | 9.943 | 0.559 | 2.975 | 0.024 | +0.022 | 6, 6, 6 |
| V 98 | 10.115 | 12.955 | 2.990 | 0.029 | +0.023 | 6, 6, 6 |
| V 99 | 3.286 | 5.805 | 2.999 | 0.031 | +0.031 | 6, 6, 6 |
| V 100 | 10.077 | 9.869 | 3.002 | 0.030 | +0.029 | 6, 6, 6 |
| V 101 | 3.346 | 12.002 | 3.006 | 0.034 | +0.033 | 6, 6, 6 |
| V 102 | 3.376 | 15.125 | 3.012 | 0.032 | +0.027 | 6, 6, 6 |
| V 103 | 3.240 | 2.724 | 3.013 | 0.027 | +0.023 | 6, 6, 6 |
| V 104 | 3.411 | 18.220 | 3.027 | 0.033 | +0.033 | 6, 6, 6 |
| Rb 105 | 3.415 | 10.910 | −4.774 | 0.206 | −0.195 | 9, 6, 6 |
| Rb 106 | 3.443 | 13.946 | −0.961 | held |  | 9, 9, 9 |
| Rb 107 | 3.332 | 1.505 | −0.957 | held |  | 9, 9, 9 |
| Rb 108 | 10.191 | 7.905 | −0.951 | held |  | 9, 9, 9 |
| Rb 109 | 13.543 | 17.215 | 0.962 | held |  | 9, 9, 9 |
| Rb 110 | 13.361 | 1.652 | 4.760 | 0.221 | −0.211 | 9, 6, 6 |
| Rb 111 | 13.473 | 7.799 | 4.758 | 0.223 | −0.216 | 9, 6, 6 |
| Rb 112 | 6.761 | 14.061 | 4.801 | 0.198 | −0.179 | 9, 6, 6 |
| Tl 113 | 10.244 | 17.079 | −4.660 | 0.323 | −0.320 | 9, 6, 6 |
| Tl 114 | 10.181 | 10.902 | −4.663 | 0.314 | −0.306 | 9, 6, 6 |
| Tl 115 | 3.325 | 4.715 | −4.573 | 0.378 | −0.375 | 9, 6, 6 |
| Tl 116 | 3.378 | 7.746 | −0.973 | held |  | 9, 9, 9 |
| Tl 117 | 6.618 | 4.671 | 0.951 | held |  | 9, 9, 9 |
| Tl 118 | 6.783 | 17.075 | 0.962 | held |  | 9, 9, 9 |
| Tl 119 | 13.499 | 10.985 | 0.983 | held |  | 9, 9, 9 |
| Tl 120 | 13.530 | 14.027 | 4.584 | 0.376 | −0.374 | 9, 6, 6 |

These are the cut slab's bonds that have an atom within 2 Å of the outermost ones, with the same pairs of atoms after relaxing.

| Bond | Count | Mean and range as cut (Å) | Relaxed (Å) |
| --- | --- | --- | --- |
| K–Cl | 32 | 3.383 (3.19 to 3.48) | 3.279 (3.09 to 3.46) |
| Rb–Cl | 32 | 3.432 (3.20 to 3.50) | 3.369 (3.21 to 3.50) |
| Tl–Cl | 32 | 3.403 (3.20 to 3.52) | 3.310 (3.11 to 3.52) |
| V–Cl | 144 | 2.481 (2.46 to 2.49) | 2.488 (2.47 to 2.52) |

#### F1-355

It stands for 21% of the weight, and its P1 cell has a = 9.271, b = 13.143 and c = 14.176 Å, α = 66.3°, β = 77.0° and γ = 72.1°. In PET-OMat its faces have (−1 1 1) 0.187, (1 1 −1) 0.188, (010) 0.189, (−1 3 1) 0.256, (1 0 −1) 0.257, (110) 0.357, (0 1 −1) 0.371, (100) 0.391, (011) 0.425, (001) 0.447, (012) 0.461, (111) 0.530 and (101) 0.530 J/m².

##### The (−1 1 1) face of F1-355

The slab has 120 atoms in 2 repeats of the crystal, and as cut is 10.0 Å thick between its outermost atoms, with 15.9 Å of vacuum. Its surface cell is 14.972 by 18.265 Å at 67.2°, with an area of 252.18 Å², and its k-mesh is 2×1×1. The cut breaks 12 K–Cl bonds, 12 Rb–Cl bonds and 12 Tl–Cl bonds in each surface cell. For speed the projectors are applied in real space, here and in the crystal's run. Its two sides differ, so a dipole correction is applied, and the energy is the mean of the two. The 48 atoms nearest the middle are held.

The crystal itself is calculated first, in a cell with the same surface vectors and a 2×1×3 mesh, so that errors of the mesh cancel. VASP printed:

```
  FREE ENERGIE OF THE ION-ELECTRON SYSTEM (eV)
  ---------------------------------------------------
  free  energy   TOTEN  =      -808.16593156 eV

  energy  without entropy=     -808.16593156  energy(sigma->0) =     -808.16593156

 POSITION                                       TOTAL-FORCE (eV/Angst)
 -----------------------------------------------------------------------------------
      0.13256     -4.62051      4.92705        -0.006948     -0.003754      0.086043
     20.83084     15.04203      1.06927        -0.009685      0.007013     -0.085708
     17.71021      5.71558      1.01725        -0.008196      0.005659     -0.090434
      8.71202     12.96202      2.03818         0.070802      0.037545     -0.047568
     15.26084     -1.10538      4.00137         0.066495      0.031344      0.046076
      2.59842      2.23008      1.98132        -0.085583     -0.034231     -0.051000
      5.68708     11.52563      2.00112        -0.079961     -0.027954     -0.041628
     12.23978     -2.52098      3.96423        -0.071573     -0.032775      0.040262
      4.09524      2.93347      4.89545        -0.003378      0.003275      0.095872
     19.20990      6.45190      3.94384         0.067712      0.037355      0.052439
      5.62885      3.66313      2.02367         0.076042      0.033389     -0.036608
     16.18071      4.97690      3.88159        -0.079984     -0.034727      0.051540
     12.42839      1.03035      4.92546         0.005385     -0.002119      0.090394
     11.17052      3.80984      1.01348         0.001139     -0.000848     -0.080997
     15.01474     11.30333      1.00445         0.000970      0.000510     -0.091723
     14.00141      1.72051      2.05616         0.060354      0.031779     -0.042003
     12.65783      4.55085      3.93120         0.069835      0.025643      0.042247
     14.86285      7.76651      1.96865        -0.086103     -0.024736     -0.053754
     10.93048      0.30170      2.02976        -0.065602     -0.031705     -0.042669
      9.61072      3.12642      3.90778        -0.058393     -0.033694      0.042165
     16.32194      8.50510      4.88455         0.006051     -0.002671      0.090078
     16.53382     12.00766      3.93379         0.077986      0.033447      0.045777
     17.87902      9.24816      1.99514         0.067440      0.039985     -0.034088
     13.49328     10.59269      3.87976        -0.064923     -0.037080      0.036540
      9.83743      6.62475      4.87523         0.004140      0.000500      0.087460
      8.53606      9.46494      1.01063         0.004508     -0.000449     -0.088972
      5.41105      0.12493      1.00982         0.000686     -0.004243     -0.092782
     11.36344      7.35622      1.98929         0.074398      0.028561     -0.042895
     10.02648     10.14142      3.92347         0.077447      0.022594      0.044911
     12.23051     13.43235      1.95453        -0.071664     -0.034867     -0.054375
      8.34575      5.92352      1.93962        -0.065448     -0.028160     -0.045640
      6.98827      8.69832      3.89454        -0.070769     -0.029233      0.043676
      6.68022     -2.71022      4.88575         0.011058     -0.001840      0.086524
      6.93508      0.78753      3.92126         0.078570      0.031808      0.047328
      8.20894     -2.01445      1.99741         0.080681      0.028471     -0.045096
      3.85475     -0.58656      3.88939        -0.069929     -0.034322      0.042252
     14.43332      4.78489      0.98891        -0.005327     -0.002615     -0.001726
      9.55432     -0.85873      4.94483         0.005514     -0.001562     -0.002227
     11.74735     10.44476      0.95411         0.002062     -0.003681     -0.004331
     13.10451      7.53845      4.94692         0.001639     -0.001279     -0.001430
     14.43017     -3.21552      2.99766        -0.006352      0.006331      0.002036
      3.41892      4.33729      2.96045         0.000990      0.002856      0.003019
      7.85884     10.82844      2.96661        -0.004623      0.000861      0.003658
     17.02848      7.12046      2.95058         0.003220      0.003332      0.006499
     11.80391      2.41767      2.97756         0.002065      0.008320     -0.003859
     15.67582      9.90689      2.94047         0.000997     -0.007839     -0.001773
     13.10801     -0.40129      3.01087        -0.005496      0.000291     -0.003111
     14.37642     12.72178      2.94732         0.003520     -0.002019     -0.001861
      9.18087      8.02580      2.93763         0.001579      0.001992     -0.000177
      6.03359     -1.29625      2.94089        -0.001094     -0.011630     -0.004487
     10.50118      5.22507      2.93845         0.001399      0.005009     -0.004683
      4.76185      1.53421      2.95552         0.004682     -0.005497      0.004056
      5.64698      7.51918      0.95603        -0.000710      0.001974      0.001336
     19.22581     10.41950      4.97528        -0.001589     -0.000228      0.001318
     17.96779     13.09611      0.95991        -0.004465      0.002232      0.002783
      2.03236     -0.76181      0.95718        -0.000935     -0.005473     -0.002165
      3.45491     -3.71333      4.95303        -0.003115      0.003195     -0.001842
     15.77150      1.89214      4.96309        -0.004268      0.005931      0.004690
      8.28043      1.92121      0.96516         0.005332      0.001927     -0.002682
      6.93832      4.83188      4.94825         0.001412     -0.001899      0.003316
 -----------------------------------------------------------------------------------
    total drift:                               -0.000950      0.004176     -0.000157
```

Its 60 atoms have −808.1659 eV, or −13.46943 eV each, and its largest force is 0.105 eV/Å. Those leftover forces are taken off the slab's, and the work that they do is added back to its energy, so that only the face moves the atoms.

The slab's point 1:

```
       N       E                     dE             d eps       ncg     rms          rms(c)
DAV:   1    -0.160968168402E+04   -0.16097E+04   -0.22674E-03  9165   0.199E-01    0.697E-01
DAV:   2    -0.160968166418E+04    0.19846E-04   -0.10281E-03  8985   0.925E-02    0.720E-01
DAV:   3    -0.160968164041E+04    0.23766E-04   -0.72315E-05  4830   0.398E-02    0.722E-01
DAV:   4    -0.160968232199E+04   -0.68158E-03   -0.12829E-03  7620   0.152E-01    0.238E+00
DAV:   5    -0.160968146981E+04    0.85217E-03   -0.26130E-03  8235   0.268E-01    0.297E-01
DAV:   6    -0.160968153745E+04   -0.67636E-04   -0.56325E-04  6705   0.723E-02    0.224E-01
DAV:   7    -0.160968154942E+04   -0.11967E-04   -0.12082E-04  4725   0.468E-02    0.409E-02
DAV:   8    -0.160968155293E+04   -0.35098E-05   -0.53171E-05  4725   0.360E-02
   1 F= -.16096816E+04 E0= -.16096816E+04  d E =-.568309E-45  mag=    72.0000

  FREE ENERGIE OF THE ION-ELECTRON SYSTEM (eV)
  ---------------------------------------------------
  free  energy   TOTEN  =     -1609.68155293 eV

  energy  without entropy=    -1609.68155293  energy(sigma->0) =    -1609.68155293

 dipolmoment           0.000000      0.000000      0.127084 electrons x Angstroem

 POSITION                                       TOTAL-FORCE (eV/Angst)
 -----------------------------------------------------------------------------------
     15.01607     11.29083      7.95593        -0.068897      0.115148     -0.054361
      5.39336      0.12892      7.98364         0.059465      0.065125     -0.138827
      8.54232      9.45336      7.97915         0.030527     -0.057840     -0.107767
     11.23098      3.81710      7.99458        -0.064406     -0.046736     -0.147472
      2.73431      5.69898      7.96698        -0.049231      0.087518     -0.063628
     20.83051     15.02538      8.03870         0.004477     -0.005017     -0.126541
      8.31921      5.89913      8.94823        -0.083757     -0.040141     -0.061730
     12.20359     13.42648      8.95824        -0.081995     -0.036934     -0.046903
     14.84551      7.77139      8.93181        -0.111769     -0.072231     -0.000838
      2.57028      2.22804      8.95482        -0.097949     -0.070287     -0.008691
     11.38767      7.36282      8.99276         0.061842      0.053123     -0.053876
     17.86326      9.24916      8.91087         0.128667      0.027471      0.047059
     15.29810     14.83585      8.99397         0.084412      0.033040     -0.056469
      5.66949     11.49840      8.98257        -0.098158     -0.028476     -0.025898
      5.61168      3.67634      8.97285         0.223330     -0.045678     -0.039755
     10.92231      0.28475      9.02933        -0.193009      0.034995     -0.101524
      8.71933     12.95200      9.00924         0.077432      0.070834     -0.012931
     14.02752      1.71230      9.04226         0.063179      0.051658     -0.056000
     13.49328     10.59269     10.87565         0.033742     -0.008436     -0.002958
     16.18071      4.97690     10.87748         0.005657      0.025017      0.012422
     10.92121     16.25653     10.88528        -0.004064     -0.000464     -0.011118
      6.98827      8.69832     10.89043        -0.019445     -0.014198     -0.017781
      9.61072      3.12642     10.90367        -0.024926     -0.048405     -0.158548
      6.93508      0.78753     10.91715         0.031948      0.078444     -0.145758
     10.02648     10.14142     10.91936        -0.002683     -0.017354      0.005883
     12.65783      4.55085     10.92709         0.036072     -0.002151      0.051430
     16.53382     12.00766     10.92968         0.005149     -0.027966     -0.049917
      4.23748      6.45190     10.93973        -0.033415     -0.001053     -0.077872
     19.30623     14.32210     10.96012        -0.013178     -0.035801     -0.028190
      7.35488     15.73771     10.99726         0.033374     -0.037249     -0.042660
      9.83743      6.62475     11.87112         0.000029     -0.023355     -0.042679
     16.32194      8.50510     11.88044         0.027777      0.003189     -0.182967
     13.74668     14.13286     11.88164         0.008579     -0.004364     -0.072138
      4.09524      2.93347     11.89134        -0.008032      0.030147     -0.105392
     12.42839      1.03035     11.92135         0.032143     -0.030535     -0.032986
      7.19901     12.22258     11.92294         0.012070     -0.032200     -0.079820
     14.49235      4.19502     13.92973        -0.003444      0.013337      0.057115
     11.95511      9.85970     13.93510        -0.016174      0.014270      0.049044
      8.01367      2.35662     13.93591         0.005228     -0.024166      0.042988
     17.71459     13.54461     13.93876         0.000091     -0.027605      0.028995
      9.28185     15.45036     13.94253        -0.006512      0.022334      0.061604
      5.33603      7.93372     13.99455         0.008370     -0.005459      0.038978
     14.88982     15.65829     14.86490        -0.039279      0.007319      0.148897
     11.70812      6.32403     14.87981        -0.076046     -0.009582      0.097757
     14.34046      0.65820     14.89393        -0.000162      0.018469     -0.016634
      9.14248     11.96485     14.90660        -0.093083     -0.015349      0.073501
     10.84104      0.24791     14.91457         0.002980      0.007512     -0.052445
      2.38421      2.13985     14.92042         0.006356     -0.011376      0.018632
     14.75300      7.72032     14.92269        -0.011518      0.005255     -0.024462
      5.16468      4.41731     14.92640        -0.003972      0.032332      0.016131
     12.17291     13.39791     14.94895         0.049571      0.044812      0.154278
     17.47454     10.03647     14.95504         0.012557     -0.008399     -0.047818
      8.18963      5.85371     14.96346         0.062284      0.058677      0.112882
      5.57306     11.45528     14.98144         0.079598      0.036161      0.116169
     12.96061      3.48640     16.82583        -0.071531     -0.064151      0.033037
      7.73393     14.70278     16.81745        -0.087636     -0.119594      0.096272
     10.38375      9.14692     16.83074        -0.090575     -0.148954      0.098673
      6.47170      1.58511     16.84597        -0.078711     -0.033270      0.051233
     16.13669     12.84061     16.82286        -0.166287      0.041797      0.085409
     13.48461     10.54071     16.85120         0.085449      0.041888      0.055335
      9.53401      3.06928     16.84499         0.091038      0.080326      0.076456
     19.23261     14.28464     16.84200         0.084331      0.034986      0.060896
     16.02792      4.91855     16.87089         0.093740      0.025612      0.025233
     10.79452     16.19840     16.88171         0.152452     -0.010284      0.081194
      3.79623      7.20921     16.89905        -0.070720     -0.019832      0.044329
      6.87332      8.67725     16.91710         0.091642      0.037147      0.073024
     16.41140     16.36566     17.81899        -0.051646     -0.051634      0.155218
      0.81515      1.39663     17.83218        -0.005492      0.007849      0.130570
     13.21203      7.02890     17.83092        -0.060758      0.033621      0.149140
     10.60664     12.65716     17.84146         0.006647      0.038440      0.164168
     18.97030     10.74529     17.87253         0.032915     -0.005946      0.172583
      6.66533      5.10306     17.86688         0.058615      0.006718      0.150560
     11.75968     10.38488      8.23152        -0.010039      0.007522      0.119491
     14.43773      4.74663      8.24976        -0.012449     -0.017638      0.123477
     16.62077     15.98436     11.94072         0.000687     -0.003777     -0.010828
     13.10451      7.53845     11.94281        -0.004486      0.006076      0.015052
     11.22496      3.33644     13.87939        -0.000802      0.015135      0.010787
     20.97738     14.51966     13.91419         0.011124     -0.018550     -0.014448
     16.10237      8.86273     17.55143        -0.003241     -0.006812     -0.102209
     12.57425      0.47559     17.55907        -0.001525     -0.005330     -0.092920
      9.17977      8.01595      9.90772         0.004729      0.002073      0.023958
     10.50505      5.22754      9.90261        -0.008836      0.009944      0.034141
     15.67833      9.90281      9.89072        -0.001531     -0.008333      0.070651
     13.10365     15.54581      9.90459        -0.007137     -0.023067      0.033677
     14.37728     12.72471      9.90900         0.000264     -0.003035      0.022223
     17.02567      7.12537      9.89860         0.010664      0.005779      0.046902
      4.74977      1.54153      9.91963         0.025404     -0.011713      0.032055
      3.41355      4.33318      9.91669         0.000175     -0.003560      0.067428
      7.85770     10.82623      9.92548        -0.012995     -0.002323      0.058681
     11.81791      2.40698      9.94939        -0.016533      0.007108      0.012865
      6.52578     13.61456      9.96534        -0.006643      0.011271      0.034685
     20.17778     16.43755      9.97399        -0.010189      0.008122      0.042519
      8.66386      0.92948     15.90055        -0.004366      0.009763     -0.040154
     17.04736     14.95115     15.88519        -0.011231      0.000980     -0.018699
     15.15330      2.81148     15.89518         0.006621     -0.013739     -0.030676
     12.56771      8.44231     15.89419        -0.008477     -0.001670     -0.020963
     13.85057      5.61122     15.90869         0.015406     -0.003793     -0.049383
      1.53438      0.00867     15.91087         0.006350      0.003798     -0.043731
     11.29842     11.26517     15.91206         0.019204     -0.001088     -0.036563
      9.95380     14.07412     15.91193         0.026815      0.003475     -0.019257
      7.34204      3.71806     15.91580        -0.009646     -0.002318     -0.013273
     18.35033     12.15161     15.93253        -0.001690      0.013847     -0.042728
      6.00413      6.53130     15.95616        -0.006353      0.014695     -0.023186
      4.69063      9.33145     15.96085        -0.018639     -0.017392     -0.034111
      5.59488      7.54002      8.07118         0.040945      0.013753      0.133394
      9.11260     16.02923      8.06911         0.002612     -0.021587      0.136989
     17.93472     13.06924      8.09409         0.003056      0.042522      0.125261
     19.22581     10.41950     11.97117         0.000846     -0.012064     -0.008866
      5.12458      0.41087     13.88131         0.002920      0.003363      0.002200
      8.57642      8.97296     13.88246         0.008145      0.000236      0.001172
     17.44540      5.98780     13.88519         0.001704     -0.004279     -0.003960
      3.76068      3.26018     17.74158         0.003510     -0.015583     -0.098440
      8.28181      2.00440      7.99134         0.008136     -0.006454      0.492794
      6.93832      4.83188     11.94414        -0.002887     -0.004592     -0.002202
     10.52136     13.12976     11.94892        -0.012172      0.015086     -0.000302
      0.79909      1.89214     11.95898         0.000196     -0.002523     -0.003761
     14.82450     11.65598     13.89044        -0.014173      0.013865      0.006643
     13.51247     14.52923     17.86061        -0.001393     -0.002106     -0.488123
      9.91145      6.13570     17.95622         0.000140     -0.015803     -0.494932
      7.28724     11.73960     17.99209        -0.007492     -0.021383     -0.495076
 -----------------------------------------------------------------------------------
    total drift:                                0.000479     -0.001373     -0.130172
```

The slab's point 2, which is its lowest:

```
       N       E                     dE             d eps       ncg     rms          rms(c)
DAV:   1    -0.161002728533E+04   -0.16100E+04   -0.59823E-05  4890   0.431E-02    0.324E-01
DAV:   2    -0.161002765298E+04   -0.36764E-03   -0.99444E-05  4920   0.452E-02    0.239E-01
DAV:   3    -0.161002798287E+04   -0.32989E-03   -0.29628E-04  6405   0.391E-02    0.191E-01
DAV:   4    -0.161002868220E+04   -0.69933E-03   -0.45844E-04  6945   0.534E-02    0.107E-01
DAV:   5    -0.161002951241E+04   -0.83021E-03   -0.57111E-04  8265   0.518E-02    0.400E-02
DAV:   6    -0.161002977729E+04   -0.26488E-03   -0.10252E-04  5475   0.471E-02    0.292E-02
DAV:   7    -0.161003026527E+04   -0.48798E-03   -0.20898E-04  6465   0.417E-02    0.198E-02
DAV:   8    -0.161003070638E+04   -0.44112E-03   -0.18898E-04  6255   0.369E-02    0.149E-02
DAV:   9    -0.161003124080E+04   -0.53442E-03   -0.30293E-04  7050   0.431E-02    0.143E-02
DAV:  10    -0.161003134857E+04   -0.10777E-03   -0.45538E-05  4875   0.307E-02    0.114E-02
DAV:  11    -0.161003175510E+04   -0.40653E-03   -0.36587E-04  6780   0.459E-02    0.109E-02
DAV:  12    -0.161003180111E+04   -0.46012E-04   -0.10086E-04  5340   0.357E-02    0.847E-03
DAV:  13    -0.161003186453E+04   -0.63422E-04   -0.29780E-05  4650   0.345E-02    0.553E-03
DAV:  14    -0.161003194825E+04   -0.83717E-04   -0.31325E-05  4635   0.306E-02    0.468E-03
DAV:  15    -0.161003201919E+04   -0.70943E-04   -0.25978E-05  4635   0.357E-02    0.455E-03
DAV:  16    -0.161003209403E+04   -0.74841E-04   -0.27039E-05  4575   0.252E-02    0.404E-03
DAV:  17    -0.161003215968E+04   -0.65647E-04   -0.19420E-05  4455   0.295E-02    0.367E-03
DAV:  18    -0.161003219280E+04   -0.33115E-04   -0.15559E-05  4575   0.213E-02
   1 F= -.16100322E+04 E0= -.16100322E+04  d E =-.183763E-27  mag=    72.0000

  FREE ENERGIE OF THE ION-ELECTRON SYSTEM (eV)
  ---------------------------------------------------
  free  energy   TOTEN  =     -1610.03219280 eV

  energy  without entropy=    -1610.03219280  energy(sigma->0) =    -1610.03219280

 dipolmoment           0.000000      0.000000      0.251990 electrons x Angstroem

 POSITION                                       TOTAL-FORCE (eV/Angst)
 -----------------------------------------------------------------------------------
     14.99792     11.32719      7.97840         0.008170     -0.014254     -0.084379
      5.44908      0.16923      7.98128        -0.063170     -0.055883     -0.065941
      8.54906      9.43893      7.98337        -0.000315      0.011075     -0.073934
     11.16222      3.78517      7.98538         0.068413      0.037569     -0.053571
      2.73652      5.72912      7.98926        -0.001832     -0.007330     -0.082486
     20.83372     15.02763      8.03904        -0.013315      0.011296     -0.064925
      8.31327      5.89788      8.95252        -0.065143     -0.018918     -0.025783
     12.19611     13.43971      8.96541        -0.076309     -0.036191     -0.039469
     14.83359      7.76392      8.97641        -0.087092     -0.019393     -0.047105
      2.57898      2.22493      8.97589        -0.087116     -0.025706     -0.045531
     11.38017      7.35996      8.98611         0.074694      0.022283     -0.035250
     17.88498      9.25661      8.97465         0.066713      0.042263     -0.029922
     15.29461     14.84447      9.00310         0.083279      0.026752     -0.037170
      5.66627     11.49980      8.99597        -0.076407     -0.023047     -0.029265
      5.67431      3.64592      8.99615        -0.049659      0.115853      0.033752
     10.87113      0.30536      9.02286         0.063963     -0.103462      0.022748
      8.72255     12.95398      9.03159         0.075955      0.032736     -0.030296
     14.00977      1.71305      9.03298         0.048077      0.027769     -0.038288
     13.49328     10.59269     10.87565         0.007369      0.006675      0.085708
     16.18071      4.97690     10.87748         0.066379     -0.021735      0.070062
     10.92121     16.25653     10.88528         0.029241      0.011208      0.023441
      6.98827      8.69832     10.89043        -0.014780     -0.013446      0.064201
      9.61072      3.12642     10.90367        -0.066037     -0.036421     -0.009112
      6.93508      0.78753     10.91715         0.098516      0.065249      0.007527
     10.02648     10.14142     10.91936        -0.011455     -0.027442      0.069692
     12.65783      4.55085     10.92709        -0.033270     -0.030610      0.035869
     16.53382     12.00766     10.92968         0.001714      0.010566      0.035013
      4.23748      6.45190     10.93973         0.024163     -0.012891      0.022595
     19.30623     14.32210     10.96012        -0.026817     -0.001210      0.028929
      7.35488     15.73771     10.99726        -0.037939     -0.001319     -0.020174
      9.83743      6.62475     11.87112         0.016206     -0.038915     -0.012420
     16.32194      8.50510     11.88044         0.009109      0.026827     -0.022072
     13.74668     14.13286     11.88164        -0.015258      0.038296      0.000872
      4.09524      2.93347     11.89134         0.008210      0.026257     -0.045243
     12.42839      1.03035     11.92135         0.004881     -0.020787     -0.053339
      7.19901     12.22258     11.92294         0.004601     -0.033606     -0.021019
     14.49235      4.19502     13.92973        -0.002799      0.017829      0.028537
     11.95511      9.85970     13.93510        -0.035271      0.007337      0.075332
      8.01367      2.35662     13.93591         0.017813     -0.011024      0.061176
     17.71459     13.54461     13.93876        -0.015009     -0.023527      0.065203
      9.28185     15.45036     13.94253         0.000360     -0.011997      0.098219
      5.33603      7.93372     13.99455         0.008774     -0.001756      0.061455
     14.88982     15.65829     14.86490        -0.076429      0.056386      0.056438
     11.70812      6.32403     14.87981        -0.106323     -0.050874      0.005142
     14.34046      0.65820     14.89393         0.048335     -0.038200     -0.032171
      9.14248     11.96485     14.90660        -0.088448     -0.055853      0.063166
     10.84104      0.24791     14.91457        -0.041047      0.000335     -0.036119
      2.38421      2.13985     14.92042         0.010156     -0.079676     -0.010951
     14.75300      7.72032     14.92269        -0.060248     -0.014985     -0.023089
      5.16468      4.41731     14.92640         0.050137      0.081548      0.047824
     12.17291     13.39791     14.94895         0.042377     -0.041703      0.086751
     17.47454     10.03647     14.95504         0.027976      0.017740     -0.038066
      8.18963      5.85371     14.96346         0.092460      0.090229      0.003883
      5.57306     11.45528     14.98144         0.026740      0.075835      0.068929
     12.96044      3.47477     16.81285        -0.061531     -0.037179      0.024502
      7.74545     14.66087     16.84151        -0.046923      0.126052     -0.031777
     10.37307      9.09343     16.84624        -0.032347      0.143068     -0.043368
      6.47545      1.59327     16.84847        -0.065495     -0.021558      0.030303
     16.08838     12.86862     16.83055         0.068559     -0.107185     -0.022693
     13.47579     10.53179     16.85791         0.075986      0.026938      0.039171
      9.54152      3.09665     16.85509         0.050426     -0.134848     -0.029532
     19.21885     14.28561     16.85281         0.059778      0.024828      0.028495
     16.03064      4.91915     16.85905         0.073079      0.035439      0.032899
     10.82783     16.17462     16.88652        -0.036750      0.097541     -0.004520
      3.80955      7.21512     16.91005        -0.069440     -0.033270      0.029372
      6.88370      8.69516     16.92011         0.032984     -0.083498     -0.021385
     16.34997     16.33933     17.82764         0.073236      0.047390      0.053978
      0.81798      1.39115     17.83211         0.006202     -0.006786      0.068374
     13.15005      7.01329     17.83803         0.112109      0.014537      0.048592
     10.61644     12.65733     17.85199         0.013403     -0.023651      0.052200
     19.00267     10.76089     17.88348        -0.070985     -0.024170      0.051879
      6.73006      5.13067     17.87759        -0.105130     -0.032034      0.051135
     11.74338     10.39771      8.30598        -0.000402      0.003920      0.000276
     14.41196      4.74350      8.32994        -0.007964     -0.001302     -0.002696
     16.62077     15.98436     11.94072        -0.000204     -0.008727     -0.000266
     13.10451      7.53845     11.94281        -0.003332      0.007930      0.015231
     11.22496      3.33644     13.87939         0.005827      0.010424      0.013810
     20.97738     14.51966     13.91419         0.009048     -0.017061     -0.002219
     16.09391      8.84929     17.49452         0.001554     -0.003163      0.013431
     12.56839      0.46829     17.50883        -0.000077     -0.001111      0.013613
      9.17990      8.01150      9.91218         0.001514      0.000314     -0.002981
     10.49681      5.22484      9.89879         0.008769      0.012849     -0.009369
     15.67685      9.90796      9.90553        -0.002004     -0.004948     -0.022110
     13.10495     15.55172      9.90407        -0.012083     -0.010581     -0.010669
     14.37212     12.73372      9.92137         0.000423     -0.001331     -0.004396
     17.02658      7.12876      9.92155        -0.001104      0.003107     -0.002218
      4.76383      1.54237      9.92576        -0.020307     -0.019132      0.008320
      3.43096      4.33351      9.92256         0.015796      0.006879     -0.021117
      7.85589     10.82323      9.93303        -0.002489     -0.000497     -0.011983
     11.80069      2.40598      9.94393         0.026894      0.020415      0.001889
      6.52528     13.61710      9.97202        -0.004693      0.001444     -0.005991
     20.16238     16.44294      9.97286        -0.016473     -0.004084     -0.020703
      8.66409      0.93662     15.90574         0.016689      0.009486      0.018020
     17.03470     14.95201     15.89175         0.028159      0.013042     -0.004159
     15.15615      2.80675     15.89067        -0.002027     -0.001739      0.013077
     12.55874      8.43655     15.89866         0.021274     -0.004946     -0.008791
     13.84662      5.60886     15.90949         0.009108      0.001832      0.014623
      8.60698     16.83671     15.91479         0.005595     -0.005237      0.034468
     11.29276     11.25012     15.92390        -0.008930     -0.015875      0.018888
      9.96436     14.06611     15.92128        -0.012346      0.004959     -0.004293
      7.34765      3.72489     15.92194        -0.022200     -0.012031     -0.001864
     18.33585     12.15558     15.94241        -0.013316      0.006678      0.014714
      6.01454      6.53933     15.96323        -0.014112      0.001915      0.014721
      4.69376      9.33540     15.96560        -0.016284     -0.009619      0.001272
      5.61666      7.56424      8.14980         0.000280      0.002608      0.000601
      9.12633     16.02050      8.16149         0.005744     -0.006086      0.001213
     17.94133     13.13225      8.18008        -0.007300      0.006994     -0.003891
     19.22581     10.41950     11.97117        -0.001347     -0.011961      0.005859
      5.12458      0.41087     13.88131        -0.002329      0.012530      0.002503
      8.57642      8.97296     13.88246         0.009790     -0.004272     -0.005347
     17.44540      5.98780     13.88519         0.004048     -0.002222     -0.003640
      3.77355      3.25213     17.68025         0.000531      0.004317      0.014885
      8.27992      1.98162      8.19134        -0.002055     -0.000231      0.211361
      6.93832      4.83188     11.94414        -0.010906      0.000714     -0.006049
     10.52136     13.12976     11.94892        -0.008284      0.017096     -0.006383
      0.79909      1.89214     11.95898         0.003042      0.007714     -0.003396
     14.82450     11.65598     13.89044        -0.013595      0.007066      0.010465
     13.50185     14.53984     17.66061        -0.001053     -0.002674     -0.229554
      9.92109      6.11293     17.75622         0.012205     -0.004727     -0.247970
      7.31068     11.70203     17.79209         0.010472     -0.010040     -0.274184
 -----------------------------------------------------------------------------------
    total drift:                               -0.011504      0.001335      0.000541

 magnetization (x)

# of ion       s       p       d       f       tot
--------------------------------------------------
    1        0.000   0.000   0.000   0.000   0.000
    2        0.000  -0.000   0.000   0.000  -0.000
    3        0.000   0.000   0.000   0.000   0.000
    4        0.000   0.000   0.000   0.000   0.000
    5        0.000   0.000   0.000   0.000   0.000
    6        0.000   0.000   0.000   0.000   0.000
    7        0.000   0.001   0.000   0.000   0.002
    8        0.000   0.001   0.000   0.000   0.002
    9        0.000   0.001   0.000   0.000   0.002
   10        0.000   0.001   0.000   0.000   0.001
   11        0.000   0.002   0.000   0.000   0.002
   12        0.000   0.002   0.000   0.000   0.002
   13        0.000   0.001   0.000   0.000   0.002
   14        0.000   0.002   0.000   0.000   0.002
   15        0.000   0.001   0.000   0.000   0.001
   16        0.000   0.001   0.000   0.000   0.001
   17        0.000   0.001   0.000   0.000   0.001
   18        0.000   0.001   0.000   0.000   0.002
   19        0.000   0.000   0.000   0.000   0.001
   20        0.000  -0.000   0.000   0.000   0.000
   21        0.000   0.001   0.000   0.000   0.002
   22        0.000   0.001   0.000   0.000   0.002
   23        0.000   0.000   0.000   0.000   0.000
   24        0.000   0.000   0.000   0.000   0.000
   25        0.000   0.001   0.000   0.000   0.001
   26        0.000   0.001   0.000   0.000   0.001
   27        0.000   0.001   0.000   0.000   0.001
   28        0.000   0.001   0.000   0.000   0.002
   29        0.000   0.001   0.000   0.000   0.001
   30        0.000  -0.000   0.000   0.000   0.000
   31        0.000   0.001   0.000   0.000   0.001
   32        0.000   0.001   0.000   0.000   0.001
   33        0.000   0.000   0.000   0.000   0.001
   34        0.000   0.000   0.000   0.000   0.001
   35        0.000   0.001   0.000   0.000   0.001
   36        0.000   0.001   0.000   0.000   0.001
   37        0.000   0.001   0.000   0.000   0.001
   38        0.000   0.001   0.000   0.000   0.001
   39        0.000   0.001   0.000   0.000   0.001
   40        0.000   0.001   0.000   0.000   0.001
   41        0.000   0.001   0.000   0.000   0.002
   42        0.000   0.001   0.000   0.000   0.002
   43        0.000  -0.000   0.000   0.000  -0.000
   44        0.000   0.001   0.000   0.000   0.001
   45        0.000   0.000   0.000   0.000   0.000
   46        0.000   0.000   0.000   0.000   0.000
   47        0.000   0.001   0.000   0.000   0.001
   48        0.000   0.000   0.000   0.000   0.000
   49        0.000   0.001   0.000   0.000   0.001
   50        0.000   0.000   0.000   0.000   0.001
   51        0.000  -0.001   0.000   0.000  -0.000
   52        0.000   0.001   0.000   0.000   0.001
   53        0.000  -0.001   0.000   0.000  -0.000
   54        0.000  -0.000   0.000   0.000   0.000
   55        0.000   0.001   0.000   0.000   0.001
   56        0.000   0.001   0.000   0.000   0.001
   57        0.000   0.001   0.000   0.000   0.001
   58        0.000   0.002   0.000   0.000   0.002
   59        0.000   0.001   0.000   0.000   0.001
   60        0.000   0.001   0.000   0.000   0.002
   61        0.000   0.001   0.000   0.000   0.001
   62        0.000   0.002   0.000   0.000   0.002
   63        0.000   0.002   0.000   0.000   0.002
   64        0.000   0.002   0.000   0.000   0.002
   65        0.000   0.002   0.000   0.000   0.002
   66        0.000   0.001   0.000   0.000   0.001
   67        0.000  -0.000   0.000   0.000   0.000
   68        0.000   0.000   0.000   0.000   0.000
   69        0.000  -0.000   0.000   0.000   0.000
   70        0.000  -0.000   0.000   0.000  -0.000
   71        0.000  -0.000   0.000   0.000  -0.000
   72        0.000  -0.000   0.000   0.000  -0.000
   73        0.000  -0.000   0.001   0.000   0.001
   74        0.000  -0.000   0.001   0.000   0.001
   75        0.001  -0.000   0.001   0.000   0.001
   76        0.001  -0.000   0.001   0.000   0.001
   77        0.000  -0.000   0.001   0.000   0.001
   78        0.000  -0.000   0.001   0.000   0.001
   79        0.000  -0.000   0.001   0.000   0.001
   80        0.000  -0.000   0.001   0.000   0.001
   81        0.009   0.011   2.388   0.000   2.408
   82        0.009   0.011   2.391   0.000   2.410
   83        0.009   0.011   2.392   0.000   2.412
   84        0.009   0.011   2.391   0.000   2.410
   85        0.009   0.011   2.388   0.000   2.408
   86        0.009   0.011   2.390   0.000   2.410
   87        0.009   0.011   2.388   0.000   2.408
   88        0.009   0.011   2.393   0.000   2.412
   89        0.009   0.011   2.391   0.000   2.410
   90        0.009   0.011   2.389   0.000   2.408
   91        0.009   0.011   2.390   0.000   2.410
   92        0.009   0.010   2.396   0.000   2.415
   93        0.009   0.011   2.394   0.000   2.414
   94        0.009   0.011   2.387   0.000   2.407
   95        0.009   0.011   2.389   0.000   2.409
   96        0.009   0.011   2.387   0.000   2.407
   97        0.009   0.011   2.392   0.000   2.412
   98        0.009   0.010   2.397   0.000   2.416
   99        0.009   0.010   2.394   0.000   2.414
  100        0.009   0.011   2.386   0.000   2.405
  101        0.009   0.011   2.387   0.000   2.407
  102        0.009   0.010   2.395   0.000   2.415
  103        0.009   0.010   2.395   0.000   2.414
  104        0.009   0.011   2.390   0.000   2.409
  105        0.000  -0.000   0.001   0.000   0.001
  106        0.000  -0.000   0.001   0.000   0.001
  107        0.000  -0.000   0.001   0.000   0.001
  108        0.000  -0.000   0.001   0.000   0.001
  109        0.000  -0.000   0.001   0.000   0.001
  110        0.000  -0.000   0.001   0.000   0.001
  111        0.000  -0.000   0.001   0.000   0.001
  112        0.000  -0.000   0.001   0.000   0.001
  113       -0.001   0.003   0.000   0.000   0.002
  114       -0.002   0.003   0.000   0.000   0.001
  115       -0.002   0.003   0.000   0.000   0.001
  116       -0.002   0.003   0.000   0.000   0.001
  117       -0.002   0.003   0.000   0.000   0.001
  118       -0.001   0.003   0.000   0.000   0.002
  119       -0.001   0.003   0.000   0.000   0.002
  120       -0.001   0.003   0.000   0.000   0.002
--------------------------------------------------
tot          0.217   0.324  57.393   0.014  57.948
```

The whole job in r²SCAN+rVV10+U, with the crystal's run, took 228 minutes on a machine with 60 CPU cores. For each point the relaxation's driver returned the following. Its force is the largest on a free atom, after the crystal's are taken off.

| Point | Energy (eV) | Work added back (eV) | Largest force (eV/Å) | Surface energy (J/m²) | Expected further fall (J/m²) | Electronic cycles |
| --- | --- | --- | --- | --- | --- | --- |
| 1 | −1609.6816 | 0.0747 | 0.500 | 0.2136 | 0.0131 | 8 |
| 2 | −1610.0322 | 0.0813 | 0.280 | 0.2027 | 0.0053 | 18 |

At the lowest point, γ = (E_slab + W − N e_crystal)/2A = (−1610.0322 + (0.0813) − 120 × (−13.46943))/(2 × 252.18) = 0.01265 eV/Å², or 0.203 J/m². PET-OMat gave 0.187. The largest force on a held atom is 0.13 eV/Å. The relaxation was stopped before it finished, and a further step is expected to gain 0.005 J/m², so this is an upper bound.

To test the thickness, the same cut is relaxed in PET-OMat with more repeats and a deeper skin of free atoms, in the cut's own symmetry. It returned:

| Atoms | Thickness (Å) | Energy (eV) | Crystal's energy per atom (eV) | γ (J/m²) |
| --- | --- | --- | --- | --- |
| 120 | 9.95 | −567.8613 | −4.781271 | 0.1871 |
| 180 | 15.88 | −854.8714 | −4.781271 | 0.1829 |

Once relaxed it has Cl, Tl, Rb and K outermost on top and Cl, Rb, Tl and K below. The atom that moved most is K 79, by 0.38 Å. The atoms are numbered in the order of VASP's output. In the table x and y lie in the face and z is the height above the slab's middle, all in Å. The move is from the atom's place in the crystal, and a positive outward move is away from the middle. Neighbours are counted out to the bonds' cutoffs.

| Atom | x | y | z | Move | Outward | Neighbours in the crystal, as cut and relaxed |
| --- | --- | --- | --- | --- | --- | --- |
| Cl 1 | 14.998 | 11.327 | −4.947 | 0.037 | +0.022 | 5, 4, 4 |
| Cl 2 | 5.449 | 0.169 | −4.944 | 0.063 | +0.024 | 5, 4, 4 |
| Cl 3 | 8.549 | 9.439 | −4.942 | 0.037 | +0.023 | 5, 4, 4 |
| Cl 4 | 11.162 | 3.785 | −4.940 | 0.035 | +0.024 | 5, 4, 4 |
| Cl 5 | 2.737 | 5.729 | −4.936 | 0.027 | +0.024 | 5, 4, 4 |
| Cl 6 | 20.834 | 15.028 | −4.886 | 0.030 | +0.026 | 5, 4, 4 |
| Cl 7 | 8.313 | 5.898 | −3.973 | 0.045 | −0.017 | 5, 4, 4 |
| Cl 8 | 12.196 | 13.440 | −3.960 | 0.038 | −0.015 | 5, 4, 4 |
| Cl 9 | 14.834 | 7.764 | −3.949 | 0.032 | −0.012 | 5, 4, 4 |
| Cl 10 | 2.579 | 2.225 | −3.949 | 0.020 | +0.001 | 5, 4, 4 |
| Cl 11 | 11.380 | 7.360 | −3.939 | 0.017 | −0.001 | 5, 4, 4 |
| Cl 12 | 17.885 | 9.257 | −3.951 | 0.019 | +0.016 | 5, 4, 4 |
| Cl 13 | 15.295 | 14.844 | −3.922 | 0.027 | −0.010 | 5, 4, 4 |
| Cl 14 | 5.666 | 11.500 | −3.929 | 0.033 | +0.001 | 5, 4, 4 |
| Cl 15 | 5.674 | 3.646 | −3.929 | 0.054 | +0.023 | 5, 4, 4 |
| Cl 16 | 10.871 | 0.305 | −3.902 | 0.060 | +0.003 | 5, 4, 4 |
| Cl 17 | 8.723 | 12.954 | −3.894 | 0.013 | +0.002 | 5, 4, 4 |
| Cl 18 | 14.010 | 1.713 | −3.892 | 0.022 | +0.019 | 5, 4, 4 |
| Cl 19 | 13.493 | 10.593 | −2.050 | held |  | 5, 5, 5 |
| Cl 20 | 16.181 | 4.977 | −2.048 | held |  | 5, 5, 5 |
| Cl 21 | 10.921 | 16.257 | −2.040 | held |  | 5, 5, 5 |
| Cl 22 | 6.988 | 8.698 | −2.035 | held |  | 5, 5, 5 |
| Cl 23 | 9.611 | 3.126 | −2.022 | held |  | 5, 5, 5 |
| Cl 24 | 6.935 | 0.788 | −2.008 | held |  | 5, 5, 5 |
| Cl 25 | 10.026 | 10.141 | −2.006 | held |  | 5, 5, 5 |
| Cl 26 | 12.658 | 4.551 | −1.998 | held |  | 5, 5, 5 |
| Cl 27 | 16.534 | 12.008 | −1.996 | held |  | 5, 5, 5 |
| Cl 28 | 4.237 | 6.452 | −1.986 | held |  | 5, 5, 5 |
| Cl 29 | 19.306 | 14.322 | −1.965 | held |  | 5, 5, 5 |
| Cl 30 | 7.355 | 15.738 | −1.928 | held |  | 5, 5, 5 |
| Cl 31 | 9.837 | 6.625 | −1.054 | held |  | 5, 5, 5 |
| Cl 32 | 16.322 | 8.505 | −1.045 | held |  | 5, 5, 5 |
| Cl 33 | 13.747 | 14.133 | −1.044 | held |  | 5, 5, 5 |
| Cl 34 | 4.095 | 2.933 | −1.034 | held |  | 5, 5, 5 |
| Cl 35 | 12.428 | 1.030 | −1.004 | held |  | 5, 5, 5 |
| Cl 36 | 7.199 | 12.223 | −1.002 | held |  | 5, 5, 5 |
| Cl 37 | 14.492 | 4.195 | 1.004 | held |  | 5, 5, 5 |
| Cl 38 | 11.955 | 9.860 | 1.010 | held |  | 5, 5, 5 |
| Cl 39 | 8.014 | 2.357 | 1.011 | held |  | 5, 5, 5 |
| Cl 40 | 17.715 | 13.545 | 1.013 | held |  | 5, 5, 5 |
| Cl 41 | 9.282 | 15.450 | 1.017 | held |  | 5, 5, 5 |
| Cl 42 | 5.336 | 7.934 | 1.069 | held |  | 5, 5, 5 |
| Cl 43 | 14.890 | 15.658 | 1.940 | held |  | 5, 5, 5 |
| Cl 44 | 11.708 | 6.324 | 1.955 | held |  | 5, 5, 5 |
| Cl 45 | 14.340 | 0.658 | 1.969 | held |  | 5, 5, 5 |
| Cl 46 | 9.142 | 11.965 | 1.981 | held |  | 5, 5, 5 |
| Cl 47 | 10.841 | 0.248 | 1.989 | held |  | 5, 5, 5 |
| Cl 48 | 2.384 | 2.140 | 1.995 | held |  | 5, 5, 5 |
| Cl 49 | 14.753 | 7.720 | 1.997 | held |  | 5, 5, 5 |
| Cl 50 | 5.165 | 4.417 | 2.001 | held |  | 5, 5, 5 |
| Cl 51 | 12.173 | 13.398 | 2.024 | held |  | 5, 5, 5 |
| Cl 52 | 17.475 | 10.036 | 2.030 | held |  | 5, 5, 5 |
| Cl 53 | 8.190 | 5.854 | 2.038 | held |  | 5, 5, 5 |
| Cl 54 | 5.573 | 11.455 | 2.056 | held |  | 5, 5, 5 |
| Cl 55 | 12.960 | 3.475 | 3.888 | 0.016 | +0.008 | 5, 4, 4 |
| Cl 56 | 7.745 | 14.661 | 3.916 | 0.062 | +0.035 | 5, 4, 4 |
| Cl 57 | 10.373 | 9.093 | 3.921 | 0.068 | +0.032 | 5, 4, 4 |
| Cl 58 | 6.475 | 1.593 | 3.923 | 0.030 | +0.029 | 5, 4, 4 |
| Cl 59 | 16.088 | 12.869 | 3.905 | 0.067 | −0.003 | 5, 4, 4 |
| Cl 60 | 13.476 | 10.532 | 3.933 | 0.015 | +0.011 | 5, 4, 4 |
| Cl 61 | 9.542 | 3.097 | 3.930 | 0.074 | +0.006 | 5, 4, 4 |
| Cl 62 | 19.219 | 14.286 | 3.928 | 0.017 | −0.004 | 5, 4, 4 |
| Cl 63 | 16.031 | 4.919 | 3.934 | 0.028 | 0.000 | 5, 4, 4 |
| Cl 64 | 10.828 | 16.175 | 3.961 | 0.051 | +0.017 | 5, 4, 4 |
| Cl 65 | 3.810 | 7.215 | 3.985 | 0.021 | +0.021 | 5, 4, 4 |
| Cl 66 | 6.884 | 8.695 | 3.995 | 0.084 | −0.007 | 5, 4, 4 |
| Cl 67 | 16.350 | 16.339 | 4.902 | 0.046 | +0.027 | 5, 4, 4 |
| Cl 68 | 0.818 | 1.391 | 4.907 | 0.025 | +0.022 | 5, 4, 4 |
| Cl 69 | 13.150 | 7.013 | 4.913 | 0.080 | +0.027 | 5, 4, 4 |
| Cl 70 | 10.616 | 12.657 | 4.927 | 0.040 | +0.031 | 5, 4, 4 |
| Cl 71 | 19.003 | 10.761 | 4.958 | 0.045 | +0.033 | 5, 4, 4 |
| Cl 72 | 6.730 | 5.131 | 4.952 | 0.061 | +0.025 | 5, 4, 4 |
| K 73 | 11.743 | 10.398 | −4.619 | 0.359 | −0.356 | 9, 6, 6 |
| K 74 | 14.412 | 4.744 | −4.595 | 0.348 | −0.345 | 9, 6, 6 |
| K 75 | 16.621 | 15.984 | −0.985 | held |  | 9, 9, 9 |
| K 76 | 13.105 | 7.538 | −0.982 | held |  | 9, 9, 9 |
| K 77 | 11.225 | 3.336 | 0.954 | held |  | 9, 9, 9 |
| K 78 | 20.977 | 14.520 | 0.989 | held |  | 9, 9, 9 |
| K 79 | 16.094 | 8.849 | 4.569 | 0.377 | −0.376 | 9, 6, 6 |
| K 80 | 12.568 | 0.468 | 4.584 | 0.366 | −0.363 | 9, 6, 6 |
| V 81 | 9.180 | 8.011 | −3.013 | 0.026 | +0.021 | 6, 6, 6 |
| V 82 | 10.497 | 5.225 | −3.026 | 0.036 | +0.036 | 6, 6, 6 |
| V 83 | 15.677 | 9.908 | −3.020 | 0.031 | +0.031 | 6, 6, 6 |
| V 84 | 13.105 | 15.552 | −3.021 | 0.033 | +0.033 | 6, 6, 6 |
| V 85 | 14.372 | 12.734 | −3.004 | 0.025 | +0.022 | 6, 6, 6 |
| V 86 | 17.027 | 7.129 | −3.004 | 0.026 | +0.025 | 6, 6, 6 |
| V 87 | 4.764 | 1.542 | −3.000 | 0.027 | +0.026 | 6, 6, 6 |
| V 88 | 3.431 | 4.334 | −3.003 | 0.036 | +0.034 | 6, 6, 6 |
| V 89 | 7.856 | 10.823 | −2.992 | 0.030 | +0.029 | 6, 6, 6 |
| V 90 | 11.801 | 2.406 | −2.981 | 0.032 | +0.030 | 6, 6, 6 |
| V 91 | 6.525 | 13.617 | −2.953 | 0.024 | +0.022 | 6, 6, 6 |
| V 92 | 20.162 | 16.443 | −2.952 | 0.036 | +0.034 | 6, 6, 6 |
| V 93 | 8.664 | 0.937 | 2.980 | 0.047 | +0.043 | 6, 6, 6 |
| V 94 | 17.035 | 14.952 | 2.966 | 0.031 | +0.028 | 6, 6, 6 |
| V 95 | 15.156 | 2.807 | 2.965 | 0.026 | +0.025 | 6, 6, 6 |
| V 96 | 12.559 | 8.437 | 2.973 | 0.038 | +0.032 | 6, 6, 6 |
| V 97 | 13.847 | 5.609 | 2.984 | 0.038 | +0.037 | 6, 6, 6 |
| V 98 | 1.541 | −0.006 | 2.990 | 0.044 | +0.039 | 6, 6, 6 |
| V 99 | 11.293 | 11.250 | 2.999 | 0.049 | +0.043 | 6, 6, 6 |
| V 100 | 9.964 | 14.066 | 2.996 | 0.036 | +0.036 | 6, 6, 6 |
| V 101 | 7.348 | 3.725 | 2.997 | 0.032 | +0.030 | 6, 6, 6 |
| V 102 | 18.336 | 12.156 | 3.017 | 0.042 | +0.040 | 6, 6, 6 |
| V 103 | 6.015 | 6.539 | 3.038 | 0.047 | +0.040 | 6, 6, 6 |
| V 104 | 4.694 | 9.335 | 3.040 | 0.033 | +0.029 | 6, 6, 6 |
| Rb 105 | 5.617 | 7.564 | −4.775 | 0.205 | −0.198 | 9, 6, 6 |
| Rb 106 | 9.126 | 16.020 | −4.764 | 0.219 | −0.208 | 9, 6, 6 |
| Rb 107 | 17.941 | 13.132 | −4.745 | 0.229 | −0.224 | 9, 6, 6 |
| Rb 108 | 19.226 | 10.419 | −0.954 | held |  | 9, 9, 9 |
| Rb 109 | 5.125 | 0.411 | 0.956 | held |  | 9, 9, 9 |
| Rb 110 | 8.576 | 8.973 | 0.957 | held |  | 9, 9, 9 |
| Rb 111 | 17.445 | 5.988 | 0.960 | held |  | 9, 9, 9 |
| Rb 112 | 3.774 | 3.252 | 4.755 | 0.232 | −0.220 | 9, 6, 6 |
| Tl 113 | 8.280 | 1.982 | −4.734 | 0.238 | −0.230 | 9, 6, 6 |
| Tl 114 | 6.938 | 4.832 | −0.981 | held |  | 9, 9, 9 |
| Tl 115 | 10.521 | 13.130 | −0.976 | held |  | 9, 9, 9 |
| Tl 116 | 0.799 | 1.892 | −0.966 | held |  | 9, 9, 9 |
| Tl 117 | 14.825 | 11.656 | 0.965 | held |  | 9, 9, 9 |
| Tl 118 | 13.502 | 14.540 | 4.735 | 0.215 | −0.213 | 9, 6, 6 |
| Tl 119 | 9.921 | 6.113 | 4.831 | 0.171 | −0.122 | 9, 6, 6 |
| Tl 120 | 7.311 | 11.702 | 4.867 | 0.126 | −0.096 | 9, 6, 6 |

These are the cut slab's bonds that have an atom within 2 Å of the outermost ones, with the same pairs of atoms after relaxing.

| Bond | Count | Mean and range as cut (Å) | Relaxed (Å) |
| --- | --- | --- | --- |
| K–Cl | 32 | 3.375 (3.17 to 3.47) | 3.280 (3.11 to 3.50) |
| Rb–Cl | 32 | 3.435 (3.21 to 3.53) | 3.377 (3.20 to 3.54) |
| Tl–Cl | 32 | 3.402 (3.19 to 3.50) | 3.330 (3.14 to 3.49) |
| V–Cl | 144 | 2.481 (2.46 to 2.49) | 2.491 (2.46 to 2.52) |

Over the orderings F1-1996, F1-975 and F1-355, which stand for 94% of the weight at 300 K, the lowest face in DFT averages 0.20 J/m², with a spread of 0.00. The weighted mean is (0.440 × 0.197 + 0.290 × 0.197 + 0.209 × 0.203)/0.939 = 0.198 J/m².

### Result

Of the 3 faces calculated in r²SCAN+rVV10+U, the lowest is (1 1 −1) at 0.20 ± 0.01 J/m², with Cl, Rb, Tl and K outermost. Its cut breaks 12 Tl–Cl bonds, 16 Rb–Cl bonds and 12 K–Cl bonds in each surface cell. Making two such faces takes 2γ = 0.39 J/m², or 25 meV/Å². Next come (010) at 0.20 ± 0.01 and (001) at 0.47 ± 0.01 J/m². Within the error bars (1 1 −1) ties with (010). PET-OMat gives 0.19, 0.19 and 0.44 for these. The error bars cover further relaxation, the thickness and the mesh. They don't cover any difference between the slab's and the crystal's filling of the orbitals or the functional's own error. In PET-OMat the 13 faces run from 0.19 to 0.53 J/m².

By PET-OMat's energies the equilibrium crystal has the most area on (010) (27% of its area), (−1 1 1) (25%) and (1 1 −1) (25%), with a mean of 0.25 J/m².

### Limits

The faces are clean, in vacuum and at 0 K, and have the crystal's own composition. A rearrangement that one shake missed, a reconstruction in a larger cell, another termination or adsorbed molecules could lower them. The relaxation of (001) ended with forces of up to 0.21 eV/Å. Its next step was expected to gain 0.004 J/m², and later ones could gain more. The two sides of (1 1 −1) differ, so its energy is their mean. The two sides of (010) differ, so its energy is their mean. The two sides of (001) differ, so its energy is their mean. Spin–orbit coupling is left out, though it is strong in Tl.



## Adsorption of small molecules on KRbTlV₃Cl₉, polymorph F1

### Set-up

The slabs are cut from F1-1996, the ordering of polymorph F1 that stands for the most weight at 300 K, 44%. Its indices are those of the surface energies.

The adsorption energy is E = E_both − E_slab − E_molecule, which is negative where the molecule binds. It bears on how the crystal takes to air, and on its use as a sensor or a catalyst.

The face is (010), on its best cut, which breaks Tl–Cl, Rb–Cl and K–Cl bonds. This face was taken because its slab is smaller than that of the lowest-ranked face, (1 1 −1), once each is wide enough for a molecule. It is the upper side of the (010) slab, whose other side differs and isn't searched. It is in a slab of 60 atoms whose surface cell is 9.26 by 14.19 Å at 103.0°, with one molecule in it. The sites are searched in PET-MAD, an open machine-learned potential trained on r²SCAN, with the D3 dispersion correction added. In each try the molecule is turned at random, lowered at a random place until it touches, and relaxed together with 6 of the slab's atoms. Those over 4 Å under the top are held. So are the magnetic atoms and their nearest neighbours, out to 1.15 times each one's shortest distance, where PET-OMat had relaxed them, since PET-MAD has no spin. Any binding to them is therefore unsure, in either direction. Water is also started split, as OH and H. A molecule counts as split if its own bonds have changed. After each try the molecule is taken away and the face relaxed again. If that lies over 0.05 eV under the clean face, the molecule has also set off a change of the face, and E_slab is the changed face's energy. A try doesn't count if it gains over 6 eV, if it only swaps an H with the slab, or if the molecule or a piece of it ends over 4.5 Å from the slab.

### The search

PET-MAD returned −281.4164 eV for the clean slab, and the following for the molecules alone.

| Molecule | Energy (eV) | Bonds (Å) |
| --- | --- | --- |
| H₂O | −15.3019 | O–H 0.96, O–H 0.96 |
| CO₂ | −24.7570 | C–O 1.16, C–O 1.16 |
| CO | −16.0395 | O–C 1.13 |
| NH₃ | −20.7768 | N–H 1.01, N–H 1.01, N–H 1.01 |

#### H₂O

The contacts are the shortest distance from each of the molecule's elements to the slab, and name the molecule's atom first. The height is its mean above the face's outermost atom.

| Started | Ended | Energy (eV) | E_slab (eV) | Adsorption energy (eV) | Its bonds (Å) | Closest contacts (Å) | Height (Å) | Face's largest move (Å) | Counts |
| --- | --- | --- | --- | --- | --- | --- | --- | --- | --- |
| whole | whole | −297.4741 | −281.4164 | −0.756 | O–H 0.97, O–H 0.97 | H–Cl 2.38, O–K 2.62 | 1.13 | 0.79 | yes |
| split | whole | −297.4435 | −281.4164 | −0.725 | O–H 0.96, O–H 0.97 | H–Cl 2.26, O–K 2.68 | 1.47 | 0.25 | yes |
| split | whole | −297.4425 | −281.4164 | −0.724 | O–H 0.96, O–H 0.97 | H–Cl 2.30, O–K 2.70 | 1.48 | 0.20 | yes |
| split | whole | −297.4251 | −281.4164 | −0.707 | O–H 0.96, O–H 0.97 | H–Cl 2.32, O–K 2.71 | 1.63 | 0.23 | yes |
| split | whole | −297.4212 | −281.4164 | −0.703 | O–H 0.96, O–H 0.97 | H–Cl 2.29, O–K 2.69 | 1.47 | 0.20 | yes |
| split | whole | −297.4127 | −281.4164 | −0.694 | O–H 0.96, O–H 0.97 | H–Cl 2.28, O–K 2.67 | 1.46 | 0.54 | yes |
| whole | whole | −297.3749 | −281.4164 | −0.657 | O–H 0.96, O–H 0.97 | H–Cl 2.27, O–K 2.64 | 2.21 | 0.20 | yes |
| split | whole | −297.3725 | −281.4164 | −0.654 | O–H 0.96, O–H 0.97 | H–Cl 2.30, O–K 2.63 | 2.25 | 0.21 | yes |
| whole | whole | −297.3585 | −281.4164 | −0.640 | O–H 0.96, O–H 0.97 | H–Cl 2.31, O–K 2.64 | 2.19 | 0.23 | yes |
| whole | whole | −297.3552 | −281.4164 | −0.637 | O–H 0.96, O–H 0.97 | H–Cl 2.42, O–K 2.60 | 2.06 | 0.35 | yes |
| whole | whole | −297.3549 | −281.4164 | −0.637 | O–H 0.97, O–H 0.97 | H–Cl 2.31, O–Tl 2.79 | 1.16 | 0.41 | yes |
| whole | whole | −297.3536 | −281.4164 | −0.635 | O–H 0.96, O–H 0.97 | H–Cl 2.27, O–K 2.63 | 2.22 | 0.24 | yes |
| whole | whole | −297.3497 | −281.4164 | −0.631 | O–H 0.97, O–H 0.97 | H–Cl 2.29, O–Tl 2.80 | 1.17 | 0.48 | yes |
| whole | whole | −297.3463 | −281.4164 | −0.628 | O–H 0.96, O–H 0.97 | H–Cl 2.39, O–K 2.67 | 2.12 | 0.20 | yes |
| whole | whole | −297.3280 | −281.4164 | −0.610 | O–H 0.96, O–H 0.97 | H–Cl 2.30, O–Tl 2.81 | 1.59 | 0.19 | yes |
| whole | whole | −297.3274 | −281.4164 | −0.609 | O–H 0.96, O–H 0.96 | H–Cl 2.60, O–K 2.69 | 1.68 | 0.24 | yes |
| whole | whole | −297.1091 | −281.4164 | −0.391 | O–H 0.96, O–H 0.96 | H–Cl 2.35, O–Cl 3.21 | 1.76 | 0.24 | yes |
| whole | whole | −297.0817 | −281.4164 | −0.363 | O–H 0.96, O–H 0.96 | H–Cl 2.50, O–Cl 3.27 | 1.69 | 0.15 | yes |
| whole | whole | −297.0757 | −281.4164 | −0.357 | O–H 0.96, O–H 0.96 | H–Cl 2.46, O–Cl 3.27 | 1.80 | 0.20 | yes |
| whole | whole | −296.9069 | −281.4164 | −0.188 | O–H 0.96, O–H 0.96 | H–Cl 2.65, O–Cl 3.10 | 2.95 | 0.20 | yes |
| split | split | −295.7947 | −281.4164 | 0.924 | O–H 0.96 | H–V 1.52, O–Tl 2.26 | −0.14 | 2.49 | yes |
| split | split | −295.7570 | −281.4164 | 0.961 | O–H 0.96 | H–V 1.53, O–Tl 2.26 | −0.19 | 2.61 | yes |
| split | split | −295.7431 | −281.4164 | 0.975 | O–H 0.96 | H–V 1.51, O–Tl 2.26 | −0.37 | 2.78 | yes |
| split | split | −294.4790 | −281.4164 | 2.239 | O–H 0.94 | H–Cl 1.45, O–K 2.32 | 1.04 | 0.52 | yes, though still falling |
| split | split | −294.4235 | −281.4164 | 2.295 | O–H 0.98 | H–V 1.51, O–K 2.40 | 1.06 | 0.52 | yes, though still falling |
| split | split | −293.6075 | −281.4164 | 3.111 | O–H 1.13 | H–Cl 1.53, O–K 2.36 | 0.37 | 0.74 | yes, though still falling |
| split | split | −293.2889 | −281.4164 | 3.429 | O–H 0.95 | H–Cl 1.41, O–K 2.30 | 1.24 | 0.61 | yes, though still falling |
| split | split | −291.7681 | −281.4164 | 4.950 | O–H 0.96 | H–Cl 1.85, O–Cl 2.61 | 1.12 | 0.28 | yes, though still falling |

#### CO₂

| Started | Ended | Energy (eV) | E_slab (eV) | Adsorption energy (eV) | Its bonds (Å) | Closest contacts (Å) | Height (Å) | Face's largest move (Å) | Counts |
| --- | --- | --- | --- | --- | --- | --- | --- | --- | --- |
| whole | whole | −306.9317 | −281.4164 | −0.758 | C–O 1.16, C–O 1.16 | O–K 2.79, C–Cl 3.20 | 1.72 | 0.35 | yes |
| whole | whole | −306.9311 | −281.4164 | −0.758 | C–O 1.16, C–O 1.16 | O–K 2.80, C–Cl 3.16 | 1.70 | 0.51 | yes |
| whole | whole | −306.9139 | −281.4164 | −0.740 | C–O 1.16, C–O 1.16 | O–K 2.76, C–Cl 3.14 | 1.86 | 0.19 | yes |
| whole | whole | −306.8548 | −281.4164 | −0.681 | C–O 1.16, C–O 1.17 | O–K 2.81, C–Cl 3.13 | 2.27 | 0.58 | yes |
| whole | whole | −306.8545 | −281.4164 | −0.681 | C–O 1.16, C–O 1.17 | O–K 2.79, C–Cl 3.21 | 2.28 | 0.18 | yes |
| whole | whole | −306.8066 | −281.4164 | −0.633 | C–O 1.16, C–O 1.17 | O–K 2.80, C–Cl 3.12 | 2.73 | 0.21 | yes |
| whole | whole | −306.8009 | −281.4164 | −0.627 | C–O 1.16, C–O 1.17 | O–K 2.80, C–Cl 3.08 | 2.75 | 0.04 | yes |
| whole | whole | −306.7797 | −281.4164 | −0.606 | C–O 1.16, C–O 1.16 | O–Tl 3.06, C–Cl 3.13 | 2.19 | 0.17 | yes |
| whole | whole | −306.7791 | −281.4164 | −0.606 | C–O 1.16, C–O 1.17 | O–K 2.82, C–Cl 3.07 | 2.66 | 0.07 | yes |
| whole | whole | −306.7739 | −281.4164 | −0.600 | C–O 1.16, C–O 1.17 | O–K 2.80, C–Cl 3.09 | 2.65 | 0.18 | yes |
| whole | whole | −306.7430 | −281.4164 | −0.570 | C–O 1.16, C–O 1.16 | C–Cl 3.09, O–Tl 3.13 | 2.23 | 0.31 | yes |
| whole | whole | −306.7399 | −281.4164 | −0.566 | C–O 1.16, C–O 1.17 | O–K 2.72, C–Cl 3.59 | 3.00 | 0.08 | yes |
| whole | whole | −306.7162 | −281.4164 | −0.543 | C–O 1.16, C–O 1.17 | O–K 2.71, C–K 3.85 | 3.13 | 0.28 | yes |
| whole | whole | −306.6770 | −281.4164 | −0.504 | C–O 1.16, C–O 1.16 | O–Cl 3.31, C–Cl 3.59 | 2.26 | 0.24 | yes |

#### CO

| Started | Ended | Energy (eV) | E_slab (eV) | Adsorption energy (eV) | Its bonds (Å) | Closest contacts (Å) | Height (Å) | Face's largest move (Å) | Counts |
| --- | --- | --- | --- | --- | --- | --- | --- | --- | --- |
| whole | whole | −297.7998 | −281.4164 | −0.344 | O–C 1.13 | C–K 3.09, O–Cl 3.46 | 1.86 | 0.21 | yes |
| whole | whole | −297.7860 | −281.4164 | −0.330 | O–C 1.13 | C–K 3.12, O–Cl 3.49 | 1.85 | 0.22 | yes |
| whole | whole | −297.7569 | −281.4164 | −0.301 | O–C 1.13 | C–K 3.07, O–Cl 3.54 | 2.44 | 0.21 | yes |
| whole | whole | −297.7407 | −281.4164 | −0.285 | O–C 1.12 | C–K 3.01, O–Cl 3.62 | 2.75 | 0.09 | yes |
| whole | whole | −297.7368 | −281.4164 | −0.281 | O–C 1.13 | C–Cl 3.24, O–Cl 3.34 | 2.08 | 0.07 | yes |
| whole | whole | −297.7360 | −281.4164 | −0.280 | O–C 1.13 | C–Tl 3.19, O–Cl 3.73 | 2.47 | 0.15 | yes |
| whole | whole | −297.7359 | −281.4164 | −0.280 | O–C 1.13 | C–K 3.04, O–Cl 3.44 | 2.69 | 0.06 | yes |
| whole | whole | −297.7341 | −281.4164 | −0.278 | O–C 1.13 | C–Tl 3.25, O–Cl 3.53 | 2.32 | 0.07 | yes |
| whole | whole | −297.6934 | −281.4164 | −0.238 | O–C 1.13 | O–K 3.00, C–Cl 3.39 | 2.19 | 0.20 | yes |
| whole | whole | −297.6707 | −281.4164 | −0.215 | O–C 1.13 | O–K 2.91, C–Cl 3.25 | 2.56 | 0.22 | yes |
| whole | whole | −297.6605 | −281.4164 | −0.205 | O–C 1.13 | C–Cl 3.41, O–Cl 3.62 | 2.35 | 0.26 | yes |
| whole | whole | −297.6332 | −281.4164 | −0.177 | O–C 1.13 | C–Cl 3.46, O–Cl 3.55 | 2.37 | 0.03 | yes |
| whole | whole | −297.6322 | −281.4164 | −0.176 | O–C 1.13 | O–K 2.88, C–K 3.94 | 2.68 | 0.16 | yes |
| whole | whole | −297.5389 | −281.4164 | −0.083 | O–C 1.13 | C–Cl 3.18, O–Cl 3.43 | 3.04 | 0.04 | yes |

#### NH₃

| Started | Ended | Energy (eV) | E_slab (eV) | Adsorption energy (eV) | Its bonds (Å) | Closest contacts (Å) | Height (Å) | Face's largest move (Å) | Counts |
| --- | --- | --- | --- | --- | --- | --- | --- | --- | --- |
| whole | whole | −302.8014 | −281.4164 | −0.608 | N–H 1.01, N–H 1.01, N–H 1.02 | H–Cl 2.72, N–K 2.78 | 1.80 | 0.60 | yes |
| whole | whole | −302.7994 | −281.4164 | −0.606 | N–H 1.01, N–H 1.01, N–H 1.02 | H–Cl 2.79, N–K 2.80 | 2.13 | 0.32 | yes |
| whole | whole | −302.7984 | −281.4164 | −0.605 | N–H 1.01, N–H 1.01, N–H 1.02 | N–K 2.80, H–Cl 2.82 | 2.21 | 0.20 | yes |
| whole | whole | −302.7892 | −281.4164 | −0.596 | N–H 1.01, N–H 1.01, N–H 1.02 | H–Cl 2.64, N–K 2.79 | 1.96 | 0.29 | yes |
| whole | whole | −302.7743 | −281.4164 | −0.581 | N–H 1.01, N–H 1.01, N–H 1.01 | N–K 2.80, H–Cl 2.97 | 2.42 | 0.21 | yes |
| whole | whole | −302.7547 | −281.4164 | −0.561 | N–H 1.01, N–H 1.01, N–H 1.01 | H–Cl 2.67, N–K 2.80 | 1.99 | 0.24 | yes |
| whole | whole | −302.7500 | −281.4164 | −0.557 | N–H 1.01, N–H 1.01, N–H 1.01 | H–Cl 2.61, N–K 2.81 | 2.48 | 0.19 | yes |
| whole | whole | −302.7244 | −281.4164 | −0.531 | N–H 1.01, N–H 1.01, N–H 1.01 | H–Cl 2.62, N–Tl 2.75 | 1.78 | 0.29 | yes |
| whole | whole | −302.7230 | −281.4164 | −0.530 | N–H 1.01, N–H 1.01, N–H 1.01 | H–Cl 2.68, N–K 2.80 | 2.45 | 0.27 | yes |
| whole | whole | −302.7138 | −281.4164 | −0.521 | N–H 1.01, N–H 1.01, N–H 1.01 | H–Cl 2.52, N–Tl 2.76 | 1.73 | 0.31 | yes |
| whole | whole | −302.4382 | −281.4164 | −0.245 | N–H 1.01, N–H 1.01, N–H 1.01 | H–Cl 2.75, N–Cl 3.37 | 2.21 | 0.26 | yes |
| whole | whole | −302.4264 | −281.4164 | −0.233 | N–H 1.01, N–H 1.01, N–H 1.01 | H–Cl 2.56, N–K 3.11 | 1.80 | 0.26 | yes |
| whole | whole | −302.4072 | −281.4164 | −0.214 | N–H 1.01, N–H 1.01, N–H 1.01 | H–Cl 2.61, N–Cl 3.28 | 2.17 | 0.16 | yes |
| whole | whole | −302.3589 | −281.4164 | −0.166 | N–H 1.01, N–H 1.01, N–H 1.01 | H–Cl 2.61, N–K 3.14 | 2.31 | 0.26 | yes |

For the most strongly bound try, CO₂, E = −306.9317 − (−281.4164) − (−24.7570) = −0.758 eV. The whole search took 3 minutes on a machine with 60 CPU cores.

### The check in DFT

These lowest tries are run as they are in r²SCAN+rVV10+U, with a dipole correction, a 600 eV cutoff and a 2×1×1 mesh. Forces remain, since DFT relaxes nothing here and the held atoms never moved. All the spins start parallel. No other order or filling of the orbitals was tried in the slabs. Here U is 1 eV on V, as calculated for polymorph F2. The crystal's cell and atoms were relaxed without U, and are kept. For the clean slab VASP printed:

```
       N       E                     dE             d eps       ncg     rms          rms(c)
DAV:   1    -0.805053746657E+03   -0.80505E+03   -0.17206E+01  4515   0.213E+01    0.267E+01
DAV:   2    -0.804947301149E+03    0.10645E+00   -0.29185E+00  5295   0.774E+00    0.200E+01
DAV:   3    -0.804830883963E+03    0.11642E+00   -0.55532E-01  5220   0.373E+00    0.119E+01
DAV:   4    -0.804773284752E+03    0.57599E-01   -0.63101E-01  5130   0.400E+00    0.765E+00
DAV:   5    -0.804783939265E+03   -0.10655E-01   -0.26845E-01  5130   0.322E+00    0.349E+00
DAV:   6    -0.804782942707E+03    0.99656E-03   -0.35924E-02  5250   0.790E-01    0.286E+00
DAV:   7    -0.804768682301E+03    0.14260E-01   -0.20839E-02  4965   0.668E-01    0.224E+00
DAV:   8    -0.804750296895E+03    0.18385E-01   -0.36921E-02  4845   0.773E-01    0.357E+00
DAV:   9    -0.804750302902E+03   -0.60071E-05   -0.30558E-02  4950   0.502E-01    0.197E+00
DAV:  10    -0.804749885143E+03    0.41776E-03   -0.52774E-03  4995   0.331E-01    0.637E-01
DAV:  11    -0.804750575785E+03   -0.69064E-03   -0.19452E-03  4695   0.191E-01    0.355E-01
DAV:  12    -0.804749968313E+03    0.60747E-03   -0.23747E-03  4440   0.219E-01    0.805E-01
DAV:  13    -0.804749747747E+03    0.22057E-03   -0.14521E-03  4350   0.118E-01    0.370E-01
DAV:  14    -0.804750506602E+03   -0.75885E-03   -0.34195E-04  3135   0.102E-01    0.150E-01
DAV:  15    -0.804751767593E+03   -0.12610E-02   -0.72161E-04  3780   0.103E-01    0.198E-01
DAV:  16    -0.804752567390E+03   -0.79980E-03   -0.54034E-04  3870   0.891E-02    0.127E-01
DAV:  17    -0.804755260945E+03   -0.26936E-02   -0.11429E-03  3795   0.167E-01    0.235E-01
DAV:  18    -0.804756642029E+03   -0.13811E-02   -0.18531E-03  4230   0.120E-01    0.249E-01
DAV:  19    -0.804757741666E+03   -0.10996E-02   -0.52694E-04  3840   0.104E-01    0.152E-01
DAV:  20    -0.804758731050E+03   -0.98938E-03   -0.39109E-04  3375   0.888E-02    0.117E-01
DAV:  21    -0.804759079275E+03   -0.34823E-03   -0.17720E-04  2835   0.734E-02    0.108E-01
DAV:  22    -0.804759765461E+03   -0.68619E-03   -0.11475E-04  2520   0.754E-02    0.315E-02
DAV:  23    -0.804760570740E+03   -0.80528E-03   -0.33561E-04  3270   0.679E-02    0.241E-01
DAV:  24    -0.804760594662E+03   -0.23922E-04   -0.38845E-05  2400   0.593E-02
   1 F= -.80476059E+03 E0= -.80476059E+03  d E =-.202684-111  mag=    36.0000

  FREE ENERGIE OF THE ION-ELECTRON SYSTEM (eV)
  ---------------------------------------------------
  free  energy   TOTEN  =      -804.76059466 eV

  energy  without entropy=     -804.76059466  energy(sigma->0) =     -804.76059466

 dipolmoment           0.000000      0.000000      0.153527 electrons x Angstroem
```

With CO₂:

```
       N       E                     dE             d eps       ncg     rms          rms(c)
DAV:   1    -0.830399216175E+03   -0.83040E+03   -0.36409E-02  4935   0.496E-01    0.378E+00
DAV:   2    -0.830399050660E+03    0.16552E-03   -0.18924E-02  4950   0.357E-01    0.143E+00
DAV:   3    -0.830398316108E+03    0.73455E-03   -0.21271E-03  4695   0.149E-01    0.185E+00
DAV:   4    -0.830404415524E+03   -0.60994E-02   -0.10959E-02  4725   0.336E-01    0.723E+00
DAV:   5    -0.830396863853E+03    0.75517E-02   -0.12149E-02  4755   0.486E-01    0.251E+00
DAV:   6    -0.830397698386E+03   -0.83453E-03   -0.13019E-02  4635   0.193E-01    0.346E-01
DAV:   7    -0.830397768852E+03   -0.70467E-04   -0.14835E-03  4575   0.149E-01    0.489E-01
DAV:   8    -0.830397798752E+03   -0.29900E-04   -0.20615E-04  2640   0.458E-02
   1 F= -.83039780E+03 E0= -.83039780E+03  d E =-.181709E-31  mag=    36.0000

  FREE ENERGIE OF THE ION-ELECTRON SYSTEM (eV)
  ---------------------------------------------------
  free  energy   TOTEN  =      -830.39779875 eV

  energy  without entropy=     -830.39779875  energy(sigma->0) =     -830.39779875

 dipolmoment           0.000000      0.000000      0.182459 electrons x Angstroem

 POSITION                                       TOTAL-FORCE (eV/Angst)
 -----------------------------------------------------------------------------------
      5.54075     11.82244     19.72082        -0.065196      0.050990     -0.099618
      6.29502     10.94956     19.80805         0.125458     -0.117459      0.060176
      4.78012     12.69949     19.66731        -0.062631      0.072109      0.058130
      5.27548      1.88544      8.16047        -0.051787      0.054008     -0.125617
      1.10786      6.51508      8.20743        -0.042860     -0.029826     -0.169019
      6.22679     11.07511      8.21576         0.036677      0.042066     -0.153171
      1.94070      3.06898      9.13491        -0.085945     -0.074006     -0.084735
      8.58756      0.68671      9.12678         0.101491      0.089674     -0.050091
      4.47468      5.34665      9.16598         0.056701      0.067264     -0.075306
      2.87411     12.27033      9.14995        -0.100375     -0.074098     -0.049574
      0.29572      9.94272      9.21363         0.069543      0.078211     -0.077904
      7.03548      7.64245      9.21835        -0.068704     -0.058858     -0.070425
      6.50821      3.00337     11.09708         0.093838      0.044325     -0.165321
      3.99383      0.77789     11.09845        -0.023037     -0.070963     -0.174876
     -0.11680      5.37257     11.13821        -0.037362     -0.087044     -0.144380
     -1.80787     12.23693     11.13966         0.064055      0.036302     -0.136574
      4.98268      9.97886     11.15492        -0.001787     -0.022148      0.014286
      2.35849      7.60417     11.16200         0.044553     -0.022947     -0.002473
      3.21830      4.20758     12.06141         0.003836     -0.006530     -0.085923
      4.11415     13.40557     12.06209        -0.024101      0.033817     -0.074759
     -0.94972      8.77481     12.11235        -0.014217      0.017903      0.014678
      7.18647      4.92384     14.04321        -0.000800      0.002162      0.062950
      2.98795      9.49433     14.08584        -0.020428      0.013646      0.076272
      2.09708      0.27944     14.10289        -0.002544      0.004967      0.095261
      6.32057      8.32335     15.01054         0.015478      0.035059      0.048071
      3.84777      6.07634     15.01666        -0.027826      0.007513     -0.064318
      1.25819      3.72307     15.02994        -0.023586      0.007096     -0.023543
      8.03011      1.45840     15.04604         0.007145      0.048707     -0.017197
     -0.29260     10.70078     15.04840        -0.043853     -0.027778      0.054944
      2.22225     12.91755     15.07776        -0.025247      0.010590     -0.057026
     -0.81536      6.06089     16.94222         0.086250      0.022037      0.041835
      5.93084      3.76427     16.97564        -0.067869     -0.075347      0.048570
      1.74574      8.34687     17.00023        -0.068652     -0.092289      0.021031
      4.27601     10.60846     17.04444        -0.000047      0.003946     -0.068139
      3.33619      1.41763     17.05841         0.110732      0.123588      0.001121
     -2.36086     12.99558     17.05988        -0.029514     -0.008296     -0.080108
      0.00468      2.62091     17.96017        -0.001347      0.032710      0.100323
      5.07048      7.16518     17.95723         0.053111     -0.057142      0.048446
      0.97024     11.82712     18.01013         0.041174     -0.091739      0.013291
      5.44564      6.82555     12.07632         0.015946     -0.016588      0.014283
      0.76912      6.88024     14.04352         0.005255      0.001281      0.027605
      2.70403      4.73495     17.63424         0.016415     -0.007962     -0.061300
      6.66864      0.33679     17.67798         0.008309     -0.009624     -0.031176
      4.23083      3.05661     10.08660        -0.019389      0.009223      0.012246
      6.29267      0.72935     10.08391        -0.004162     -0.019738      0.053796
      5.16383     12.24973     10.11522         0.004673      0.002169      0.040120
      2.16257      5.34660     10.11133         0.004079     -0.002506      0.040936
      0.07562      7.65148     10.14974        -0.017815      0.019129      0.020382
     -1.99706      9.94257     10.15510         0.001823      0.003876      0.040513
      6.14354      6.04554     16.01393        -0.041433      0.003455      0.023640
      8.22630      3.75934     16.02369         0.017024     -0.032915     -0.052817
      4.04180      8.34233     16.04887         0.059857      0.043798      0.016797
      1.05847      1.43979     16.06028        -0.045893     -0.052498      0.038872
      1.98589     10.63687     16.07076         0.070407      0.079920      0.072945
     -0.06912     12.96681     16.08888        -0.046745     -0.046256      0.022880
      3.58169      8.89435      8.36861        -0.005406      0.002174      0.096955
      0.38834      2.16233     12.03024         0.010582     -0.022989      0.012710
      4.89995      2.28499     14.05779         0.002735     -0.005687      0.043574
      5.79091     11.57086     14.15300         0.006993     -0.011372      0.038029
     -0.56174     13.49812      8.30333        -0.023556      0.018571      0.448213
      7.70438      4.33772      8.24578        -0.019582      0.022482      0.490297
      1.28443     11.42566     12.07798         0.033377     -0.024300      0.002559
     -1.32633      9.19207     17.65673        -0.053828      0.064134     -0.121345
 -----------------------------------------------------------------------------------
    total drift:                               -0.006951      0.000084      0.029914
```

For CO₂ alone:

```
  FREE ENERGIE OF THE ION-ELECTRON SYSTEM (eV)
  ---------------------------------------------------
  free  energy   TOTEN  =       -25.19075556 eV

  energy  without entropy=      -25.19075556  energy(sigma->0) =      -25.19075556
```

So E = −830.3978 − (−804.7606) − (−25.1908) = −0.446 eV, against PET-MAD's −0.758. The largest force on the molecule's atoms is 0.18 eV/Å.

With H₂O:

```
       N       E                     dE             d eps       ncg     rms          rms(c)
DAV:   1    -0.820515556502E+03   -0.82052E+03   -0.15162E+01  4620   0.180E+01    0.284E+01
DAV:   2    -0.820527055996E+03   -0.11499E-01   -0.23322E+00  5490   0.654E+00    0.178E+01
DAV:   3    -0.820449762334E+03    0.77294E-01   -0.76621E-01  5400   0.440E+00    0.349E+00
DAV:   4    -0.820457926754E+03   -0.81644E-02   -0.22754E-01  5520   0.174E+00    0.333E+00
DAV:   5    -0.820456761121E+03    0.11656E-02   -0.39559E-02  5550   0.118E+00    0.251E+00
DAV:   6    -0.820454556764E+03    0.22044E-02   -0.23143E-02  5280   0.897E-01    0.151E+00
DAV:   7    -0.820436054667E+03    0.18502E-01   -0.25920E-02  5355   0.880E-01    0.754E-01
DAV:   8    -0.820434486100E+03    0.15686E-02   -0.24675E-02  5385   0.422E-01    0.445E-01
DAV:   9    -0.820434124920E+03    0.36118E-03   -0.36542E-03  5250   0.281E-01    0.461E-01
DAV:  10    -0.820433796485E+03    0.32843E-03   -0.14827E-03  4860   0.150E-01    0.350E-01
DAV:  11    -0.820434344769E+03   -0.54828E-03   -0.98370E-04  4425   0.121E-01    0.210E-01
DAV:  12    -0.820434969104E+03   -0.62434E-03   -0.10493E-03  4290   0.121E-01    0.139E-01
DAV:  13    -0.820435442510E+03   -0.47341E-03   -0.71458E-04  4005   0.906E-02    0.851E-02
DAV:  14    -0.820436770539E+03   -0.13280E-02   -0.38160E-04  3570   0.963E-02    0.839E-02
DAV:  15    -0.820440391243E+03   -0.36207E-02   -0.28007E-03  4170   0.194E-01    0.135E-01
DAV:  16    -0.820440279102E+03    0.11214E-03   -0.14887E-03  4305   0.977E-02    0.145E-01
DAV:  17    -0.820440297079E+03   -0.17976E-04   -0.52403E-05  2520   0.616E-02
   1 F= -.82044030E+03 E0= -.82044030E+03  d E =-.220968E-76  mag=    36.0000

  FREE ENERGIE OF THE ION-ELECTRON SYSTEM (eV)
  ---------------------------------------------------
  free  energy   TOTEN  =      -820.44029708 eV

  energy  without entropy=     -820.44029708  energy(sigma->0) =     -820.44029708

 dipolmoment           0.000000      0.000000      0.422823 electrons x Angstroem

 POSITION                                       TOTAL-FORCE (eV/Angst)
 -----------------------------------------------------------------------------------
      4.22520     11.91914     19.03616         0.005593      0.008445     -0.015286
      5.43410     12.83309     19.05894        -0.007042      0.015455     -0.030538
      4.50417     12.80029     19.31784         0.028939      0.017705      0.133732
      5.27548      1.88544      8.16047        -0.052783      0.056649     -0.136260
      1.10786      6.51508      8.20743        -0.039441     -0.027898     -0.175782
      6.22679     11.07511      8.21576         0.034416      0.038551     -0.163071
      1.94070      3.06898      9.13491        -0.089979     -0.076356     -0.084360
      8.58756      0.68671      9.12678         0.107897      0.095919     -0.052249
      4.47468      5.34665      9.16598         0.059358      0.073043     -0.075301
      2.87411     12.27033      9.14995        -0.105166     -0.080836     -0.054034
      0.29572      9.94272      9.21363         0.075035      0.077600     -0.080182
      7.03548      7.64245      9.21835        -0.073474     -0.063591     -0.069977
      6.50821      3.00337     11.09708         0.096694      0.050731     -0.162183
      3.99383      0.77789     11.09845        -0.028960     -0.070255     -0.172337
     -0.11680      5.37257     11.13821        -0.039335     -0.090356     -0.141301
     -1.80787     12.23693     11.13966         0.061711      0.036728     -0.130136
      4.98268      9.97886     11.15492         0.000432     -0.021680      0.021626
      2.35849      7.60417     11.16200         0.047412     -0.023591     -0.000804
      3.21830      4.20758     12.06141         0.005662     -0.008374     -0.079175
      4.11415     13.40557     12.06209        -0.026706      0.037750     -0.080696
     -0.94972      8.77481     12.11235        -0.012828      0.013251      0.015722
      7.18647      4.92384     14.04321        -0.007801      0.003843      0.063050
      2.98795      9.49433     14.08584        -0.015801      0.010667      0.079098
      2.09708      0.27944     14.10289        -0.003024      0.006368      0.101358
      6.32057      8.32335     15.01054         0.021022      0.050221      0.041610
      3.84777      6.07634     15.01666        -0.021863      0.010630     -0.076219
      1.25819      3.72307     15.02994        -0.025966      0.005782     -0.042824
      8.03011      1.45840     15.04604         0.005392      0.063368      0.022199
     -0.29260     10.70078     15.04840        -0.067853     -0.037898      0.037371
      2.22225     12.91755     15.07776        -0.033969      0.018760     -0.006255
     -0.81536      6.06089     16.94222         0.085824      0.052007      0.044990
      5.93084      3.76427     16.97564        -0.096916     -0.021458      0.043163
      1.74574      8.34687     17.00023        -0.098128     -0.100570      0.026551
      4.27601     10.60846     17.04444         0.026436     -0.154850     -0.126222
      3.33619      1.41763     17.05841         0.069106      0.153075     -0.001910
     -2.36086     12.99558     17.05988         0.053476     -0.048331     -0.072889
      0.00468      2.62091     17.96017         0.005763      0.058402      0.084091
      5.07048      7.16518     17.95723         0.046573     -0.061641      0.031550
      0.97024     11.82712     18.01013         0.025814     -0.107887      0.001537
      5.44564      6.82555     12.07632         0.013106     -0.013484      0.005160
      0.77167      6.87321     14.03285         0.005853      0.003804      0.018441
      2.62558      4.80587     17.62102         0.015316     -0.001453     -0.015004
      6.40205      0.67404     17.78566         0.005997     -0.013690     -0.076866
      4.23083      3.05661     10.08660        -0.021644      0.009394      0.014022
      6.29267      0.72935     10.08391        -0.000026     -0.022667      0.059374
      5.16383     12.24973     10.11522         0.007692     -0.001511      0.049843
      2.16257      5.34660     10.11133         0.006984     -0.005185      0.042739
      0.07562      7.65148     10.14974        -0.019835      0.023761      0.021380
     -1.99706      9.94257     10.15510        -0.003191      0.007420      0.048704
      6.14354      6.04554     16.01393        -0.041042      0.016264      0.032872
      8.22630      3.75934     16.02369         0.048184     -0.058026     -0.071309
      4.04180      8.34233     16.04887         0.045983      0.040683      0.030504
      1.05847      1.43979     16.06028        -0.114116     -0.046931      0.043827
      1.98589     10.63687     16.07076         0.087089      0.133878      0.076183
     -0.06912     12.96681     16.08888        -0.013920     -0.051850      0.021693
      3.58169      8.89435      8.36861        -0.003835      0.004500      0.096715
      0.38834      2.16233     12.03024         0.008542     -0.026274      0.017302
      4.90886      2.27565     14.05290        -0.003141     -0.002780      0.022444
      5.76731     11.59873     14.18361        -0.001725     -0.001849      0.008256
     -0.56174     13.49812      8.30333        -0.027299      0.016030      0.444486
      7.70438      4.33772      8.24578        -0.020562      0.022512      0.484328
      1.28443     11.42566     12.07798         0.038261     -0.018476      0.007377
     -1.35734      9.26396     17.61072        -0.028190      0.026550     -0.100131
 -----------------------------------------------------------------------------------
    total drift:                               -0.006184      0.004441     -0.164298
```

For H₂O alone:

```
  FREE ENERGIE OF THE ION-ELECTRON SYSTEM (eV)
  ---------------------------------------------------
  free  energy   TOTEN  =       -15.06444121 eV

  energy  without entropy=      -15.06444121  energy(sigma->0) =      -15.06444121
```

So E = −820.4403 − (−804.7606) − (−15.0644) = −0.615 eV, against PET-MAD's −0.756. The largest force on the molecule's atoms is 0.14 eV/Å.

With NH₃:

```
       N       E                     dE             d eps       ncg     rms          rms(c)
DAV:   1    -0.825459254514E+03   -0.82546E+03   -0.14683E+01  4335   0.158E+01    0.117E+01
DAV:   2    -0.825562745104E+03   -0.10349E+00   -0.19723E+00  5700   0.627E+00    0.328E+01
DAV:   3    -0.825585229000E+03   -0.22484E-01   -0.21996E-01  5610   0.219E+00    0.332E+01
DAV:   4    -0.825590597493E+03   -0.53685E-02   -0.82251E-02  5760   0.734E-01    0.380E+01
DAV:   5    -0.825580187549E+03    0.10410E-01   -0.68934E-02  5070   0.106E+00    0.361E+01
DAV:   6    -0.825606109978E+03   -0.25922E-01   -0.93028E-02  4920   0.105E+00    0.629E+01
DAV:   7    -0.825615296755E+03   -0.91868E-02   -0.94134E-02  5205   0.748E-01    0.725E+01
DAV:   8    -0.825518206478E+03    0.97090E-01   -0.54737E-01  4755   0.293E+00    0.420E+01
DAV:   9    -0.825522140032E+03   -0.39336E-02   -0.42923E-01  5400   0.155E+00    0.235E+01
DAV:  10    -0.825511973518E+03    0.10167E-01   -0.14002E-01  5655   0.116E+00    0.134E+01
DAV:  11    -0.825510327540E+03    0.16460E-02   -0.11164E-01  5610   0.836E-01    0.939E+00
DAV:  12    -0.825506082810E+03    0.42447E-02   -0.28367E-02  5670   0.554E-01    0.101E+01
DAV:  13    -0.825500338595E+03    0.57442E-02   -0.10928E-02  5340   0.246E-01    0.117E+01
DAV:  14    -0.825504451173E+03   -0.41126E-02   -0.43331E-02  4905   0.813E-01    0.112E+01
DAV:  15    -0.825516981889E+03   -0.12531E-01   -0.24138E-02  5505   0.500E-01    0.997E+00
DAV:  16    -0.825520982070E+03   -0.40002E-02   -0.41925E-03  5250   0.249E-01    0.986E+00
DAV:  17    -0.825535599714E+03   -0.14618E-01   -0.85991E-03  4710   0.291E-01    0.856E+00
DAV:  18    -0.825550432050E+03   -0.14832E-01   -0.17498E-02  4800   0.398E-01    0.724E+00
DAV:  19    -0.825553615848E+03   -0.31838E-02   -0.70684E-03  5490   0.250E-01    0.717E+00
DAV:  20    -0.825554661510E+03   -0.10457E-02   -0.91168E-04  4185   0.127E-01    0.695E+00
DAV:  21    -0.825556929320E+03   -0.22678E-02   -0.17048E-03  4755   0.142E-01    0.614E+00
DAV:  22    -0.825557353234E+03   -0.42391E-03   -0.10727E-03  4650   0.939E-02    0.565E+00
DAV:  23    -0.825557543235E+03   -0.19000E-03   -0.65050E-04  2940   0.819E-02    0.437E+00
DAV:  24    -0.825557671042E+03   -0.12781E-03   -0.42861E-04  2985   0.733E-02    0.376E+00
DAV:  25    -0.825557963984E+03   -0.29294E-03   -0.34552E-04  2715   0.746E-02    0.314E+00
DAV:  26    -0.825558223323E+03   -0.25934E-03   -0.50511E-04  3285   0.952E-02    0.232E+00
DAV:  27    -0.825558433212E+03   -0.20989E-03   -0.41741E-04  3105   0.670E-02    0.182E+00
DAV:  28    -0.825558729968E+03   -0.29676E-03   -0.22229E-04  2685   0.823E-02    0.137E+00
DAV:  29    -0.825559267948E+03   -0.53798E-03   -0.70612E-04  3915   0.792E-02    0.843E-01
DAV:  30    -0.825559522954E+03   -0.25501E-03   -0.14961E-04  2760   0.681E-02    0.516E-01
DAV:  31    -0.825559826992E+03   -0.30404E-03   -0.13036E-04  2670   0.534E-02    0.304E-01
DAV:  32    -0.825560051514E+03   -0.22452E-03   -0.14350E-04  2850   0.691E-02    0.132E-01
DAV:  33    -0.825560168986E+03   -0.11747E-03   -0.13158E-04  2760   0.604E-02    0.291E-01
DAV:  34    -0.825560242599E+03   -0.73613E-04   -0.72233E-05  2580   0.625E-02    0.298E-01
DAV:  35    -0.825560459033E+03   -0.21643E-03   -0.34478E-04  3150   0.559E-02    0.273E-01
DAV:  36    -0.825560519424E+03   -0.60391E-04   -0.37862E-05  2520   0.614E-02
   1 F= -.82556052E+03 E0= -.82556052E+03  d E =-.148006E-34  mag=    36.0000

  FREE ENERGIE OF THE ION-ELECTRON SYSTEM (eV)
  ---------------------------------------------------
  free  energy   TOTEN  =      -825.56051942 eV

  energy  without entropy=     -825.56051942  energy(sigma->0) =     -825.56051942

 dipolmoment           0.000000      0.000000      0.064179 electrons x Angstroem

 POSITION                                       TOTAL-FORCE (eV/Angst)
 -----------------------------------------------------------------------------------
      4.47961     12.81540     20.67932         0.003186      0.019164      0.054594
      4.08269     11.78237     19.48548        -0.001856     -0.014013     -0.037728
      5.45649     12.63842     19.38960         0.019138      0.007916     -0.046340
      4.48315     12.69612     19.67381        -0.027061      0.027342      0.043193
      5.27548      1.88544      8.16047        -0.052467      0.055474     -0.134242
      1.10786      6.51508      8.20743        -0.040253     -0.026841     -0.171431
      6.22679     11.07511      8.21576         0.034453      0.038814     -0.156801
      1.94070      3.06898      9.13491        -0.088989     -0.073995     -0.083534
      8.58756      0.68671      9.12678         0.106246      0.090430     -0.050913
      4.47468      5.34665      9.16598         0.057215      0.073025     -0.073882
      2.87411     12.27033      9.14995        -0.101260     -0.080985     -0.052160
      0.29572      9.94272      9.21363         0.071967      0.076492     -0.078142
      7.03548      7.64245      9.21835        -0.071769     -0.059429     -0.067858
      6.50821      3.00337     11.09708         0.094486      0.049382     -0.159811
      3.99383      0.77789     11.09845        -0.026246     -0.069211     -0.169930
     -0.11680      5.37257     11.13821        -0.039134     -0.088110     -0.139798
     -1.80787     12.23693     11.13966         0.062641      0.035344     -0.134264
      4.98268      9.97886     11.15492        -0.001832     -0.025964      0.017040
      2.35849      7.60417     11.16200         0.047243     -0.022336     -0.000405
      3.21830      4.20758     12.06141        -0.000421      0.000007     -0.082618
      4.11415     13.40557     12.06209        -0.025539      0.034396     -0.082853
     -0.94972      8.77481     12.11235        -0.017338      0.016228      0.020215
      7.18647      4.92384     14.04321        -0.007505      0.009353      0.063740
      2.98795      9.49433     14.08584        -0.019461      0.005037      0.069259
      2.09708      0.27944     14.10289         0.001097      0.009534      0.093905
      6.32057      8.32335     15.01054         0.028425      0.043430      0.037275
      3.84777      6.07634     15.01666        -0.019002      0.002326     -0.069405
      1.25819      3.72307     15.02994        -0.025022      0.009203     -0.046874
      8.03011      1.45840     15.04604         0.007259      0.069154      0.006844
     -0.29260     10.70078     15.04840        -0.069183     -0.044066      0.044996
      2.22225     12.91755     15.07776        -0.039299      0.012198     -0.036351
     -0.81536      6.06089     16.94222         0.074754      0.058551      0.045716
      5.93084      3.76427     16.97564        -0.086147     -0.052044      0.055421
      1.74574      8.34687     17.00023        -0.102274     -0.091252      0.026201
      4.27601     10.60846     17.04444         0.027319     -0.087145     -0.098655
      3.33619      1.41763     17.05841         0.103294      0.147354      0.011959
     -2.36086     12.99558     17.05988         0.022473     -0.037449     -0.075223
      0.00468      2.62091     17.96017         0.011351      0.062818      0.100827
      5.07048      7.16518     17.95723         0.052413     -0.063458      0.056740
      0.97024     11.82712     18.01013         0.014737     -0.112187      0.030329
      5.44564      6.82555     12.07632         0.012029     -0.015216      0.002699
      0.76783      6.87392     14.03277         0.012431      0.005432      0.030747
      2.66007      4.74796     17.61783         0.022305      0.007650     -0.033499
      6.50161      0.51011     17.74897         0.043556     -0.023025     -0.053323
      4.23083      3.05661     10.08660        -0.016174      0.004675      0.007209
      6.29267      0.72935     10.08391        -0.001929     -0.021955      0.057731
      5.16383     12.24973     10.11522         0.003114      0.004592      0.040896
      2.16257      5.34660     10.11133         0.004692     -0.002655      0.033470
      0.07562      7.65148     10.14974        -0.016804      0.020260      0.013823
     -1.99706      9.94257     10.15510        -0.000738      0.009147      0.035199
      6.14354      6.04554     16.01393        -0.033538     -0.007476      0.031008
      8.22630      3.75934     16.02369         0.032479     -0.060891     -0.061452
      4.04180      8.34233     16.04887         0.017568      0.083821      0.029560
      1.05847      1.43979     16.06028        -0.102434     -0.088963      0.043421
      1.98589     10.63687     16.07076         0.114481      0.102528      0.082773
     -0.06912     12.96681     16.08888        -0.058083     -0.039533      0.017106
      3.58169      8.89435      8.36861        -0.004226      0.004777      0.084795
      0.38834      2.16233     12.03024         0.006956     -0.028834      0.016599
      4.89551      2.29556     14.06193         0.011592     -0.027240      0.033461
      5.78147     11.57884     14.15248        -0.003522      0.007192      0.055473
     -0.56174     13.49812      8.30333        -0.025477      0.019361      0.442397
      7.70438      4.33772      8.24578        -0.021435      0.020465      0.482542
      1.28443     11.42566     12.07798         0.040375     -0.016422      0.007674
     -1.39755      9.26507     17.60445        -0.014857      0.037821     -0.129346
 -----------------------------------------------------------------------------------
    total drift:                               -0.007971      0.006513      0.039572
```

For NH₃ alone:

```
  FREE ENERGIE OF THE ION-ELECTRON SYSTEM (eV)
  ---------------------------------------------------
  free  energy   TOTEN  =       -20.19720939 eV

  energy  without entropy=      -20.19720939  energy(sigma->0) =      -20.19720939
```

So E = −825.5605 − (−804.7606) − (−20.1972) = −0.603 eV, against PET-MAD's −0.608. The largest force on the molecule's atoms is 0.06 eV/Å.

### Result

| Molecule | PET-MAD (eV) | DFT at that geometry, where checked (eV) | Closest contacts (Å) |
| --- | --- | --- | --- |
| CO₂ | −0.76 | −0.45 | O–K 2.79, C–Cl 3.20 |
| H₂O | −0.76 | −0.62 | H–Cl 2.38, O–K 2.62 |
| NH₃ | −0.61 | −0.60 | H–Cl 2.72, N–K 2.78 |
| CO | −0.34 |  | C–K 3.09, O–Cl 3.46 |
| H₂O, split | 0.92 |  | H–V 1.52, O–Tl 2.26 |

DFT differs from PET-MAD by +0.31, +0.14 and +0.01 eV. The largest in size, 0.31 eV, is taken as PET-MAD's error bar for the molecules that were checked.

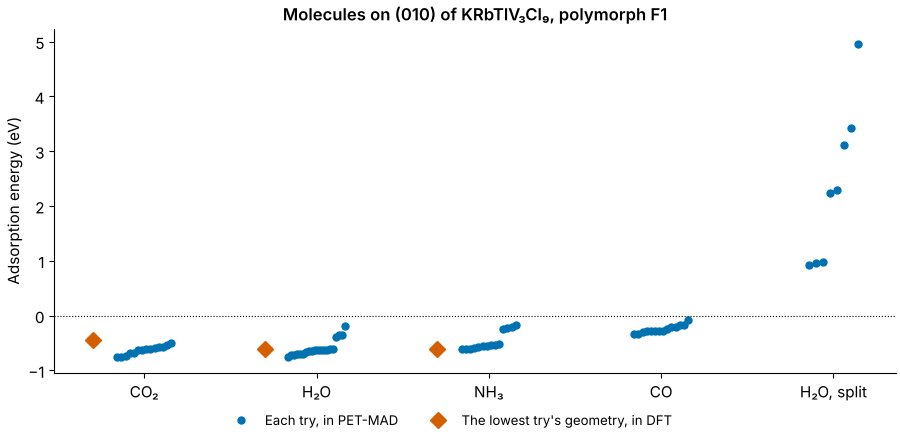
The adsorption energy at the end of each try that counts. Below zero the molecule is bound.

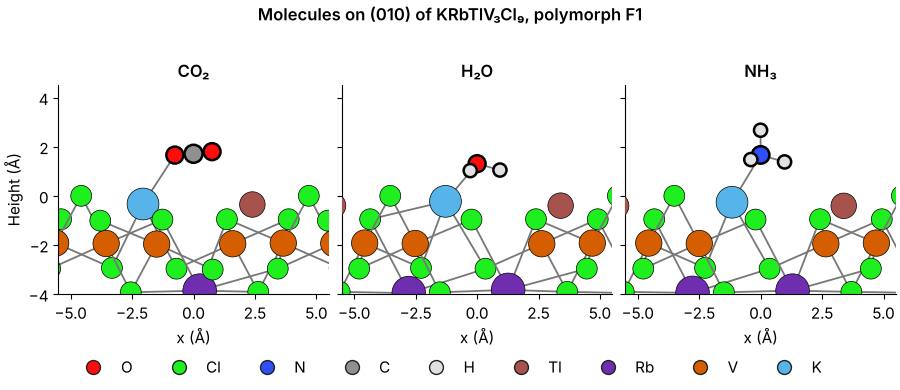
The geometries of the most strongly bound molecules in PET-MAD, seen along y, with a slice of the slab 7.2 Å deep. The molecule's atoms have heavy outlines and are drawn in front, and heights are from the face's outermost atom, which can lie outside the slice.

### Limits

These are static energies at 0 K for one molecule in each cell, with no zero-point energy or entropy. No barrier to splitting was calculated, and a search from random starts can miss the lowest site. Molecules with a spin, such as O₂, were left out, as PET-MAD has none. CO₂ was only started straight, and its lowest try stayed nearly so. Bent and bonded to the face, it might bind far more strongly. Under H₂O, split, an atom of the face moves 2.5 Å. Spin–orbit coupling is left out, though it is strong in Tl.

The magnetic study finds opposed spins lower than parallel ones in the ordering of this polymorph that it tried.
